# Simulated properties of Na4MnSiPt2Pb4CSeF36, polymorph F1 (part 3 of 3)

The nominal charges in Na4MnSiPt2Pb4CSeF36 are Na +1, Mn +4, Si +4, Pt +4, Pb +2, C +4, Se +4 and F -1. A structure search gave the polymorphs and their orderings their names. “The learned potential” is the interatomic potential of that search. PET-MAD and PET-OMat are open learned potentials, and are named wherever they're used. Our DFT code, like VASP, is a plane-wave DFT code. These logs supplement a report on the compound, whose other calculations supply the inputs that aren't derived here.

F1-1, one ordering of polymorph F1, as relaxed in r²SCAN+rVV10 with no U, in fractional coordinates:
P1; a 7.785, b 9.739, c 10.555, α 110.5, β 104.4, γ 105.7
Na 0.025 0.934 0.816
Na 0.731 0.855 0.118
Na 0.561 0.737 0.362
Na 0.483 0.152 0.549
Mn 0.880 0.084 0.528
Si 0.665 0.533 0.605
Pt 0.402 0.405 0.999
Pt 0.247 0.880 0.113
Pb 0.866 0.427 0.939
Pb 0.191 0.486 0.685
Pb 0.744 0.313 0.288
Pb 0.159 0.252 0.227
C 0.127 0.735 0.433
Se 0.570 0.005 0.861
F 0.301 0.032 0.311
F 0.863 0.497 0.583
F 0.450 0.480 0.207
F 0.544 0.834 0.902
F 0.840 0.113 0.179
F 0.749 0.167 0.425
F 0.650 0.984 0.528
F 0.121 0.715 0.549
F 0.619 0.588 0.030
F 0.802 0.697 0.758
F 0.310 0.959 0.803
F 0.434 0.056 0.109
F 0.677 0.631 0.502
F 0.829 0.914 0.361
F 0.246 0.675 0.384
F 0.451 0.813 0.180
F 0.975 0.374 0.135
F 0.598 0.319 0.033
F 0.932 0.263 0.694
F 0.512 0.869 0.686
F 0.078 0.406 0.423
F 0.649 0.421 0.698
F 0.212 0.496 0.967
F 0.043 0.950 0.050
F 0.054 0.714 0.124
F 0.195 0.220 0.972
F 0.951 0.658 0.330
F 0.824 0.041 0.881
F 0.523 0.356 0.448
F 0.106 0.194 0.521
F 0.594 0.156 0.775
F 0.176 0.733 0.910
F 0.353 0.333 0.794
F 0.992 0.003 0.632
F 0.460 0.555 0.615
F 0.189 0.888 0.466
Na has 5 or 6 F at 2.21–2.62 Å (uncounted ones from 2.71); Mn has 6 F at 1.76–1.84 Å; Si has 6 F at 1.65–1.73 Å; Pt has 6 F at 1.93–1.95 Å; Pb has 5 or 7 F at 2.31–2.78 Å (uncounted ones from 2.78); Se has 5 F at 1.71–1.97 Å; C has 4 F at 1.32–1.34 Å.
By those neighbours, the Na polyhedra share corners and edges with one another and form isolated groups; no two Mn share an anion; no two Si share an anion; no two Pt share an anion; the Pb polyhedra share corners and edges with one another and form chains; no two Se share an anion; no two C share an anion. All the bonds between cations and anions together form a three-dimensional network.

A calculation below may use another cell or other axes, or relax the structure again.

## Thermal expansion and heat capacity of polymorph F1

The phonons here are calculated in the learned interatomic potential that was used for the structure search.

A harmonic crystal doesn't expand. A real one does because its frequencies change with strain, so that straining it can lower the phonons' free energy at the cost of some elastic energy. Two routes are taken. The first expands to first order about the static structure, which gives every direction. The second finds the least of the free energy over several volumes, which also gives the bulk modulus against temperature, but it keeps the static shape of the cell at each volume. Neither includes the change of frequency that the phonons' own amplitudes bring.

Polymorph F1's values are those of ordering F1-1 (P1, 50 atoms) alone. It stands for 100% of the weight at 300 K, which is its own and that of any other orderings that weren't calculated and are assigned to it. It is periodic, so disorder among the sites isn't included.

### Polymorph F1

The ordering (P1, 50 atoms) was taken from DFT and relaxed again in the learned potential, since phonons need a structure at rest in the forces that are used. Its volume went from 13.353 to 13.582 Å³ per atom, a change of 1.7%, and the furthest that an atom moved within the cell was 0.148 Å. The conventional cell is then a = 7.821, b = 9.825 and c = 10.610 Å, with α = 110.4°, β = 104.6° and γ = 105.8°.

The force constants come from moving each of the 50 atoms of the primitive cell by ±0.02 Å along three axes, in a supercell of 3250 atoms whose shortest repeat is 38.2 Å. On a mesh of 8×6×6 wave vectors, which avoids Γ, the frequencies reach 39.51 THz and average 9.21 THz. The lowest is 0.10 THz, so none is imaginary.

The mesh's modes are spread as follows, per atom of the crystal. Each mode is divided among the elements by their shares of its kinetic energy.

| Frequency (THz) | All | C | F | Na | Si | Mn | Se | Pt | Pb |
| --- | --- | --- | --- | --- | --- | --- | --- | --- | --- |
| 0.00 to 1.32 | 0.1585 | 0.0011 | 0.0571 | 0.0122 | 0.0008 | 0.0035 | 0.0032 | 0.0204 | 0.0602 |
| 1.32 to 2.63 | 0.4122 | 0.0043 | 0.2073 | 0.0236 | 0.0037 | 0.0043 | 0.0153 | 0.0433 | 0.1104 |
| 2.63 to 3.95 | 0.3585 | 0.0022 | 0.2357 | 0.0361 | 0.0049 | 0.0080 | 0.0077 | 0.0132 | 0.0506 |
| 3.95 to 5.27 | 0.1707 | 0.0004 | 0.1058 | 0.0469 | 0.0009 | 0.0031 | 0.0027 | 0.0018 | 0.0091 |
| 5.27 to 6.59 | 0.2396 | 0.0001 | 0.1580 | 0.0717 | 0.0005 | 0.0015 | 0.0020 | 0.0015 | 0.0043 |
| 6.59 to 7.90 | 0.2942 | 0.0001 | 0.2527 | 0.0328 | 0.0002 | 0.0007 | 0.0017 | 0.0038 | 0.0021 |
| 7.90 to 9.22 | 0.2760 | 0.0000 | 0.2508 | 0.0098 | 0.0002 | 0.0012 | 0.0010 | 0.0120 | 0.0010 |
| 9.22 to 10.54 | 0.1279 | 0.0000 | 0.1102 | 0.0042 | 0.0002 | 0.0064 | 0.0044 | 0.0015 | 0.0010 |
| 10.54 to 11.85 | 0.0825 | 0.0000 | 0.0738 | 0.0012 | 0.0003 | 0.0037 | 0.0027 | 0.0001 | 0.0007 |
| 11.85 to 13.17 | 0.1000 | 0.0000 | 0.0945 | 0.0004 | 0.0002 | 0.0001 | 0.0047 | 0.0000 | 0.0001 |
| 13.17 to 14.49 | 0.0600 | 0.0000 | 0.0552 | 0.0002 | 0.0042 | 0.0003 | 0.0001 | 0.0000 | 0.0001 |
| 14.49 to 15.81 | 0.1203 | 0.0000 | 0.1038 | 0.0003 | 0.0078 | 0.0018 | 0.0058 | 0.0006 | 0.0002 |
| 15.81 to 17.12 | 0.0615 | 0.0000 | 0.0529 | 0.0001 | 0.0000 | 0.0012 | 0.0037 | 0.0035 | 0.0000 |
| 17.12 to 18.44 | 0.2165 | 0.0000 | 0.1941 | 0.0002 | 0.0003 | 0.0042 | 0.0007 | 0.0168 | 0.0001 |
| 18.44 to 19.76 | 0.1217 | 0.0048 | 0.1017 | 0.0001 | 0.0006 | 0.0128 | 0.0002 | 0.0015 | 0.0001 |
| 19.76 to 21.07 | 0.0450 | 0.0000 | 0.0333 | 0.0001 | 0.0049 | 0.0065 | 0.0001 | 0.0001 | 0.0000 |
| 21.07 to 22.39 | 0.0350 | 0.0000 | 0.0225 | 0.0000 | 0.0079 | 0.0006 | 0.0038 | 0.0001 | 0.0000 |
| 22.39 to 23.71 | 0.0200 | 0.0000 | 0.0084 | 0.0000 | 0.0114 | 0.0001 | 0.0001 | 0.0000 | 0.0000 |
| 23.71 to 25.02 | 0.0200 | 0.0000 | 0.0090 | 0.0000 | 0.0109 | 0.0000 | 0.0000 | 0.0000 | 0.0000 |
| 27.66 to 28.98 | 0.0200 | 0.0001 | 0.0199 | 0.0000 | 0.0000 | 0.0000 | 0.0000 | 0.0000 | 0.0000 |
| 36.88 to 38.20 | 0.0200 | 0.0158 | 0.0042 | 0.0000 | 0.0000 | 0.0000 | 0.0000 | 0.0000 | 0.0000 |
| 38.20 to 39.51 | 0.0400 | 0.0311 | 0.0088 | 0.0000 | 0.0000 | 0.0000 | 0.0000 | 0.0000 | 0.0000 |

#### Heat capacity and entropy

With x = hν/kT, a mode adds k·x²eˣ/(eˣ − 1)² to the heat capacity, k[x/(eˣ − 1) − ln(1 − e⁻ˣ)] to the entropy, and hν/2 + kT ln(1 − e⁻ˣ) to the free energy. These are averaged over the mesh, and given per atom. The mean square frequency is 141.03 THz², which corresponds to a Debye temperature of (h/k)·√(5⟨ν²⟩/3) = 736 K.

| T (K) | Free energy (meV) | Energy (meV) | Entropy (k) | Cv (k) | Cv (J/(g K)) |
| --- | --- | --- | --- | --- | --- |
| 0 | 57.11 | 57.11 | 0.0000 | 0.0000 | 0.0000 |
| 30 | 56.93 | 57.48 | 0.2126 | 0.3882 | 0.0744 |
| 40 | 56.69 | 57.89 | 0.3480 | 0.5585 | 0.1071 |
| 50 | 56.33 | 58.44 | 0.4895 | 0.7125 | 0.1366 |
| 75 | 54.89 | 60.35 | 0.8439 | 1.0486 | 0.2010 |
| 100 | 52.71 | 62.92 | 1.1852 | 1.3283 | 0.2546 |
| 125 | 49.80 | 66.04 | 1.5073 | 1.5605 | 0.2991 |
| 150 | 46.23 | 69.62 | 1.8095 | 1.7546 | 0.3363 |
| 200 | 37.22 | 77.86 | 2.3579 | 2.0556 | 0.3940 |
| 250 | 26.00 | 87.20 | 2.8410 | 2.2700 | 0.4351 |
| 300 | 12.82 | 97.34 | 3.2692 | 2.4243 | 0.4647 |
| 350 | −2.11 | 108.04 | 3.6519 | 2.5372 | 0.4863 |
| 400 | −18.60 | 119.16 | 3.9964 | 2.6214 | 0.5025 |
| 450 | −36.50 | 130.60 | 4.3091 | 2.6855 | 0.5148 |
| 500 | −55.69 | 142.28 | 4.5947 | 2.7352 | 0.5243 |
| 600 | −97.52 | 166.18 | 5.1001 | 2.8058 | 0.5378 |
| 700 | −143.39 | 190.57 | 5.5363 | 2.8521 | 0.5467 |
| 800 | −192.78 | 215.29 | 5.9194 | 2.8839 | 0.5528 |
| 900 | −245.29 | 240.24 | 6.2604 | 2.9066 | 0.5571 |
| 1000 | −300.58 | 265.37 | 6.5676 | 2.9233 | 0.5603 |

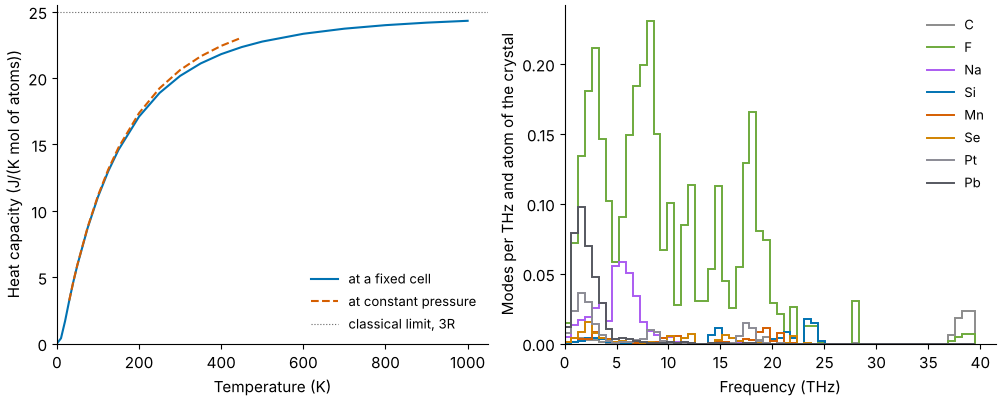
The lattice's heat capacity in F1 (left), and the density of the phonons from which it comes, divided among the elements by their shares of each mode's kinetic energy (right). The curve at constant pressure ends before the strain from warming passes 1.7% in the mean or 3% in one direction.

#### Stiffness

The cell was strained by ±0.6% in each of the six Voigt directions, with shears as engineering strains, and its atoms were relaxed each time. x, y and z are the Cartesian axes in which the conventional cell's unit vectors are a = (1.000, −0.002, −0.004), b = (−0.270, 0.963, 0.002), c = (−0.250, −0.433, 0.866). Stresses are in GPa, and positive in tension.

| Strain | xx | yy | zz | yz | xz | xy | Energy (meV/atom) | Largest shift (Å) |
| --- | --- | --- | --- | --- | --- | --- | --- | --- |
| +xx | 0.256 | 0.102 | 0.114 | 0.009 | 0.013 | 0.018 | 0.066 | 0.059 |
| −xx | −0.258 | −0.113 | −0.121 | −0.005 | −0.013 | −0.022 | 0.065 | 0.056 |
| +yy | 0.105 | 0.258 | 0.136 | 0.001 | 0.007 | −0.002 | 0.066 | 0.026 |
| −yy | −0.112 | −0.269 | −0.144 | −0.004 | −0.006 | 0.003 | 0.068 | 0.027 |
| +zz | 0.114 | 0.136 | 0.253 | −0.049 | 0.042 | −0.001 | 0.065 | 0.041 |
| −zz | −0.122 | −0.145 | −0.262 | 0.044 | −0.041 | 0.001 | 0.067 | 0.045 |
| +yz | 0.005 | 0.001 | −0.048 | 0.080 | −0.004 | 0.014 | 0.020 | 0.028 |
| −yz | −0.006 | −0.003 | 0.046 | −0.079 | 0.005 | −0.013 | 0.020 | 0.028 |
| +xz | 0.010 | 0.006 | 0.040 | −0.004 | 0.078 | −0.010 | 0.020 | 0.013 |
| −xz | −0.011 | −0.007 | −0.042 | 0.004 | −0.077 | 0.011 | 0.019 | 0.013 |
| +xy | 0.017 | −0.003 | −0.003 | 0.013 | −0.010 | 0.071 | 0.018 | 0.017 |
| −xy | −0.015 | 0.003 | 0.001 | −0.015 | 0.010 | −0.070 | 0.018 | 0.017 |

Each column of the stiffness is the difference between two such stresses over 0.012. So C₁₁ = (0.256 − (−0.258))/0.012 = 42.8 GPa. Making the matrix symmetric and giving it the relaxed structure's symmetry changes no entry by more than 0.4 GPa.

| C (GPa) | xx | yy | zz | yz | xz | xy |
| --- | --- | --- | --- | --- | --- | --- |
| xx | 42.8 | 18.0 | 19.6 | 1.0 | 2.0 | 3.0 |
| yy | 18.0 | 43.9 | 23.4 | 0.4 | 1.1 | −0.5 |
| zz | 19.6 | 23.4 | 42.9 | −7.8 | 6.9 | −0.2 |
| yz | 1.0 | 0.4 | −7.8 | 13.2 | −0.7 | 2.3 |
| xz | 2.0 | 1.1 | 6.9 | −0.7 | 12.9 | −1.7 |
| xy | 3.0 | −0.5 | −0.2 | 2.3 | −1.7 | 11.7 |

Its least eigenvalue is 7.0 GPa, so it resists every strain. Its inverse is the compliance S, and one over the sum of S's upper left nine entries is the static bulk modulus under even pressure, 26.4 GPa.

#### Grüneisen parameters

The force constants were calculated again in each of the twelve strained cells. A mode with eigenvector e and angular frequency ω then has γᵢ = −⟨e|∂D/∂εᵢ|e⟩/(2ω²) = −∂ln ω/∂εᵢ, where D is the dynamical matrix, and its volume parameter is the mean of γ along x, y and z. The optical modes at Γ are these. Modes within 0.005 THz share their mean. No separate long-range electric term is added to the phonons, so the splitting of longitudinal from transverse optical modes is missing at Γ and rough near it.

| Mode | THz | Mostly | γ xx | γ yy | γ zz | γ volume |
| --- | --- | --- | --- | --- | --- | --- |
| 4 | 0.78 | F 41% | −6.95 | 4.19 | 5.39 | 0.88 |
| 5 | 0.92 | F 41% | 2.74 | 7.69 | −9.82 | 0.20 |
| 6 | 1.13 | Pb 38% | −2.28 | 2.52 | 1.26 | 0.50 |
| 7 | 1.23 | Pb 38% | −0.80 | 0.70 | −0.15 | −0.08 |
| 8 | 1.29 | F 52% | 1.25 | 2.84 | 0.91 | 1.66 |
| 9 | 1.34 | Pb 43% | 1.08 | 2.50 | 1.28 | 1.62 |
| 10 | 1.40 | F 47% | 1.19 | 1.97 | 5.10 | 2.75 |
| 11 | 1.55 | Pb 61% | 1.57 | 1.72 | 1.65 | 1.65 |
| 12 | 1.59 | F 47% | 2.88 | 3.57 | 0.46 | 2.31 |
| 13 | 1.63 | Pb 38% | 0.70 | 0.99 | 0.96 | 0.88 |
| 14 | 1.72 | F 48% | 1.09 | 1.58 | 2.12 | 1.60 |
| 15 | 1.77 | F 48% | −1.98 | 1.64 | 0.15 | −0.07 |
| 16 | 1.81 | F 52% | 0.19 | 2.19 | 2.04 | 1.47 |
| 17 | 1.86 | Pb 40% | −1.29 | 0.55 | 0.62 | −0.04 |
| 18 | 1.95 | F 51% | −0.42 | 1.17 | 0.18 | 0.31 |
| 19 | 1.99 | F 57% | −0.35 | 1.38 | −1.10 | −0.02 |
| 20 | 2.02 | F 63% | 1.08 | 2.19 | 1.72 | 1.67 |
| 21 | 2.12 | F 37% | 1.27 | 2.51 | 1.14 | 1.64 |
| 22 | 2.17 | Pb 39% | 1.10 | 0.64 | 1.56 | 1.10 |
| 23 | 2.21 | F 59% | 2.38 | 1.05 | 0.68 | 1.37 |
| 24 | 2.31 | F 52% | 0.13 | 1.21 | 0.34 | 0.56 |
| 25 | 2.34 | F 62% | 0.94 | 1.28 | 1.20 | 1.14 |
| 26 | 2.40 | F 46% | −0.70 | 1.24 | 0.87 | 0.47 |
| 27 | 2.50 | F 52% | 1.95 | 1.36 | 1.64 | 1.65 |
| 28 | 2.51 | F 64% | 1.71 | 0.72 | 1.01 | 1.15 |
| 29 | 2.58 | F 54% | 0.13 | 2.51 | 1.50 | 1.38 |
| 30 | 2.71 | F 65% | 1.60 | 1.91 | 1.98 | 1.83 |
| 31 | 2.76 | F 76% | 1.72 | 1.65 | 1.73 | 1.70 |
| 32 | 2.79 | F 76% | 1.41 | 2.40 | 1.48 | 1.76 |
| 33 | 2.86 | F 65% | 0.88 | 1.33 | 1.47 | 1.23 |
| 34 | 2.92 | F 57% | −0.21 | 0.23 | −0.16 | −0.05 |
| 35 | 2.96 | F 62% | −0.54 | 0.94 | −0.01 | 0.13 |
| 36 | 3.03 | F 77% | 0.88 | 1.19 | 0.33 | 0.80 |
| 37 | 3.07 | F 61% | 1.91 | 1.90 | 1.14 | 1.65 |
| 38 | 3.12 | F 78% | 1.27 | 2.60 | 1.54 | 1.81 |
| 39 | 3.24 | F 50% | 1.48 | 1.21 | 0.85 | 1.18 |
| 40 | 3.31 | F 71% | 1.85 | 1.51 | 1.49 | 1.62 |
| 41 | 3.37 | F 74% | 0.19 | 0.69 | 0.80 | 0.56 |
| 42 | 3.42 | F 68% | 1.07 | 0.42 | 0.31 | 0.60 |
| 43 | 3.49 | F 67% | 1.32 | 1.14 | 0.72 | 1.06 |
| 44 | 3.54 | F 69% | 0.51 | 1.08 | 1.20 | 0.93 |
| 45 | 3.69 | F 68% | 1.50 | 1.33 | 1.66 | 1.50 |
| 46 | 3.78 | F 60% | 2.10 | 1.79 | 0.50 | 1.46 |
| 47 | 3.84 | F 73% | 1.20 | 1.15 | 1.09 | 1.15 |
| 48 | 4.12 | F 85% | 1.56 | 2.25 | 1.27 | 1.70 |
| 49 | 4.26 | F 81% | 1.33 | 0.91 | 1.22 | 1.15 |
| 50 | 4.38 | F 84% | 0.48 | 1.63 | 1.54 | 1.22 |
| 51 | 4.39 | F 55% | 0.52 | 1.45 | 1.36 | 1.11 |
| 52 | 4.81 | Na 70% | 0.32 | 3.11 | −1.60 | 0.61 |
| 53 | 4.86 | F 50% | 1.16 | 2.23 | 0.70 | 1.36 |
| 54 | 5.08 | F 75% | 0.45 | 0.89 | 0.40 | 0.58 |
| 55 | 5.22 | Na 53% | −0.81 | 1.75 | 1.90 | 0.95 |
| 56 | 5.32 | F 64% | 1.36 | 1.65 | 0.52 | 1.18 |
| 57 | 5.44 | Na 56% | 0.21 | 1.43 | 2.85 | 1.50 |
| 58 | 5.54 | F 65% | 0.30 | 1.36 | 1.10 | 0.92 |
| 59 | 5.66 | F 68% | −0.09 | 0.99 | 0.01 | 0.31 |
| 60 | 5.88 | F 61% | −0.53 | 0.80 | 1.41 | 0.56 |
| 61 | 5.94 | F 58% | 0.03 | 1.24 | 0.66 | 0.64 |
| 62 | 6.10 | F 69% | 0.77 | 0.99 | 0.73 | 0.83 |
| 63 | 6.13 | Na 53% | −0.55 | 1.68 | 2.52 | 1.22 |
| 64 | 6.26 | F 81% | 0.27 | 0.80 | 0.63 | 0.57 |
| 65 | 6.39 | F 88% | 0.43 | 0.79 | 0.90 | 0.70 |
| 66 | 6.50 | F 80% | 0.38 | 0.72 | 0.48 | 0.53 |
| 67 | 6.51 | F 83% | 0.38 | 0.72 | 0.48 | 0.53 |
| 68 | 6.61 | F 78% | 0.09 | 0.64 | 1.06 | 0.60 |
| 69 | 6.73 | F 91% | 0.56 | 0.36 | 0.29 | 0.40 |
| 70 | 6.75 | F 64% | 0.06 | 1.09 | 0.88 | 0.68 |
| 71 | 6.93 | F 84% | 0.75 | 0.79 | 0.76 | 0.77 |
| 72 | 7.05 | F 88% | 0.23 | 0.79 | 0.42 | 0.48 |
| 73 | 7.15 | F 79% | 1.28 | 0.61 | 0.89 | 0.93 |
| 74 | 7.20 | F 91% | 0.35 | 0.89 | 0.83 | 0.69 |
| 75 | 7.29 | F 85% | 0.81 | 0.90 | 0.61 | 0.77 |
| 76 | 7.36 | F 83% | 0.98 | 0.98 | 0.78 | 0.91 |
| 77 | 7.40 | F 94% | −0.04 | 0.45 | 0.22 | 0.21 |
| 78 | 7.49 | F 89% | 0.34 | 0.62 | 0.57 | 0.51 |
| 79 | 7.64 | F 91% | 0.58 | 0.37 | 0.61 | 0.52 |
| 80 | 7.70 | F 90% | 0.39 | 0.69 | 0.63 | 0.57 |
| 81 | 7.79 | F 96% | 0.61 | 0.74 | 0.59 | 0.65 |
| 82 | 7.96 | F 88% | 0.41 | 0.48 | 0.68 | 0.52 |
| 83 | 8.01 | F 91% | 0.05 | 0.24 | 0.73 | 0.34 |
| 84 | 8.05 | F 91% | 0.22 | 0.51 | 0.38 | 0.37 |
| 85 | 8.16 | F 84% | 0.36 | 0.40 | 0.50 | 0.42 |
| 86 | 8.22 | F 95% | 0.61 | 0.71 | 0.37 | 0.57 |
| 87 | 8.26 | F 93% | 0.27 | 0.35 | 0.35 | 0.32 |
| 88 | 8.32 | F 93% | 0.38 | 0.36 | 0.52 | 0.42 |
| 89 | 8.34 | F 95% | 0.19 | 0.44 | 0.43 | 0.35 |
| 90 | 8.52 | F 92% | 0.93 | 0.67 | 0.94 | 0.84 |
| 91 | 8.54 | F 90% | 0.09 | 0.24 | 0.47 | 0.26 |
| 92 | 8.79 | F 87% | 0.09 | 0.59 | 0.50 | 0.40 |
| 93 | 8.80 | F 88% | −0.30 | 0.45 | 0.59 | 0.25 |
| 94 | 8.95 | F 91% | 0.06 | 0.55 | 0.46 | 0.36 |
| 95 | 9.14 | F 97% | 0.19 | 0.52 | 0.62 | 0.44 |
| 96 | 9.27 | F 94% | 0.44 | 0.48 | 0.55 | 0.49 |
| 97 | 9.37 | F 84% | 0.25 | 0.80 | 0.54 | 0.53 |
| 98 | 9.64 | F 85% | 0.25 | 0.40 | 0.06 | 0.24 |
| 99 | 9.91 | F 83% | 1.05 | 1.25 | 0.52 | 0.94 |
| 100 | 10.08 | F 88% | 0.06 | 0.46 | 0.10 | 0.21 |
| 101 | 10.20 | F 89% | 0.62 | 0.70 | 0.29 | 0.54 |
| 102 | 10.51 | F 80% | −0.19 | 0.38 | 0.40 | 0.20 |
| 103 | 11.01 | F 80% | −0.06 | 0.34 | 0.60 | 0.29 |
| 104 | 11.27 | F 93% | −0.05 | 0.79 | 0.37 | 0.37 |
| 105 | 11.51 | F 83% | 0.55 | 1.60 | 0.99 | 1.04 |
| 106 | 11.65 | F 99% | 0.38 | 0.39 | 0.22 | 0.33 |
| 107 | 11.89 | F 97% | 0.28 | 0.20 | 0.34 | 0.27 |
| 108 | 12.14 | F 87% | 0.26 | 0.52 | 0.41 | 0.40 |
| 109 | 12.33 | F 99% | −0.09 | 0.27 | 0.26 | 0.15 |
| 110 | 12.36 | F 90% | 0.22 | 0.02 | 0.42 | 0.22 |
| 111 | 13.11 | F 100% | 0.09 | 0.07 | −0.05 | 0.04 |
| 112 | 13.60 | F 100% | 0.12 | 0.34 | 0.29 | 0.25 |
| 113 | 14.34 | F 91% | 0.33 | 0.32 | 0.15 | 0.27 |
| 114 | 14.42 | F 83% | 0.28 | 0.27 | 0.15 | 0.23 |
| 115 | 14.69 | F 85% | 0.18 | 0.07 | 0.20 | 0.15 |
| 116 | 14.71 | F 88% | 0.18 | 0.30 | 0.31 | 0.26 |
| 117 | 14.92 | F 88% | 0.36 | 0.50 | 0.36 | 0.40 |
| 118 | 15.00 | F 88% | 0.03 | 0.12 | 0.22 | 0.12 |
| 119 | 15.08 | F 76% | 0.25 | 0.11 | 0.36 | 0.24 |
| 120 | 15.19 | F 92% | 0.23 | 0.50 | 0.42 | 0.39 |
| 121 | 15.79 | F 86% | 0.40 | −0.59 | −0.22 | −0.13 |
| 122 | 16.84 | F 92% | 0.31 | −0.40 | −0.05 | −0.05 |
| 123 | 16.95 | F 82% | 0.24 | 0.33 | 0.29 | 0.29 |
| 124 | 17.30 | F 83% | 0.17 | 0.20 | 0.18 | 0.19 |
| 125 | 17.46 | F 83% | 0.36 | 0.24 | 0.31 | 0.31 |
| 126 | 17.55 | F 86% | 0.42 | 0.29 | 0.20 | 0.30 |
| 127 | 17.65 | F 87% | 0.14 | −0.08 | −0.01 | 0.02 |
| 128 | 17.70 | F 93% | 0.28 | 0.26 | 0.23 | 0.26 |
| 129 | 17.75 | F 85% | 0.10 | 0.06 | 0.16 | 0.11 |
| 130 | 17.90 | F 96% | 0.00 | 0.31 | 0.27 | 0.19 |
| 131 | 17.98 | F 95% | 0.16 | 0.28 | 0.27 | 0.24 |
| 132 | 18.08 | F 95% | 0.47 | 0.35 | 0.37 | 0.40 |
| 133 | 18.17 | F 84% | 0.38 | 0.31 | 0.20 | 0.29 |
| 134 | 18.40 | F 98% | 0.11 | 0.27 | 0.29 | 0.22 |
| 135 | 18.61 | F 99% | 0.33 | 0.24 | 0.25 | 0.27 |
| 136 | 18.70 | F 68% | 0.01 | 0.01 | 0.13 | 0.05 |
| 137 | 18.88 | F 88% | 0.03 | −0.01 | −0.01 | 0.00 |
| 138 | 19.13 | F 92% | 0.08 | 0.08 | −0.06 | 0.03 |
| 139 | 19.22 | F 89% | 0.05 | 0.13 | 0.17 | 0.12 |
| 140 | 19.37 | F 66% | 0.00 | 0.06 | 0.23 | 0.10 |
| 141 | 19.98 | F 77% | 0.33 | 0.37 | 0.24 | 0.31 |
| 142 | 20.39 | F 70% | 0.05 | 0.36 | 0.26 | 0.22 |
| 143 | 20.70 | F 52% | 1.01 | 0.40 | 0.48 | 0.63 |
| 144 | 22.04 | F 79% | 0.15 | −0.03 | −0.12 | 0.00 |
| 145 | 23.18 | Si 57% | 0.02 | 0.33 | −0.12 | 0.08 |
| 146 | 24.13 | Si 54% | 0.12 | 0.22 | 0.11 | 0.15 |
| 147 | 27.73 | F 100% | 0.10 | 0.11 | 0.00 | 0.07 |
| 148 | 37.51 | C 79% | 0.06 | −0.05 | 0.06 | 0.03 |
| 149 | 38.40 | C 78% | 0.02 | 0.10 | −0.06 | 0.02 |
| 150 | 39.28 | C 78% | 0.00 | −0.01 | −0.03 | −0.01 |

Over the whole mesh, with the branches numbered by frequency at each wave vector:

| Branch | Range (THz) | Mean γ | Its standard deviation | Heat capacity at 300 K (k) | Mostly |
| --- | --- | --- | --- | --- | --- |
| 1 | 0.10 to 0.67 | −8.49 | 11.21 | 0.992 | F 37% |
| 2 | 0.14 to 0.88 | 0.50 | 2.33 | 0.999 | Pb 40% |
| 3 | 0.34 to 0.94 | 0.36 | 2.33 | 0.999 | Pb 40% |
| 4 | 0.78 to 1.03 | 0.29 | 1.69 | 0.998 | Pb 40% |
| 5 | 0.91 to 1.13 | 0.21 | 1.44 | 0.998 | Pb 39% |
| 6 | 1.06 to 1.22 | 0.51 | 1.03 | 0.997 | Pb 41% |
| 7 | 1.17 to 1.29 | 0.65 | 0.84 | 0.997 | Pb 40% |
| 8 | 1.23 to 1.35 | 0.70 | 0.87 | 0.996 | F 39% |
| 9 | 1.30 to 1.42 | 0.92 | 0.82 | 0.996 | F 41% |
| 10 | 1.38 to 1.51 | 0.84 | 0.64 | 0.996 | F 42% |
| 11 | 1.44 to 1.58 | 1.04 | 0.50 | 0.995 | F 42% |
| 12 | 1.51 to 1.66 | 1.09 | 0.62 | 0.995 | F 42% |
| 13 | 1.57 to 1.71 | 1.14 | 0.57 | 0.994 | F 42% |
| 14 | 1.65 to 1.78 | 1.28 | 0.57 | 0.994 | F 44% |
| 15 | 1.71 to 1.85 | 1.23 | 0.58 | 0.993 | F 46% |
| 16 | 1.77 to 1.92 | 1.37 | 0.47 | 0.993 | F 48% |
| 17 | 1.83 to 1.97 | 1.41 | 0.47 | 0.992 | F 48% |
| 18 | 1.87 to 2.01 | 1.47 | 0.40 | 0.992 | F 50% |
| 19 | 1.95 to 2.08 | 1.48 | 0.47 | 0.991 | F 54% |
| 20 | 2.00 to 2.12 | 1.44 | 0.46 | 0.991 | F 57% |
| 21 | 2.05 to 2.21 | 1.13 | 0.42 | 0.990 | F 52% |
| 22 | 2.13 to 2.26 | 1.22 | 0.45 | 0.990 | F 52% |
| 23 | 2.21 to 2.31 | 1.16 | 0.34 | 0.989 | F 53% |
| 24 | 2.25 to 2.39 | 1.25 | 0.31 | 0.989 | F 54% |
| 25 | 2.33 to 2.44 | 1.22 | 0.31 | 0.988 | F 57% |
| 26 | 2.40 to 2.52 | 1.15 | 0.27 | 0.987 | F 56% |
| 27 | 2.47 to 2.60 | 1.18 | 0.31 | 0.987 | F 60% |
| 28 | 2.51 to 2.66 | 1.36 | 0.25 | 0.986 | F 61% |
| 29 | 2.56 to 2.70 | 1.11 | 0.33 | 0.985 | F 61% |
| 30 | 2.62 to 2.76 | 1.36 | 0.45 | 0.985 | F 65% |
| 31 | 2.70 to 2.82 | 1.64 | 0.38 | 0.984 | F 67% |
| 32 | 2.74 to 2.86 | 1.82 | 0.35 | 0.983 | F 67% |
| 33 | 2.83 to 2.93 | 1.43 | 0.34 | 0.982 | F 67% |
| 34 | 2.91 to 3.00 | 1.02 | 0.47 | 0.982 | F 67% |
| 35 | 2.95 to 3.07 | 0.95 | 0.47 | 0.981 | F 66% |
| 36 | 3.01 to 3.14 | 1.23 | 0.42 | 0.980 | F 69% |
| 37 | 3.05 to 3.21 | 0.93 | 0.50 | 0.979 | F 66% |
| 38 | 3.14 to 3.25 | 0.91 | 0.51 | 0.979 | F 64% |
| 39 | 3.20 to 3.32 | 0.88 | 0.48 | 0.978 | F 63% |
| 40 | 3.26 to 3.39 | 1.07 | 0.44 | 0.977 | F 64% |
| 41 | 3.34 to 3.45 | 1.06 | 0.35 | 0.976 | F 64% |
| 42 | 3.40 to 3.52 | 0.96 | 0.40 | 0.975 | F 63% |
| 43 | 3.45 to 3.60 | 1.12 | 0.39 | 0.974 | F 68% |
| 44 | 3.55 to 3.73 | 1.23 | 0.30 | 0.972 | F 67% |
| 45 | 3.63 to 3.76 | 1.27 | 0.27 | 0.971 | F 67% |
| 46 | 3.67 to 3.88 | 1.34 | 0.20 | 0.970 | F 64% |
| 47 | 3.85 to 4.06 | 1.14 | 0.14 | 0.967 | F 67% |
| 48 | 4.04 to 4.19 | 1.56 | 0.21 | 0.965 | F 81% |
| 49 | 4.20 to 4.31 | 1.11 | 0.18 | 0.962 | F 78% |
| 50 | 4.29 to 4.41 | 1.14 | 0.22 | 0.961 | F 72% |
| 51 | 4.39 to 4.55 | 1.20 | 0.14 | 0.958 | F 69% |
| 52 | 4.81 to 4.93 | 0.90 | 0.15 | 0.951 | Na 57% |
| 53 | 4.87 to 5.07 | 1.07 | 0.16 | 0.948 | Na 50% |
| 54 | 5.05 to 5.20 | 0.82 | 0.24 | 0.946 | F 59% |
| 55 | 5.16 to 5.29 | 1.12 | 0.31 | 0.944 | F 52% |
| 56 | 5.25 to 5.40 | 1.01 | 0.25 | 0.942 | F 56% |
| 57 | 5.36 to 5.51 | 0.86 | 0.22 | 0.939 | F 53% |
| 58 | 5.54 to 5.66 | 0.93 | 0.15 | 0.936 | F 65% |
| 59 | 5.63 to 5.81 | 0.44 | 0.18 | 0.933 | F 62% |
| 60 | 5.78 to 5.91 | 0.65 | 0.17 | 0.930 | F 51% |
| 61 | 5.88 to 6.06 | 0.83 | 0.20 | 0.927 | F 63% |
| 62 | 6.06 to 6.19 | 1.15 | 0.25 | 0.924 | F 56% |
| 63 | 6.14 to 6.28 | 0.84 | 0.25 | 0.921 | F 68% |
| 64 | 6.27 to 6.39 | 0.58 | 0.18 | 0.919 | F 80% |
| 65 | 6.32 to 6.44 | 0.55 | 0.14 | 0.917 | F 80% |
| 66 | 6.40 to 6.52 | 0.53 | 0.15 | 0.915 | F 81% |
| 67 | 6.49 to 6.60 | 0.61 | 0.16 | 0.914 | F 77% |
| 68 | 6.57 to 6.71 | 0.55 | 0.13 | 0.911 | F 81% |
| 69 | 6.68 to 6.81 | 0.57 | 0.13 | 0.908 | F 81% |
| 70 | 6.76 to 6.90 | 0.65 | 0.09 | 0.906 | F 79% |
| 71 | 6.87 to 7.01 | 0.66 | 0.13 | 0.903 | F 76% |
| 72 | 6.99 to 7.09 | 0.65 | 0.14 | 0.901 | F 81% |
| 73 | 7.06 to 7.18 | 0.76 | 0.13 | 0.899 | F 84% |
| 74 | 7.13 to 7.23 | 0.65 | 0.11 | 0.897 | F 87% |
| 75 | 7.19 to 7.31 | 0.72 | 0.11 | 0.895 | F 87% |
| 76 | 7.25 to 7.38 | 0.63 | 0.12 | 0.893 | F 89% |
| 77 | 7.35 to 7.49 | 0.49 | 0.07 | 0.890 | F 88% |
| 78 | 7.48 to 7.55 | 0.55 | 0.10 | 0.888 | F 90% |
| 79 | 7.53 to 7.65 | 0.49 | 0.07 | 0.886 | F 90% |
| 80 | 7.66 to 7.76 | 0.50 | 0.05 | 0.882 | F 93% |
| 81 | 7.75 to 7.88 | 0.56 | 0.11 | 0.879 | F 93% |
| 82 | 7.82 to 7.97 | 0.54 | 0.06 | 0.877 | F 92% |
| 83 | 7.98 to 8.08 | 0.35 | 0.05 | 0.873 | F 90% |
| 84 | 8.05 to 8.15 | 0.39 | 0.05 | 0.871 | F 90% |
| 85 | 8.11 to 8.22 | 0.42 | 0.06 | 0.869 | F 92% |
| 86 | 8.16 to 8.26 | 0.41 | 0.06 | 0.868 | F 92% |
| 87 | 8.27 to 8.37 | 0.33 | 0.07 | 0.864 | F 93% |
| 88 | 8.31 to 8.44 | 0.37 | 0.07 | 0.863 | F 93% |
| 89 | 8.35 to 8.51 | 0.40 | 0.07 | 0.861 | F 92% |
| 90 | 8.47 to 8.58 | 0.58 | 0.18 | 0.858 | F 90% |
| 91 | 8.53 to 8.70 | 0.63 | 0.15 | 0.856 | F 88% |
| 92 | 8.75 to 8.84 | 0.31 | 0.04 | 0.850 | F 89% |
| 93 | 8.81 to 8.94 | 0.36 | 0.05 | 0.848 | F 88% |
| 94 | 8.90 to 9.06 | 0.40 | 0.06 | 0.845 | F 89% |
| 95 | 9.00 to 9.17 | 0.43 | 0.04 | 0.840 | F 93% |
| 96 | 9.19 to 9.32 | 0.41 | 0.05 | 0.837 | F 94% |
| 97 | 9.35 to 9.55 | 0.59 | 0.06 | 0.829 | F 86% |
| 98 | 9.64 to 9.68 | 0.28 | 0.04 | 0.823 | F 85% |
| 99 | 9.90 to 10.11 | 0.66 | 0.20 | 0.811 | F 87% |
| 100 | 10.07 to 10.26 | 0.40 | 0.12 | 0.807 | F 87% |
| 101 | 10.20 to 10.47 | 0.55 | 0.19 | 0.801 | F 87% |
| 102 | 10.51 to 10.55 | 0.21 | 0.04 | 0.794 | F 81% |
| 103 | 10.94 to 11.01 | 0.28 | 0.02 | 0.778 | F 80% |
| 104 | 11.23 to 11.38 | 0.37 | 0.05 | 0.767 | F 93% |
| 105 | 11.50 to 11.67 | 0.79 | 0.25 | 0.757 | F 89% |
| 106 | 11.66 to 11.83 | 0.48 | 0.16 | 0.752 | F 97% |
| 107 | 11.88 to 12.00 | 0.30 | 0.07 | 0.746 | F 97% |
| 108 | 12.13 to 12.23 | 0.45 | 0.06 | 0.736 | F 86% |
| 109 | 12.30 to 12.35 | 0.17 | 0.01 | 0.731 | F 95% |
| 110 | 12.35 to 12.39 | 0.20 | 0.02 | 0.729 | F 94% |
| 111 | 13.11 to 13.11 | 0.04 | 0.00 | 0.702 | F 100% |
| 112 | 13.60 to 13.60 | 0.25 | 0.00 | 0.684 | F 100% |
| 113 | 13.96 to 14.35 | 0.43 | 0.11 | 0.663 | F 96% |
| 114 | 14.38 to 14.46 | 0.21 | 0.01 | 0.654 | F 81% |
| 115 | 14.58 to 14.70 | 0.20 | 0.02 | 0.645 | F 88% |
| 116 | 14.68 to 14.74 | 0.16 | 0.04 | 0.643 | F 89% |
| 117 | 14.83 to 14.95 | 0.25 | 0.06 | 0.637 | F 86% |
| 118 | 14.95 to 15.05 | 0.21 | 0.06 | 0.632 | F 90% |
| 119 | 15.06 to 15.27 | 0.31 | 0.05 | 0.626 | F 84% |
| 120 | 15.20 to 15.59 | 0.29 | 0.06 | 0.618 | F 81% |
| 121 | 15.80 to 15.98 | −0.10 | 0.05 | 0.600 | F 85% |
| 122 | 16.78 to 16.88 | −0.06 | 0.03 | 0.565 | F 89% |
| 123 | 16.92 to 17.09 | 0.27 | 0.05 | 0.559 | F 83% |
| 124 | 17.11 to 17.31 | 0.26 | 0.04 | 0.552 | F 85% |
| 125 | 17.45 to 17.59 | 0.24 | 0.03 | 0.540 | F 87% |
| 126 | 17.55 to 17.64 | 0.15 | 0.08 | 0.537 | F 87% |
| 127 | 17.62 to 17.71 | 0.15 | 0.06 | 0.535 | F 90% |
| 128 | 17.70 to 17.79 | 0.18 | 0.04 | 0.532 | F 88% |
| 129 | 17.77 to 17.91 | 0.20 | 0.05 | 0.528 | F 93% |
| 130 | 17.88 to 17.98 | 0.21 | 0.04 | 0.525 | F 93% |
| 131 | 17.96 to 18.07 | 0.31 | 0.06 | 0.522 | F 92% |
| 132 | 18.06 to 18.18 | 0.30 | 0.05 | 0.519 | F 89% |
| 133 | 18.17 to 18.36 | 0.24 | 0.04 | 0.514 | F 86% |
| 134 | 18.38 to 18.48 | 0.25 | 0.01 | 0.508 | F 97% |
| 135 | 18.60 to 18.67 | 0.27 | 0.01 | 0.500 | F 97% |
| 136 | 18.71 to 18.84 | 0.03 | 0.02 | 0.494 | F 83% |
| 137 | 18.88 to 19.09 | 0.07 | 0.03 | 0.489 | F 77% |
| 138 | 19.12 to 19.14 | 0.04 | 0.01 | 0.483 | F 90% |
| 139 | 19.22 to 19.24 | 0.11 | 0.00 | 0.480 | F 90% |
| 140 | 19.37 to 19.60 | 0.12 | 0.02 | 0.472 | F 64% |
| 141 | 19.98 to 20.14 | 0.27 | 0.02 | 0.452 | F 86% |
| 142 | 20.39 to 20.61 | 0.27 | 0.04 | 0.438 | F 67% |
| 143 | 20.75 to 21.90 | 0.53 | 0.06 | 0.410 | F 50% |
| 144 | 22.04 to 22.21 | 0.06 | 0.06 | 0.386 | F 76% |
| 145 | 23.15 to 23.56 | 0.08 | 0.01 | 0.352 | Si 57% |
| 146 | 24.11 to 24.51 | 0.15 | 0.01 | 0.325 | Si 54% |
| 147 | 27.73 to 27.73 | 0.07 | 0.00 | 0.239 | F 100% |
| 148 | 37.51 to 37.75 | 0.03 | 0.00 | 0.089 | C 79% |
| 149 | 38.38 to 38.66 | 0.02 | 0.00 | 0.081 | C 78% |
| 150 | 39.27 to 39.51 | −0.01 | 0.00 | 0.073 | C 78% |

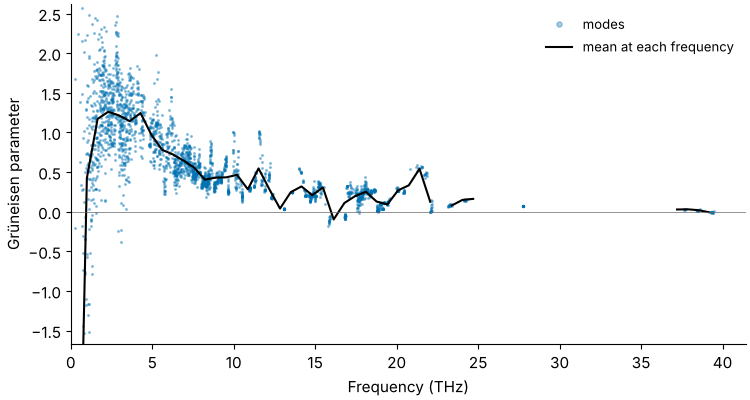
The volume Grüneisen parameters of 2,500 modes of F1 picked at random from the mesh, of which 35 lie outside the plot. A positive one softens as the crystal swells. Modes with a negative one hold 4.0% of the heat capacity at 300 K.

#### Expansion to first order

Warming at a fixed cell builds up a thermal pressure, positive in compression, whose slope with temperature is Σ c·γᵢ/V over the modes, where c is a mode's heat capacity. Letting the cell yield turns that into α = S·Σ c·γ/V. At 300 K, Cv = 2.4243 k per atom and V = 13.582 Å³ per atom, so Cv/V = 2.4643 MPa/K.

| Direction | γ, weighted by heat capacity | Thermal pressure's slope (MPa/K) | α (10⁻⁶/K) |
| --- | --- | --- | --- |
| xx | 0.464 | 1.143 | 1.87 |
| yy | 0.964 | 2.377 | 60.21 |
| zz | 0.527 | 1.299 | −13.09 |
| yz | −0.016 | −0.039 | −21.45 |
| xz | 0.154 | 0.380 | 38.23 |
| xy | 0.243 | 0.599 | 62.57 |

The first three add up to a volume coefficient of 49.0×10⁻⁶/K, and the shears are engineering strains. The tensor's principal values are −34.3, 9.4, 73.9×10⁻⁶/K. Zero-point motion alone swells the static cell by 0.87% in volume. The heat capacity at constant pressure adds T·V·α·C·α, which is 0.0534 k per atom at 300 K.

| T (K) | γ = αBV/Cv | α along a (10⁻⁶/K) | along b | along c | α volume | Volume over the static one (%) | Cp (J/(K mol of atoms)) |
| --- | --- | --- | --- | --- | --- | --- | --- |
| 30 | 0.053 | −0.91 | 10.76 | −8.02 | 0.79 | 0.856 | 3.238 |
| 40 | 0.321 | −0.26 | 15.19 | −6.31 | 6.92 | 0.860 | 4.661 |
| 50 | 0.450 | 0.24 | 18.82 | −4.66 | 12.37 | 0.869 | 5.951 |
| 75 | 0.567 | 0.74 | 25.42 | −1.11 | 22.94 | 0.914 | 8.776 |
| 100 | 0.591 | 0.80 | 29.71 | 1.54 | 30.27 | 0.981 | 11.138 |
| 125 | 0.589 | 0.81 | 32.60 | 3.44 | 35.43 | 1.064 | 13.108 |
| 150 | 0.579 | 0.87 | 34.62 | 4.80 | 39.18 | 1.157 | 14.765 |
| 200 | 0.556 | 1.11 | 37.18 | 6.54 | 44.10 | 1.367 | 17.356 |
| 250 | 0.538 | 1.39 | 38.67 | 7.54 | 47.07 | 1.595 | 19.229 |
| 300 | 0.524 | 1.64 | 39.62 | 8.15 | 48.98 | 1.836 | 20.601 |
| 350 | 0.514 | 1.84 | 40.25 | 8.55 | 50.27 | 2.084 | 21.629 |
| 400 | 0.506 | 2.00 | 40.70 | 8.81 | 51.18 | 2.338 | 22.418 |
| 450 | 0.501 | 2.13 | 41.02 | 9.00 | 51.84 | 2.595 | 23.040 |

Under 30 K the mesh is too coarse for the few modes that count. By 500 K the strain from warming has passed 1.7% in the mean or 3% in one direction, and a theory of first order gives no value.

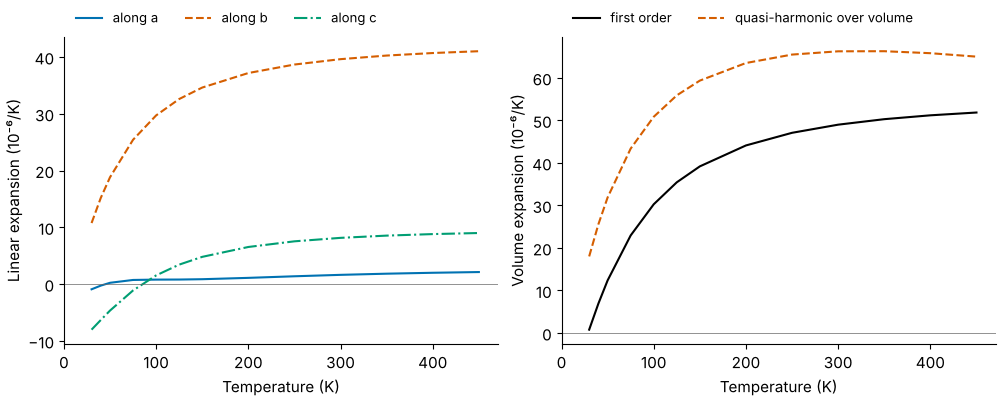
The coefficients of thermal expansion of F1, along the conventional cell's axes to first order (left) and of its volume (right). The first-order curves end before the strain from warming passes 1.7% in the mean or 3% in one direction. The quasi-harmonic curve ends where its least free energy leaves the volumes in the fit, or at 1,000 K.

#### The quasi-harmonic approximation over volume

At each of these volumes the cell's shape and the atoms were relaxed in the static potential, and the phonons were calculated again. Energies are in meV per atom, the static one being measured from the static minimum.

| Change (%) | Volume (Å³/atom) | Static energy | Static pressure (GPa) | Lowest mode (THz) | Mean (THz) | Phonons' free energy at 0 K | 300 K | 600 K | 900 K | In the fit |
| --- | --- | --- | --- | --- | --- | --- | --- | --- | --- | --- |
| −3.5 | 13.107 | 1.58 | 1.135 | 0.10 | 9.344 | 57.97 | 15.08 | −93.28 | −239.02 | yes |
| −2.0 | 13.311 | 0.48 | 0.594 | 0.11 | 9.280 | 57.57 | 14.08 | −95.15 | −241.78 | yes |
| −1.0 | 13.447 | 0.12 | 0.279 | 0.10 | 9.240 | 57.32 | 13.34 | −96.54 | −243.85 | yes |
| 0.0 | 13.582 | 0.00 | 0.000 | 0.12 | 9.206 | 57.11 | 12.80 | −97.55 | −245.34 | yes |
| 1.0 | 13.718 | 0.11 | −0.253 | 0.10 | 9.173 | 56.90 | 12.25 | −98.60 | −246.89 | yes |
| 2.0 | 13.854 | 0.42 | −0.486 | 0.12 | 9.145 | 56.73 | 11.83 | −99.39 | −248.06 | yes |
| 3.5 | 14.058 | 1.25 | −0.796 | 0.09 | 9.099 | 56.45 | 10.94 | −101.07 | −250.55 | yes |
| 5.0 | 14.262 | 1.44 | −0.473 | 0.11 | 9.124 | 56.60 | 11.22 | −100.61 | −249.89 | no |
| 7.0 | 14.533 | 2.52 | −0.801 | 0.11 | 9.069 | 56.26 | 10.32 | −102.30 | −252.41 | no |
| 9.5 | 14.873 | 4.58 | −1.120 | 0.06 | 9.007 | 55.88 | 9.08 | −104.66 | −255.91 | no |

Modes that are imaginary or under 0.1 THz are left out of the sums, and take their entropy with them. So the fit uses the longest run of volumes round the static one in which a real lowest mode keeps a third of its frequency, the share that is left out changes by under 0.05%, the cell relaxed, and the results lie on smooth curves.

The static energy is fitted by a third-order Birch–Murnaghan curve, which gives the calculated pressures within 0.01 GPa, and the phonons' free energy by a parabola, which misses it at 300 K by at most 0.103 meV per atom. Their sum F is least at the equilibrium volume. There B = V·∂²F/∂V², α = (∂s/∂V)/B with s the entropy, and Cp = Cv + T·V·B·α².

| T (K) | Volume (Å³/atom) | B (GPa) | α volume (10⁻⁶/K) | The same to first order | Cp (J/(K mol of atoms)) |
| --- | --- | --- | --- | --- | --- |
| 0 | 13.7065 | 26.7 | 0.0 | 0.0 | 0.000 |
| 50 | 13.7162 | 26.6 | 31.9 | 12.4 | 6.001 |
| 75 | 13.7293 | 26.5 | 43.4 | 22.9 | 8.819 |
| 100 | 13.7455 | 26.3 | 50.8 | 30.3 | 11.170 |
| 125 | 13.7640 | 26.2 | 55.9 | 35.4 | 13.126 |
| 150 | 13.7837 | 26.1 | 59.3 | 39.2 | 14.767 |
| 200 | 13.8263 | 25.9 | 63.5 | 44.1 | 17.323 |
| 250 | 13.8712 | 25.6 | 65.5 | 47.1 | 19.157 |
| 300 | 13.9168 | 25.5 | 66.2 | 49.0 | 20.485 |
| 350 | 13.9632 | 25.3 | 66.3 | 50.3 | 21.465 |
| 400 | 14.0093 | 25.2 | 65.8 | 51.2 | 22.202 |
| 450 | 14.0552 | 25.1 | 65.0 | 51.8 | 22.767 |

By 500 K the least free energy has left the volumes in the fit, and no value is given.

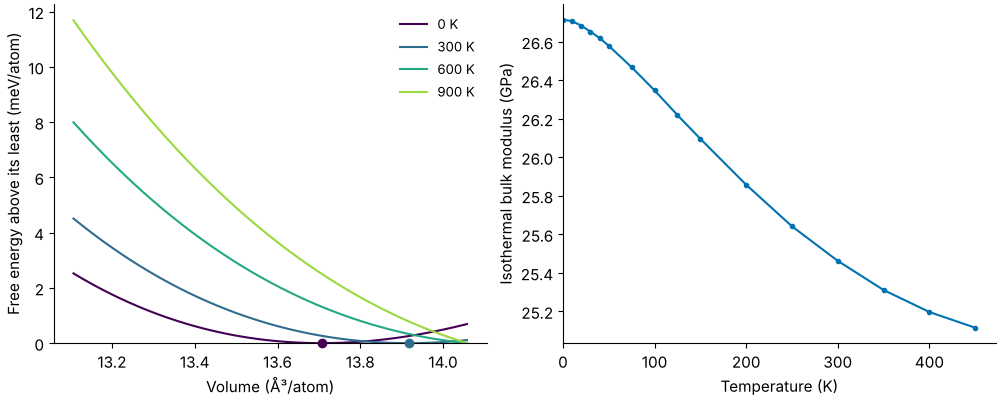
The fitted quasi-harmonic free energy of F1 against volume, each curve measured from its own lowest value, with a dot on each minimum that lies inside the range (left). The bulk modulus is the curvature at the minimum (right).

#### Error bars

The first-order calculation was repeated with a supercell of 1200 atoms, a mesh of 6×4×4 and strains of ±1.0%. Its lowest mode is 0.16 THz. At 300 K the two runs give the following.

| Run | α along a (10⁻⁶/K) | along b | along c | α volume | γ = αBV/Cv | Static B (GPa) | Cp (J/(K mol of atoms)) | Entropy (J/(K mol of atoms)) |
| --- | --- | --- | --- | --- | --- | --- | --- | --- |
| Main | 1.64 | 39.62 | 8.15 | 48.98 | 0.52 | 26.37 | 20.60 | 27.18 |
| Repeated | 15.12 | 38.21 | 17.26 | 64.85 | 0.70 | 26.52 | 20.69 | 27.20 |

The fit over volume was repeated without an outer volume.

| Fit | B (GPa) | α volume (10⁻⁶/K) |
| --- | --- | --- |
| All volumes | 25.46 | 66.23 |
| Without the smallest | 25.21 | 67.83 |

The potential was tested against r²SCAN+rVV10 (with parallel spins, and U = 2.50 eV on Mn, from the calculation of U on polymorph F3) in a cell of 50 atoms of F1, at rest and with every atom moved at random by about 0.06 Å along each axis, one way and then the opposite way. The part of the forces that changes sign is harmonic, and the part that keeps its sign is anharmonic.

| Part | DFT's rms force (eV/Å) | The potential's over DFT's, by least squares | Rms miss |
| --- | --- | --- | --- |
| Harmonic | 1.5491 | 1.00 | 3% |
| Anharmonic | 0.4326 | 0.99 | 3% |

DFT's energies can be held against its forces F, which give the energy's slope −Σ F·u along the displacements u.

| Point | Free energy (eV) | Slope (eV) |
| --- | --- | --- |
| At rest | −608.6069 | −0.0091 |
| Moved one way | −605.0342 | 7.1212 |
| Moved the opposite way | −604.7062 | −8.1111 |

The two moved cells' energies differ by −0.3280 eV. By Simpson's rule, which weighs the slopes by 4/3, 1/3 and 1/3, they should differ by −0.3421 eV. The mismatch is 0.4% of their mean change from rest, 3.737 eV.

Scaling each set of constants to match DFT gives a further row. The expansion goes as the cubic constants over the square of the harmonic ones, γ as their plain ratio, B as the harmonic ones, and the entropy as −1.5R times their logarithm.

| Value | Source | Arithmetic | Change |
| --- | --- | --- | --- |
| Volume expansion, first order (10⁻⁶/K) | supercell, mesh and strain | 64.85 − 48.98 | 15.87 |
| Volume expansion, first order (10⁻⁶/K) | the two theories | 66.23 − 48.98 | 17.25 |
| Volume expansion, first order (10⁻⁶/K) | the overall force ratio to DFT | 48.98 × (1.00²/0.99 − 1) | 0.49 |
| Volume expansion, quasi-harmonic over volume (10⁻⁶/K) | the two theories | 48.98 − 66.23 | −17.25 |
| Volume expansion, quasi-harmonic over volume (10⁻⁶/K) | the fit's range | 67.83 − 66.23 | 1.60 |
| Volume expansion, quasi-harmonic over volume (10⁻⁶/K) | the overall force ratio to DFT | 66.23 × (1.00²/0.99 − 1) | 0.67 |
| Grüneisen parameter, αBV/Cv | supercell, mesh and strain | 0.70 − 0.52 | 0.18 |
| Grüneisen parameter, αBV/Cv | the two theories | 17.25 × 0.0107, which is BV/Cv in 10⁶ K | 0.18 |
| Grüneisen parameter, αBV/Cv | the overall force ratio to DFT | 0.52 × (1.00/0.99 − 1) | 0.01 |
| Cp (J/(K mol of atoms)) | supercell, mesh and strain | 20.69 − 20.60 | 0.09 |
| Cp (J/(K mol of atoms)) | the expansion's bar | 2 × 23.44/117.49 × 0.44, which is Cp − Cv; 117.49 is the sum of the principal expansions without their signs | 0.18 |
| Vibrational entropy (J/(K mol of atoms)) | supercell, mesh and strain | 27.20 − 27.18 | 0.02 |
| Vibrational entropy (J/(K mol of atoms)) | the overall force ratio to DFT | 1.5R × ln 1.00 | 0.00 |
| Static bulk modulus (GPa) | supercell, mesh and strain | 26.52 − 26.37 | 0.15 |
| Static bulk modulus (GPa) | the overall force ratio to DFT | 26.37 × (1/1.00 − 1) | 0.00 |
| Bulk modulus, quasi-harmonic over volume (GPa) | the fit's range | 25.21 − 25.46 | −0.25 |
| Bulk modulus, quasi-harmonic over volume (GPa) | the overall force ratio to DFT | 25.46 × (1/1.00 − 1) | 0.00 |

A value's bar is the root of the sum of the squares of its changes, and at least one in the last place that is printed.

### The polymorph's values

| At 300 K | Value | Error bar | The bar covers |
| --- | --- | --- | --- |
| Volume expansion, first order (10⁻⁶/K) | 49.0 | ±23.4 | supercell, mesh and strain; the two theories; the overall force ratio to DFT |
| Volume expansion, quasi-harmonic over volume (10⁻⁶/K) | 66.2 | ±17.3 | the two theories; the fit's range; the overall force ratio to DFT |
| Grüneisen parameter, αBV/Cv | 0.52 | ±0.25 | supercell, mesh and strain; the two theories; the overall force ratio to DFT |
| Cp (J/(K mol of atoms)) | 20.60 | ±0.20 | supercell, mesh and strain; the expansion's bar |
| Vibrational entropy (J/(K mol of atoms)) | 27.18 | ±0.02 | supercell, mesh and strain; the overall force ratio to DFT |
| Static bulk modulus (GPa) | 26.4 | ±0.1 | supercell, mesh and strain; the overall force ratio to DFT |
| Bulk modulus, quasi-harmonic over volume (GPa) | 25.5 | ±0.2 | the fit's range; the overall force ratio to DFT |
| Cp (J/(g K)) | 0.475 | ±0.005 | supercell, mesh and strain; the expansion's bar |
| Debye temperature of the hot limit, from the mean square frequency (K) | 736 | not calculated | nothing |

The linear expansion of F1 at 300 K, to first order and in 10⁻⁶/K, is:

| Run | Along a | Along b | Along c | Least principal value | Middle | Greatest |
| --- | --- | --- | --- | --- | --- | --- |
| Main | 1.6 | 39.6 | 8.2 | −34.3 | 9.4 | 73.9 |
| Repeated with other settings | 15.1 | 38.2 | 17.3 | −21.6 | 11.7 | 74.8 |

As a test, six supercells were drawn from the harmonic phonons' own distribution of displacements, with zero-point motion. This is the rms force that the harmonic constants miss in them, as a share of the whole, at the first of 100, 300 and 600 K where it passes 40%. The test's supercell is smaller than the phonons', and has harmonic constants of its own. A large share need not shift an element's mean frequency much.

| T (K) | All atoms of F1 | C | F | Na | Si | Mn | Se | Pt | Pb |
| --- | --- | --- | --- | --- | --- | --- | --- | --- | --- |
| 300 | 41% | 29% | 46% | 76% | 27% | 29% | 33% | 23% | 42% |

No bar covers anharmonicity beyond the quasi-harmonic level or the functional's error. The test against DFT enters only as overall ratios of the forces in a fixed cell, and strains nothing, so the potential's error can be far over these bars, most of all in the bulk modulus. Even at 100 K the two routes give 30.3 and 50.8 × 10⁻⁶/K for F1, so their difference may be partly numerical. The potential has no spins, so magnetic order, its heat capacity and its coupling to the lattice are left out. In F1 41% of the rms force at 300 K isn't harmonic, so its values at that temperature and above are rough. No separate long-range electric term is added to the phonons, so the splitting of longitudinal from transverse optical modes is missing at Γ and rough near it. Values above room temperature assume that the phase survives.

## Inelastic neutron scattering of polymorph F1

The phonons here are calculated in the learned interatomic potential that was used for the structure search.

A neutron that creates a phonon loses that phonon's energy, so the scattering at each momentum transfer Q maps the spectrum. For one mode of angular frequency ω and eigenvector e, the strength is |Σ b·exp(−Q·U·Q/2)·(Q·e)/√m|²·(n + 1)·ħ/(2ω). Σ runs over the primitive cell's N atoms, b is the natural element's coherent scattering length in pymatgen's table, U the atom's mean square displacement, m its mass and n the mode's occupation. The dynamical matrix is taken at Q with the atoms' positions in its phases, so e already holds the phase factor through which the atoms interfere. S(Q, E) is the sum of the strengths in an energy bin, averaged over the directions of Q, and divided by N and by the bin's width. Modes under 0.1 THz are left out.

Polymorph F1's values are those of ordering F1-1 (P1, 50 atoms) alone. It stands for 100% of the weight at 300 K, which is its own and that of any other orderings that weren't calculated and are assigned to it. It is periodic, so disorder among the sites isn't included.

### Polymorph F1

The phonons are the learned potential's, from a supercell of 3250 atoms. In each of 40 shells of Q, 0.25 1/Å thick, 100 vectors were drawn at random. The table gives S(Q, E) in thousandths of fm² per meV and atom, averaged over ranges of Q in 1/Å. Empty rows are skipped. Below the optical modes the scattering comes from few of the vectors, and is the least sure. Warming fills the low modes, but its thermal factor also weakens every one-phonon line, so the warm spectrum can lie under the cold one at high energies.

| Energy (meV) | 20 K, Q 0 to 2 | 20 K, Q 2 to 4 | 20 K, Q 4 to 6 | 20 K, Q 6 to 8 | 20 K, Q 8 to 10 | 300 K, Q 2 to 10 |
| --- | --- | --- | --- | --- | --- | --- |
| 0.0 to 2.6 | 4.0 | 46.8 | 109.0 | 177.7 | 266.3 | 498.2 |
| 2.6 to 5.2 | 6.0 | 75.4 | 182.0 | 314.5 | 427.3 | 564.1 |
| 5.2 to 7.8 | 7.5 | 75.6 | 183.8 | 309.5 | 418.0 | 363.6 |
| 7.8 to 10.5 | 6.9 | 66.3 | 156.6 | 267.6 | 360.2 | 236.8 |
| 10.5 to 13.1 | 5.4 | 56.1 | 133.3 | 222.0 | 306.7 | 159.3 |
| 13.1 to 15.7 | 3.6 | 37.6 | 88.8 | 150.1 | 212.0 | 95.5 |
| 15.7 to 18.3 | 1.6 | 17.6 | 41.1 | 74.5 | 100.2 | 41.5 |
| 18.3 to 20.9 | 0.9 | 8.0 | 19.4 | 32.8 | 45.7 | 17.7 |
| 20.9 to 23.5 | 1.7 | 13.9 | 32.8 | 56.1 | 79.3 | 27.6 |
| 23.5 to 26.1 | 1.7 | 12.2 | 28.5 | 49.7 | 70.8 | 21.7 |
| 26.1 to 28.8 | 3.0 | 17.1 | 43.0 | 73.3 | 101.8 | 31.1 |
| 28.8 to 31.4 | 2.7 | 18.3 | 46.5 | 80.8 | 106.1 | 30.7 |
| 31.4 to 34.0 | 2.3 | 16.2 | 40.3 | 67.8 | 94.4 | 25.9 |
| 34.0 to 36.6 | 2.6 | 13.1 | 34.6 | 58.3 | 81.7 | 21.5 |
| 36.6 to 39.2 | 1.8 | 8.2 | 21.2 | 37.4 | 51.8 | 14.4 |
| 39.2 to 41.8 | 1.2 | 4.6 | 11.7 | 21.7 | 29.2 | 8.2 |
| 41.8 to 44.4 | 1.1 | 4.0 | 11.2 | 21.0 | 28.7 | 7.9 |
| 44.4 to 47.1 | 0.8 | 2.8 | 8.0 | 12.8 | 19.2 | 5.3 |
| 47.1 to 49.7 | 1.0 | 4.2 | 12.5 | 21.2 | 27.7 | 6.8 |
| 49.7 to 52.3 | 1.0 | 3.9 | 11.1 | 20.0 | 25.2 | 5.7 |
| 52.3 to 54.9 | 0.3 | 1.4 | 3.6 | 5.2 | 7.3 | 0.9 |
| 54.9 to 57.5 | 0.3 | 1.2 | 3.4 | 5.3 | 7.0 | 1.1 |
| 57.5 to 60.1 | 0.3 | 2.4 | 6.2 | 10.2 | 14.9 | 3.7 |
| 60.1 to 62.7 | 0.6 | 4.9 | 13.1 | 22.2 | 32.2 | 7.7 |
| 62.7 to 65.4 | 0.2 | 2.0 | 4.9 | 8.0 | 12.5 | 3.0 |
| 65.4 to 68.0 | 0.1 | 1.2 | 2.8 | 4.6 | 7.3 | 1.8 |
| 68.0 to 70.6 | 0.4 | 2.0 | 5.3 | 9.1 | 13.2 | 3.1 |
| 70.6 to 73.2 | 0.6 | 3.9 | 10.6 | 17.0 | 27.1 | 6.1 |
| 73.2 to 75.8 | 0.8 | 5.9 | 15.5 | 25.9 | 39.0 | 9.3 |
| 75.8 to 78.4 | 0.8 | 2.9 | 9.3 | 14.8 | 21.5 | 4.5 |
| 78.4 to 81.0 | 0.4 | 2.1 | 9.3 | 13.7 | 17.7 | 3.3 |
| 81.0 to 83.7 | 0.3 | 0.7 | 2.2 | 4.3 | 5.4 | 1.3 |
| 83.7 to 86.3 | 0.2 | 0.8 | 2.1 | 3.5 | 5.1 | 1.2 |
| 86.3 to 88.9 | 0.0 | 0.3 | 0.6 | 1.2 | 1.5 | 0.4 |
| 88.9 to 91.5 | 0.2 | 0.9 | 1.8 | 4.1 | 5.1 | 1.4 |
| 91.5 to 94.1 | 0.1 | 0.3 | 0.6 | 1.1 | 1.7 | 0.4 |
| 94.1 to 96.7 | 0.1 | 0.6 | 1.0 | 2.2 | 3.0 | 0.8 |
| 96.7 to 99.3 | 0.0 | 0.1 | 0.1 | 0.4 | 0.4 | 0.1 |
| 99.3 to 102.0 | 0.1 | 0.7 | 1.2 | 2.9 | 3.2 | 0.9 |
| 112.4 to 115.0 | 0.2 | 0.5 | 2.0 | 2.7 | 3.6 | 0.6 |
| 154.2 to 156.9 | 0.1 | 1.4 | 2.1 | 4.3 | 6.4 | 1.0 |
| 156.9 to 159.5 | 0.1 | 1.3 | 1.8 | 4.0 | 6.1 | 0.9 |
| 159.5 to 162.1 | 0.0 | 0.1 | 0.2 | 0.4 | 0.6 | 0.1 |
| 162.1 to 164.7 | 0.1 | 1.3 | 2.0 | 4.1 | 6.6 | 1.2 |

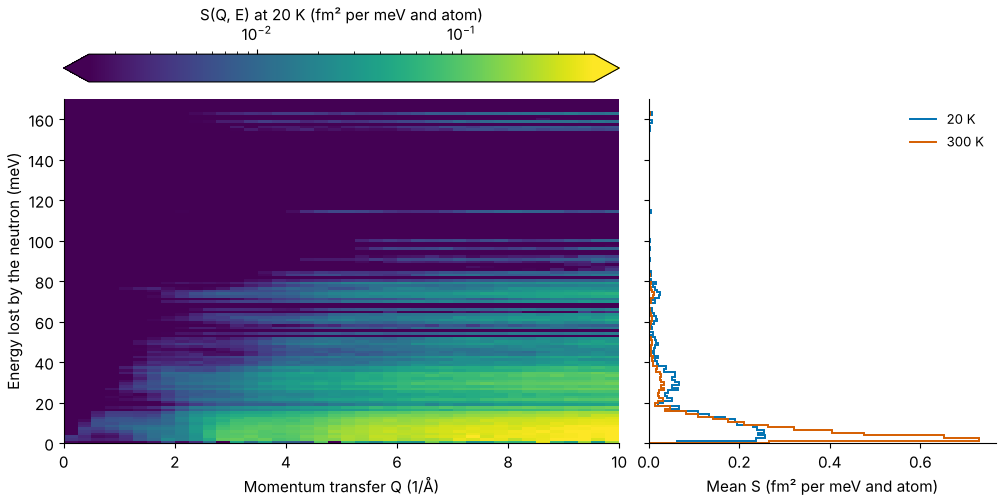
The coherent one-phonon scattering by a powder of F1 at 20 K (left, on a logarithmic scale), and its mean over Q from 2 to 10 1/Å at two temperatures (right). The speckle comes from sampling 100 vectors in each shell of Q.

These are the peaks of the mean spectrum at 20 K. A peak is a bin, 1.31 meV wide, that stands over three combined standard errors above the dip between it and any higher one. The search starts after the first bin that lies wholly above 0.1 THz, and at most the ten highest are listed. The spectrum is highest at 3.3 meV, with S = 0.2575 ±0.0053, but that bin doesn't pass this test, so the table omits it.

| Energy (meV) | THz | S (fm² per meV and atom) | Standard error of S over ten batches of directions |
| --- | --- | --- | --- |
| 5.9 | 1.42 | 0.2544 | ±0.0026 |
| 17.6 | 4.27 | 0.0679 | ±0.0011 |
| 21.6 | 5.22 | 0.0514 | ±0.0006 |
| 26.8 | 6.48 | 0.0651 | ±0.0010 |
| 29.4 | 7.11 | 0.0673 | ±0.0010 |
| 34.6 | 8.38 | 0.0590 | ±0.0008 |
| 37.3 | 9.01 | 0.0387 | ±0.0006 |
| 42.5 | 10.27 | 0.0214 | ±0.0003 |
| 49.0 | 11.85 | 0.0196 | ±0.0004 |
| 73.9 | 17.86 | 0.0255 | ±0.0003 |

### Limits

As a test, six supercells were drawn from the harmonic phonons' own distribution of displacements, with zero-point motion. This is the rms force that the harmonic constants miss in them, as a share of the whole, at the first of 100, 300 and 600 K where it passes 40%. The test's supercell is smaller than the phonons', and has harmonic constants of its own. A large share need not shift an element's mean frequency much.

| T (K) | All atoms of F1 | C | F | Na | Si | Mn | Se | Pt | Pb |
| --- | --- | --- | --- | --- | --- | --- | --- | --- | --- |
| 300 | 41% | 29% | 46% | 76% | 27% | 29% | 33% | 23% | 42% |

The bars cover the sampling alone. Incoherent scattering, absorption, scattering by several phonons and the modes' widths are left out, as is which Q and E an instrument can reach. In F1 41% of the rms force at 300 K isn't harmonic, so its values at that temperature and above are rough. No separate long-range electric term is added to the phonons, so the splitting of longitudinal from transverse optical modes is missing at Γ and rough near it. The potential has no spins, and magnetic scattering is left out.

## Powder patterns and thermal motion of polymorph F1

DFT here is VASP in r²SCAN+rVV10.

The phonons here are calculated in the learned interatomic potential that was used for the structure search.

A powder pattern is how a laboratory would recognise the phase. The lines' places follow from the cell by Bragg's law, λ = 2d sin θ, and their strengths from the structure factor F = Σ f·exp(−2π² g·U·g)·exp(2πi g·r), summed over the atoms. Here g is the reciprocal vector of length 1/d, r an atom's place, U its tensor of mean square displacements, and f its scattering strength. For X-rays f starts at the atomic number and falls with sin θ/λ, and for neutrons it's a fixed length, which doesn't grow with the atomic number. Both come from standard tables for neutral, natural atoms. The wavelength is set to λ = 1.5406 Å (copper Kα₁) throughout.

Polymorph F1's values are those of ordering F1-1 (P1, 50 atoms) alone. It stands for 100% of the weight at 300 K, which is its own and that of any other orderings that weren't calculated and are assigned to it. It is periodic, so disorder among the sites isn't included.

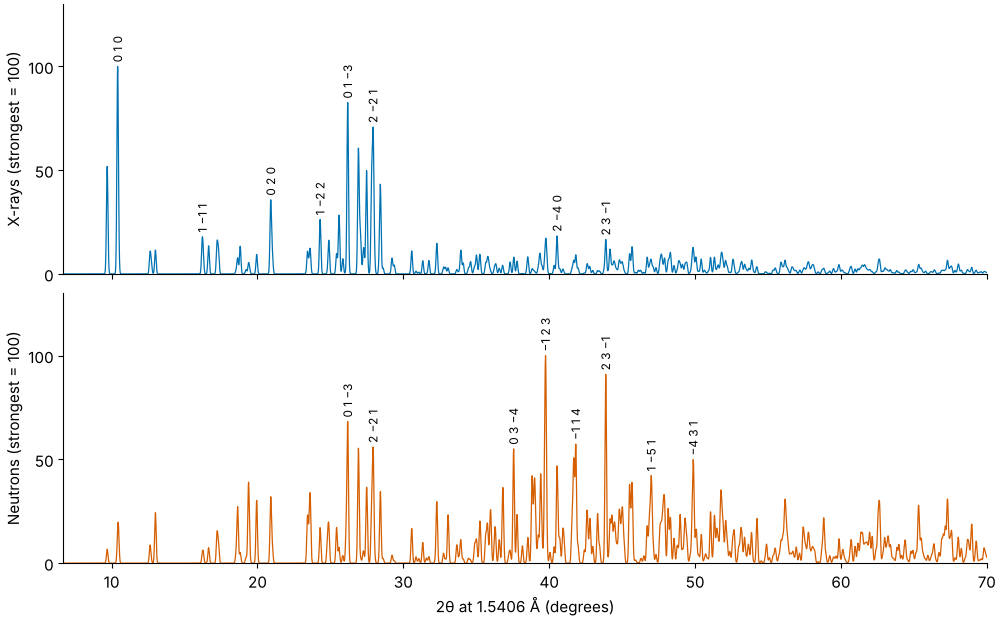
The calculated powder pattern of F1, for X-rays (top) and neutrons (bottom). Lines are given a full width of 0.12°, and some strong peaks are labelled, in the conventional cell of F1, by the reflection that adds the most at their top.

### Polymorph F1

DFT's static cell, in P1, has a = 7.785, b = 9.739 and c = 10.555 Å, with α = 110.5°, β = 104.4° and γ = 105.7°. The thermal strain comes from the learned potential's phonons in twelve strained cells. To first order it is the elastic compliance times Σ E·γ/V, where E is a mode's energy with its zero-point part, γ its Grüneisen tensor and V the volume. At 300 K that gives 0.14%, 1.37% and 0.34% along a, b and c. The cell then has a = 7.796, b = 9.873 and c = 10.592 Å, with α = 111.8°, β = 104.2° and γ = 104.3°, which is 1.8% larger in volume. The fractional coordinates are left as DFT's.

#### Thermal motion

An atom of mass m has U = Σ E·e·e*/(m·ω²), averaged over the mesh's wave vectors and summed over the branches, where E is a mode's energy with its zero-point part and e the atom's part of its eigenvector. These come from the learned potential's harmonic phonons, on a mesh of 8×6×6. A finite mesh misses a little of the longest waves' motion. At 300 K the distinct sites have the following, in Å², with B = 8π²U for the mean.

| Element and Wyckoff letter | x | y | z | Least U | Middle | Greatest | Mean U | B |
| --- | --- | --- | --- | --- | --- | --- | --- | --- |
| C a | 0.1268 | 0.7349 | 0.4330 | 0.0186 | 0.0325 | 0.0373 | 0.0295 | 2.33 |
| F a | 0.3005 | 0.0317 | 0.3109 | 0.0158 | 0.0331 | 0.0619 | 0.0369 | 2.92 |
| F a | 0.8626 | 0.4971 | 0.5830 | 0.0129 | 0.0253 | 0.0319 | 0.0234 | 1.84 |
| F a | 0.4503 | 0.4799 | 0.2074 | 0.0140 | 0.0271 | 0.0358 | 0.0256 | 2.03 |
| F a | 0.5444 | 0.8337 | 0.9022 | 0.0155 | 0.0280 | 0.0334 | 0.0256 | 2.02 |
| F a | 0.8403 | 0.1128 | 0.1789 | 0.0147 | 0.0177 | 0.0305 | 0.0209 | 1.65 |
| F a | 0.7488 | 0.1670 | 0.4253 | 0.0133 | 0.0295 | 0.0320 | 0.0249 | 1.97 |
| F a | 0.6497 | 0.9841 | 0.5283 | 0.0157 | 0.0209 | 0.0518 | 0.0295 | 2.33 |
| F a | 0.1205 | 0.7149 | 0.5491 | 0.0242 | 0.0311 | 0.0647 | 0.0400 | 3.16 |
| F a | 0.6188 | 0.5875 | 0.0303 | 0.0131 | 0.0380 | 0.0483 | 0.0331 | 2.62 |
| F a | 0.8018 | 0.6971 | 0.7580 | 0.0134 | 0.0304 | 0.0575 | 0.0337 | 2.66 |
| F a | 0.3103 | 0.9585 | 0.8026 | 0.0159 | 0.0287 | 0.0455 | 0.0301 | 2.37 |
| F a | 0.4342 | 0.0561 | 0.1089 | 0.0160 | 0.0264 | 0.0608 | 0.0344 | 2.72 |
| F a | 0.6774 | 0.6311 | 0.5021 | 0.0133 | 0.0364 | 0.0593 | 0.0364 | 2.87 |
| F a | 0.8288 | 0.9141 | 0.3613 | 0.0150 | 0.0218 | 0.0340 | 0.0236 | 1.86 |
| F a | 0.2463 | 0.6754 | 0.3843 | 0.0275 | 0.0464 | 0.0591 | 0.0443 | 3.50 |
| F a | 0.4510 | 0.8128 | 0.1803 | 0.0127 | 0.0313 | 0.0677 | 0.0373 | 2.94 |
| F a | 0.9749 | 0.3742 | 0.1350 | 0.0139 | 0.0300 | 0.0339 | 0.0259 | 2.05 |
| F a | 0.5976 | 0.3185 | 0.0334 | 0.0126 | 0.0193 | 0.0321 | 0.0213 | 1.68 |
| F a | 0.9315 | 0.2630 | 0.6941 | 0.0164 | 0.0235 | 0.0349 | 0.0249 | 1.97 |
| F a | 0.5123 | 0.8689 | 0.6861 | 0.0148 | 0.0223 | 0.0353 | 0.0241 | 1.91 |
| F a | 0.0780 | 0.4058 | 0.4229 | 0.0145 | 0.0182 | 0.0226 | 0.0184 | 1.46 |
| F a | 0.6489 | 0.4214 | 0.6982 | 0.0138 | 0.0368 | 0.0465 | 0.0324 | 2.55 |
| F a | 0.2123 | 0.4957 | 0.9672 | 0.0133 | 0.0269 | 0.0404 | 0.0269 | 2.12 |
| F a | 0.0432 | 0.9502 | 0.0499 | 0.0160 | 0.0205 | 0.0583 | 0.0316 | 2.50 |
| F a | 0.0536 | 0.7136 | 0.1236 | 0.0157 | 0.0318 | 0.0703 | 0.0393 | 3.10 |
| F a | 0.1949 | 0.2200 | 0.9719 | 0.0133 | 0.0213 | 0.0352 | 0.0233 | 1.84 |
| F a | 0.9507 | 0.6580 | 0.3296 | 0.0310 | 0.0416 | 0.0579 | 0.0435 | 3.43 |
| F a | 0.8239 | 0.0408 | 0.8810 | 0.0153 | 0.0404 | 0.0435 | 0.0331 | 2.61 |
| F a | 0.5228 | 0.3565 | 0.4481 | 0.0133 | 0.0291 | 0.0506 | 0.0310 | 2.45 |
| F a | 0.1058 | 0.1935 | 0.5213 | 0.0195 | 0.0248 | 0.0306 | 0.0250 | 1.97 |
| F a | 0.5940 | 0.1555 | 0.7746 | 0.0172 | 0.0187 | 0.0397 | 0.0252 | 1.99 |
| F a | 0.1757 | 0.7332 | 0.9101 | 0.0187 | 0.0328 | 0.0366 | 0.0293 | 2.32 |
| F a | 0.3528 | 0.3327 | 0.7935 | 0.0139 | 0.0227 | 0.0357 | 0.0241 | 1.90 |
| F a | 0.9920 | 0.0028 | 0.6323 | 0.0124 | 0.0341 | 0.0632 | 0.0366 | 2.89 |
| F a | 0.4602 | 0.5549 | 0.6153 | 0.0125 | 0.0318 | 0.0465 | 0.0302 | 2.39 |
| F a | 0.1894 | 0.8877 | 0.4663 | 0.0206 | 0.0520 | 0.0756 | 0.0494 | 3.90 |
| Na a | 0.0250 | 0.9336 | 0.8163 | 0.0183 | 0.0243 | 0.0318 | 0.0248 | 1.96 |
| Na a | 0.7312 | 0.8551 | 0.1176 | 0.0160 | 0.0213 | 0.1200 | 0.0524 | 4.14 |
| Na a | 0.5605 | 0.7370 | 0.3616 | 0.0149 | 0.0225 | 0.0427 | 0.0267 | 2.11 |
| Na a | 0.4827 | 0.1523 | 0.5494 | 0.0181 | 0.0315 | 0.1541 | 0.0679 | 5.36 |
| Si a | 0.6651 | 0.5332 | 0.6046 | 0.0109 | 0.0130 | 0.0146 | 0.0128 | 1.01 |
| Mn a | 0.8801 | 0.0842 | 0.5280 | 0.0109 | 0.0133 | 0.0301 | 0.0181 | 1.43 |
| Se a | 0.5702 | 0.0053 | 0.8613 | 0.0129 | 0.0140 | 0.0171 | 0.0147 | 1.16 |
| Pt a | 0.4022 | 0.4047 | 0.9994 | 0.0111 | 0.0123 | 0.0147 | 0.0127 | 1.00 |
| Pt a | 0.2468 | 0.8801 | 0.1133 | 0.0104 | 0.0123 | 0.0258 | 0.0162 | 1.28 |
| Pb a | 0.8664 | 0.4270 | 0.9392 | 0.0146 | 0.0171 | 0.0235 | 0.0184 | 1.45 |
| Pb a | 0.1906 | 0.4856 | 0.6849 | 0.0134 | 0.0160 | 0.0199 | 0.0164 | 1.30 |
| Pb a | 0.7436 | 0.3130 | 0.2877 | 0.0115 | 0.0162 | 0.0192 | 0.0156 | 1.23 |
| Pb a | 0.1593 | 0.2518 | 0.2265 | 0.0144 | 0.0162 | 0.0210 | 0.0172 | 1.36 |

| T (K) | Mean U of C | Mean U of F | Mean U of Na | Mean U of Si | Mean U of Mn | Mean U of Se | Mean U of Pt | Mean U of Pb |
| --- | --- | --- | --- | --- | --- | --- | --- | --- |
| 0 | 0.0041 | 0.0052 | 0.0061 | 0.0022 | 0.0020 | 0.0018 | 0.0012 | 0.0015 |
| 100 | 0.0109 | 0.0116 | 0.0157 | 0.0050 | 0.0065 | 0.0053 | 0.0050 | 0.0058 |
| 200 | 0.0201 | 0.0208 | 0.0291 | 0.0088 | 0.0122 | 0.0099 | 0.0097 | 0.0113 |
| 300 | 0.0295 | 0.0304 | 0.0430 | 0.0128 | 0.0181 | 0.0147 | 0.0144 | 0.0169 |
| 400 | 0.0389 | 0.0402 | 0.0569 | 0.0169 | 0.0240 | 0.0195 | 0.0192 | 0.0225 |
| 600 | 0.0579 | 0.0599 | 0.0850 | 0.0250 | 0.0358 | 0.0292 | 0.0287 | 0.0337 |
| 900 | 0.0864 | 0.0895 | 0.1273 | 0.0374 | 0.0536 | 0.0437 | 0.0431 | 0.0506 |

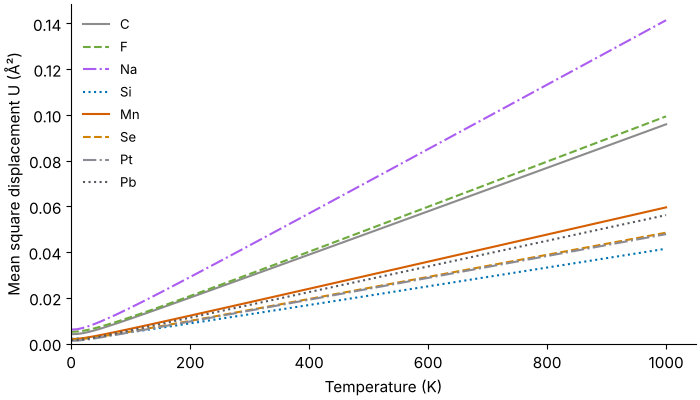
The harmonic mean square displacement along one direction in F1, averaged over directions and over each element's atoms. What remains at 0 K is zero-point motion.

#### The strongest X-ray line, worked through

For 0 1 0, d = 8.4917 Å, so 2θ = 10.41° and sin θ/λ = 0.0589 per Å. Each element's sum is over its atoms in the calculated cell of 50, and holds their phases and thermal factors.

| Element | f (electrons) | Sum, real part | Imaginary part |
| --- | --- | --- | --- |
| C | 5.66 | −0.094 | −0.988 |
| F | 8.75 | 0.964 | −0.984 |
| Na | 10.44 | 2.007 | −1.368 |
| Si | 13.24 | −0.975 | −0.206 |
| Mn | 24.03 | 0.860 | 0.503 |
| Se | 33.02 | 0.995 | 0.033 |
| Pt | 76.53 | −0.096 | −0.120 |
| Pb | 80.32 | −2.277 | 2.444 |

Adding f times each sum gives |F| = 207.8 electrons. The line's strength is |F|² times the number of equivalent reflections, 2, times the Lorentz and polarisation factor (1 + cos²2θ)/(sin²θ·cos θ) = 240.1. Neutrons have the same form without the factor 1 + cos²2θ.

#### Lines

From 2θ = 3.1° to 70°, 512 distinct reflections reach 1% of the strongest for X-rays or for neutrons. These are the 150 strongest. Reflections that overlap are listed apart.

| h k l | d (Å) | 2θ (°) | Equivalents | X-ray F (electrons) | X-ray strength (strongest = 100) | Neutron F (fm) | Neutron strength (strongest = 100) |
| --- | --- | --- | --- | --- | --- | --- | --- |
| 0 0 1 | 9.1154 | 9.70 | 2 | 144.0 | 55.4 | 8.5 | 9.4 |
| 0 1 0 | 8.4917 | 10.41 | 2 | 207.8 | 100.0 | 9.8 | 11.0 |
| 0 1 −1 | 8.4488 | 10.46 | 2 | 71.3 | 11.6 | 13.4 | 20.2 |
| 1 −1 0 | 6.8042 | 13.00 | 2 | 91.3 | 12.3 | 21.6 | 34.0 |
| 1 −1 1 | 5.4637 | 16.21 | 2 | 126.8 | 15.1 | 9.1 | 3.9 |
| 1 1 −1 | 5.3211 | 16.65 | 2 | 127.6 | 14.5 | 15.3 | 10.4 |
| 0 1 1 | 5.1437 | 17.23 | 2 | 134.4 | 15.0 | 21.5 | 19.4 |
| 0 1 −2 | 5.1151 | 17.32 | 2 | 117.1 | 11.3 | 17.0 | 12.1 |
| 1 0 1 | 4.7569 | 18.64 | 2 | 106.7 | 8.1 | 32.1 | 37.2 |
| 1 0 −2 | 4.7128 | 18.81 | 2 | 143.4 | 14.3 | 14.2 | 7.1 |
| 1 1 −2 | 4.5753 | 19.39 | 2 | 88.8 | 5.1 | 39.8 | 52.6 |
| 1 −2 0 | 4.4484 | 19.94 | 2 | 85.8 | 4.5 | 36.2 | 41.3 |
| 0 2 0 | 4.2459 | 20.91 | 2 | 257.6 | 37.0 | 38.9 | 43.6 |
| 1 −1 2 | 3.7941 | 23.43 | 2 | 160.5 | 11.3 | 36.5 | 30.7 |
| −2 1 1 | 3.7651 | 23.61 | 2 | 162.1 | 11.4 | 42.7 | 41.4 |
| 1 −2 2 | 3.6609 | 24.29 | 2 | 236.1 | 22.7 | 33.0 | 23.4 |
| 1 2 −1 | 3.5876 | 24.80 | 2 | 39.6 | 0.6 | 27.5 | 15.7 |
| 1 2 −2 | 3.5747 | 24.89 | 2 | 211.0 | 17.3 | 33.8 | 23.5 |
| 2 0 0 | 3.5008 | 25.42 | 2 | 167.4 | 10.4 | 34.9 | 24.0 |
| 1 1 1 | 3.4790 | 25.58 | 2 | 186.7 | 12.8 | 20.0 | 7.8 |
| 2 0 −2 | 3.4772 | 25.60 | 2 | 220.6 | 17.8 | 12.0 | 2.8 |
| 0 1 2 | 3.4140 | 26.08 | 2 | 57.9 | 1.2 | 32.6 | 19.9 |
| 2 −2 0 | 3.4021 | 26.17 | 2 | 226.7 | 17.9 | 29.7 | 16.4 |
| 0 1 −3 | 3.4001 | 26.19 | 2 | 451.1 | 70.9 | 64.4 | 77.3 |
| 0 2 1 | 3.3096 | 26.92 | 2 | 439.1 | 63.4 | 66.1 | 77.3 |
| 1 0 2 | 3.2959 | 27.03 | 2 | 224.1 | 16.4 | 12.2 | 2.6 |
| −2 1 2 | 3.2440 | 27.47 | 2 | 394.4 | 49.0 | 47.3 | 37.9 |
| 1 −3 1 | 3.2390 | 27.52 | 2 | 137.7 | 5.9 | 31.8 | 17.1 |
| 2 1 −1 | 3.2038 | 27.82 | 2 | 384.6 | 45.3 | 47.2 | 36.9 |
| 2 1 −2 | 3.1924 | 27.93 | 2 | 292.3 | 26.0 | 41.7 | 28.6 |
| 2 −2 1 | 3.1918 | 27.93 | 2 | 368.6 | 41.3 | 51.3 | 43.3 |
| 0 3 −2 | 3.1375 | 28.42 | 2 | 382.3 | 42.8 | 54.5 | 47.3 |
| 2 0 1 | 2.9217 | 30.57 | 2 | 217.8 | 11.9 | 41.0 | 23.3 |
| −1 1 3 | 2.7701 | 32.29 | 2 | 58.0 | 0.7 | 42.1 | 22.2 |
| 1 3 −2 | 2.7069 | 33.07 | 2 | 121.4 | 3.1 | 52.1 | 32.5 |
| −2 1 3 | 2.6391 | 33.94 | 2 | 230.3 | 10.6 | 33.5 | 12.8 |
| 2 2 −1 | 2.5610 | 35.01 | 2 | 219.0 | 9.0 | 35.8 | 13.8 |
| −2 3 1 | 2.5433 | 35.26 | 2 | 189.3 | 6.6 | 46.6 | 23.1 |
| 0 1 3 | 2.5169 | 35.64 | 2 | 174.6 | 5.5 | 41.1 | 17.6 |
| 0 1 −4 | 2.5090 | 35.76 | 2 | 179.1 | 5.7 | 48.1 | 24.0 |
| 3 0 −1 | 2.4972 | 35.93 | 2 | 106.5 | 2.0 | 34.2 | 12.0 |
| −3 1 2 | 2.4935 | 35.99 | 2 | 51.1 | 0.5 | 51.5 | 27.2 |
| −3 2 1 | 2.4723 | 36.31 | 2 | 74.0 | 0.9 | 42.7 | 18.4 |
| 1 0 −4 | 2.4549 | 36.57 | 2 | 131.9 | 3.0 | 39.8 | 15.8 |
| 1 −4 1 | 2.4410 | 36.79 | 2 | 125.9 | 2.7 | 43.1 | 18.3 |
| 2 1 1 | 2.4380 | 36.84 | 2 | 57.8 | 0.6 | 55.6 | 30.4 |
| 0 3 −4 | 2.3929 | 37.56 | 2 | 138.1 | 3.1 | 85.7 | 69.6 |
| 2 0 2 | 2.3785 | 37.79 | 2 | 204.8 | 6.6 | 59.1 | 32.8 |
| 3 0 0 | 2.3338 | 38.54 | 2 | 187.6 | 5.3 | 39.7 | 14.2 |
| 3 0 −3 | 2.3182 | 38.82 | 2 | 79.4 | 0.9 | 58.8 | 30.9 |
| 0 4 −1 | 2.3165 | 38.84 | 2 | 27.9 | 0.1 | 46.0 | 18.9 |
| 0 4 −3 | 2.3096 | 38.97 | 2 | 86.2 | 1.1 | 59.3 | 31.2 |
| 2 2 0 | 2.3079 | 38.99 | 2 | 41.4 | 0.3 | 40.4 | 14.5 |
| −3 2 2 | 2.3049 | 39.05 | 2 | 53.2 | 0.4 | 54.9 | 26.6 |
| 2 −4 1 | 2.2935 | 39.25 | 2 | 143.6 | 3.0 | 44.7 | 17.5 |
| 1 −4 0 | 2.2845 | 39.41 | 2 | 123.3 | 2.2 | 80.8 | 56.8 |
| 2 −2 3 | 2.2710 | 39.66 | 2 | 107.6 | 1.6 | 37.7 | 12.2 |
| 3 −3 0 | 2.2681 | 39.71 | 2 | 195.4 | 5.4 | 82.1 | 57.9 |
| 3 −1 1 | 2.2653 | 39.76 | 2 | 37.4 | 0.2 | 44.2 | 16.7 |
| −1 2 3 | 2.2649 | 39.77 | 2 | 282.6 | 11.3 | 88.1 | 66.4 |
| 1 −2 4 | 2.2647 | 39.77 | 2 | 91.7 | 1.2 | 42.1 | 15.2 |
| 2 −3 3 | 2.2238 | 40.53 | 2 | 209.7 | 5.9 | 69.1 | 39.4 |
| 3 1 −3 | 2.2234 | 40.54 | 2 | 134.8 | 2.5 | 41.4 | 14.2 |
| 1 −3 4 | 2.2136 | 40.73 | 2 | 138.5 | 2.6 | 42.5 | 14.8 |
| 3 −3 1 | 2.2031 | 40.93 | 2 | 135.0 | 2.4 | 48.9 | 19.4 |
| −3 3 1 | 2.1988 | 41.01 | 2 | 61.6 | 0.5 | 39.5 | 12.7 |
| 2 3 −2 | 2.1710 | 41.56 | 2 | 146.1 | 2.7 | 59.2 | 27.7 |
| 2 3 −3 | 2.1661 | 41.66 | 2 | 81.6 | 0.8 | 41.1 | 13.3 |
| 2 −1 3 | 2.1652 | 41.68 | 2 | 213.9 | 5.8 | 75.3 | 44.7 |
| 1 −1 4 | 2.1636 | 41.71 | 2 | 24.1 | 0.1 | 39.6 | 12.3 |
| −1 1 4 | 2.1582 | 41.82 | 2 | 277.5 | 9.7 | 99.7 | 77.7 |
| 0 4 0 | 2.1229 | 42.55 | 2 | 76.2 | 0.7 | 39.5 | 11.9 |
| 1 4 −2 | 2.1203 | 42.61 | 2 | 197.7 | 4.7 | 59.9 | 27.1 |
| 1 2 −5 | 2.1112 | 42.80 | 2 | 56.3 | 0.4 | 57.4 | 24.8 |
| 1 1 −5 | 2.0872 | 43.32 | 2 | 120.5 | 1.7 | 67.1 | 33.1 |
| 3 0 −4 | 2.0626 | 43.86 | 2 | 56.5 | 0.4 | 47.8 | 16.4 |
| 2 3 −1 | 2.0617 | 43.88 | 2 | 349.7 | 13.8 | 118.0 | 100.0 |
| −2 4 1 | 2.0488 | 44.17 | 2 | 249.2 | 6.9 | 48.3 | 16.6 |
| −1 4 1 | 2.0435 | 44.29 | 2 | 30.7 | 0.1 | 50.5 | 18.1 |
| 2 1 2 | 2.0423 | 44.32 | 2 | 167.0 | 3.1 | 42.4 | 12.7 |
| 1 −4 4 | 2.0374 | 44.43 | 2 | 221.7 | 5.4 | 49.6 | 17.3 |
| 3 −3 2 | 2.0340 | 44.51 | 2 | 169.8 | 3.2 | 52.8 | 19.5 |
| 2 1 −5 | 2.0218 | 44.79 | 2 | 204.0 | 4.5 | 45.8 | 14.5 |
| 3 2 −2 | 2.0199 | 44.83 | 2 | 152.9 | 2.5 | 50.7 | 17.8 |
| 3 2 −3 | 2.0154 | 44.94 | 2 | 153.1 | 2.5 | 48.0 | 15.9 |
| 1 3 −5 | 2.0126 | 45.01 | 2 | 181.0 | 3.5 | 51.3 | 18.1 |
| 0 3 −5 | 2.0110 | 45.05 | 2 | 103.2 | 1.1 | 43.1 | 12.8 |
| 2 2 −5 | 1.9917 | 45.51 | 2 | 311.9 | 10.1 | 86.8 | 50.8 |
| 3 −4 1 | 1.9873 | 45.61 | 2 | 139.1 | 2.0 | 46.9 | 14.8 |
| 0 1 4 | 1.9842 | 45.69 | 2 | 345.4 | 12.3 | 81.3 | 44.3 |
| 2 0 −5 | 1.9430 | 46.71 | 2 | 296.2 | 8.6 | 62.0 | 24.8 |
| −4 1 1 | 1.9372 | 46.86 | 2 | 183.6 | 3.3 | 65.7 | 27.7 |
| −4 1 2 | 1.9337 | 46.95 | 2 | 217.4 | 4.6 | 57.2 | 20.9 |
| 1 −5 1 | 1.9314 | 47.01 | 2 | 170.6 | 2.8 | 77.6 | 38.4 |
| 2 −3 4 | 1.9094 | 47.59 | 2 | 230.0 | 5.0 | 56.9 | 20.3 |
| −2 3 3 | 1.9062 | 47.67 | 2 | 260.9 | 6.4 | 49.7 | 15.4 |
| 0 5 −2 | 1.9038 | 47.73 | 2 | 235.9 | 5.2 | 47.0 | 13.8 |
| 0 5 −3 | 1.9014 | 47.80 | 2 | 74.3 | 0.5 | 48.3 | 14.4 |
| 3 −4 2 | 1.9000 | 47.83 | 2 | 140.2 | 1.8 | 57.6 | 20.6 |
| 2 −2 4 | 1.8970 | 47.91 | 2 | 147.9 | 2.0 | 63.3 | 24.8 |
| 4 0 −2 | 1.8883 | 48.15 | 2 | 247.3 | 5.6 | 73.5 | 33.1 |
| −4 2 2 | 1.8825 | 48.31 | 2 | 213.8 | 4.2 | 59.9 | 21.9 |
| 0 4 −5 | 1.8735 | 48.55 | 2 | 219.6 | 4.3 | 52.6 | 16.7 |
| 4 −1 0 | 1.8583 | 48.98 | 2 | 228.0 | 4.6 | 73.0 | 31.7 |
| 1 4 0 | 1.8476 | 49.28 | 2 | 153.3 | 2.0 | 53.9 | 17.1 |
| 4 0 −3 | 1.8455 | 49.34 | 2 | 206.2 | 3.7 | 53.4 | 16.7 |
| 3 1 1 | 1.8422 | 49.43 | 2 | 245.9 | 5.2 | 50.0 | 14.7 |
| 2 −4 4 | 1.8304 | 49.77 | 2 | 183.4 | 2.9 | 45.9 | 12.2 |
| 4 −3 0 | 1.8282 | 49.84 | 2 | 231.5 | 4.5 | 60.0 | 20.8 |
| 0 5 −1 | 1.8280 | 49.84 | 2 | 209.4 | 3.7 | 46.7 | 12.6 |
| 2 4 −3 | 1.8261 | 49.90 | 2 | 217.9 | 4.0 | 57.2 | 18.9 |
| −4 3 1 | 1.8261 | 49.90 | 2 | 183.9 | 2.9 | 68.5 | 27.0 |
| 3 −2 3 | 1.8082 | 50.43 | 2 | 251.6 | 5.2 | 56.6 | 18.2 |
| 2 4 −4 | 1.7874 | 51.06 | 2 | 308.2 | 7.6 | 77.8 | 33.6 |
| 1 2 3 | 1.7785 | 51.33 | 2 | 296.2 | 7.0 | 71.2 | 27.9 |
| 3 3 −3 | 1.7737 | 51.48 | 2 | 160.1 | 2.0 | 62.6 | 21.5 |
| −4 2 3 | 1.7703 | 51.59 | 2 | 235.4 | 4.3 | 51.7 | 14.6 |
| 3 2 −5 | 1.7660 | 51.72 | 2 | 166.8 | 2.2 | 56.5 | 17.3 |
| 1 2 −6 | 1.7645 | 51.77 | 2 | 184.0 | 2.6 | 60.7 | 20.0 |
| 1 −1 5 | 1.7628 | 51.82 | 2 | 288.4 | 6.5 | 56.3 | 17.2 |
| 4 −3 1 | 1.7607 | 51.89 | 2 | 186.9 | 2.7 | 47.4 | 12.1 |
| −1 1 5 | 1.7591 | 51.94 | 2 | 185.1 | 2.6 | 53.4 | 15.4 |
| 1 5 −3 | 1.7539 | 52.10 | 2 | 172.6 | 2.3 | 50.9 | 13.9 |
| 2 2 2 | 1.7395 | 52.57 | 2 | 205.1 | 3.2 | 48.4 | 12.4 |
| 1 3 −6 | 1.7360 | 52.68 | 2 | 177.3 | 2.3 | 61.5 | 19.9 |
| 2 2 −6 | 1.7221 | 53.14 | 2 | 135.3 | 1.3 | 48.3 | 12.1 |
| 0 5 −5 | 1.6898 | 54.24 | 2 | 149.2 | 1.6 | 59.0 | 17.5 |
| −4 4 1 | 1.6709 | 54.90 | 2 | 85.8 | 0.5 | 49.6 | 12.1 |
| −2 3 4 | 1.6404 | 56.01 | 2 | 201.6 | 2.6 | 54.6 | 14.3 |
| 1 −6 3 | 1.6371 | 56.14 | 2 | 175.7 | 2.0 | 62.5 | 18.6 |
| 2 0 −6 | 1.6357 | 56.19 | 2 | 189.4 | 2.3 | 53.8 | 13.8 |
| 0 1 5 | 1.6347 | 56.23 | 2 | 105.8 | 0.7 | 52.0 | 12.9 |
| 1 5 −5 | 1.6326 | 56.31 | 2 | 190.4 | 2.3 | 52.9 | 13.3 |
| −2 2 5 | 1.6041 | 57.40 | 2 | 161.7 | 1.6 | 62.2 | 17.8 |
| 4 2 −2 | 1.6019 | 57.48 | 2 | 202.7 | 2.5 | 51.8 | 12.3 |
| 0 6 −4 | 1.5687 | 58.82 | 2 | 168.8 | 1.7 | 70.7 | 22.2 |
| 4 −5 0 | 1.5435 | 59.87 | 2 | 255.1 | 3.6 | 57.1 | 14.1 |
| 5 −2 0 | 1.5097 | 61.36 | 2 | 179.7 | 1.7 | 64.0 | 17.0 |
| 2 3 2 | 1.4925 | 62.15 | 2 | 146.0 | 1.1 | 66.0 | 17.8 |
| 1 −1 6 | 1.4841 | 62.54 | 2 | 237.4 | 2.9 | 71.9 | 20.9 |
| −4 4 3 | 1.4816 | 62.65 | 2 | 250.4 | 3.2 | 75.2 | 22.8 |
| 5 0 −1 | 1.4693 | 63.24 | 2 | 109.9 | 0.6 | 60.6 | 14.6 |
| 0 4 3 | 1.4541 | 63.97 | 2 | 140.5 | 1.0 | 56.3 | 12.4 |
| 2 −3 6 | 1.4276 | 65.31 | 2 | 25.7 | 0.0 | 56.0 | 11.9 |
| −4 1 6 | 1.3975 | 66.90 | 2 | 182.4 | 1.5 | 57.0 | 11.9 |
| 3 3 −7 | 1.3929 | 67.15 | 2 | 164.7 | 1.2 | 69.9 | 17.8 |
| 3 0 4 | 1.3904 | 67.28 | 2 | 281.9 | 3.4 | 81.7 | 24.3 |
| 1 −7 4 | 1.3897 | 67.33 | 2 | 222.8 | 2.2 | 59.8 | 13.0 |
| −4 4 4 | 1.3604 | 68.97 | 2 | 193.8 | 1.5 | 76.5 | 20.6 |
| 3 5 −3 | 1.3553 | 69.27 | 2 | 205.8 | 1.7 | 58.7 | 12.1 |

### Limits

As a test, six supercells were drawn from the harmonic phonons' own distribution of displacements, with zero-point motion. This is the rms force that the harmonic constants miss in them, as a share of the whole, at the first of 100, 300 and 600 K where it passes 40%. The test's supercell is smaller than the phonons', and has harmonic constants of its own. A large share need not shift an element's mean frequency much.

| T (K) | All atoms of F1 | C | F | Na | Si | Mn | Se | Pt | Pb |
| --- | --- | --- | --- | --- | --- | --- | --- | --- | --- |
| 300 | 41% | 29% | 46% | 76% | 27% | 29% | 33% | 23% | 42% |

Texture, absorption, anomalous scattering and diffuse scattering are left out. Each ordering is periodic, so lines that come only from its order would be weaker, broader or absent in a disordered sample. The neutron pattern is the nuclei's alone, with no magnetic lines. In F1 41% of the rms force at 300 K isn't harmonic, so its values at that temperature and above are rough. No separate long-range electric term is added to the phonons, so the splitting of longitudinal from transverse optical modes is missing at Γ and rough near it. Fluorescence from Mn would raise the background at this wavelength (copper Kα₁).

## Local structure and the atoms' vibrations of polymorph F1

The phonons here are calculated in the learned interatomic potential that was used for the structure search.

Total scattering and X-ray absorption fine structure see distances between atoms, blurred by vibration. Neighbours tend to move together, so the blur is less than their separate motions would give. For two atoms joined by the unit vector d, the mean square relative displacement is σ² = d·U₁·d + d·U₂·d − 2⟨(d·u₁)(d·u₂)⟩, where U is an atom's own mean square displacement and the last term is summed over all the phonons with their phases.

Polymorph F1's values are those of ordering F1-1 (P1, 50 atoms) alone. It stands for 100% of the weight at 300 K, which is its own and that of any other orderings that weren't calculated and are assigned to it. It is periodic, so disorder among the sites isn't included.

### Polymorph F1

The phonons are the learned potential's, from a supercell of 3250 atoms and a mesh of 8×6×6 wave vectors. Distances are those of its static structure, with no thermal expansion.

#### Near contacts

Each row is a set of contacts that symmetry makes equal, in the first shell of its two elements. Two elements are listed if their shortest distance is within 1.25 times the larger of their nearest-neighbour distances. A shell ends at the widest gap in their distances that begins within 1.35 times the shortest. σ² is in Å². The last column is the share of the two atoms' separate motion at 300 K that their moving together removes.

| Pair | Length (Å) | In the primitive cell | σ² at 20 K | σ² at 100 K | σ² at 200 K | σ² at 300 K | σ² at 450 K | σ² at 600 K | Correlation |
| --- | --- | --- | --- | --- | --- | --- | --- | --- | --- |
| C–F | 1.308 | 1 | 0.0019 | 0.0019 | 0.0019 | 0.0019 | 0.0020 | 0.0022 | 96% |
| C–F | 1.309 | 1 | 0.0019 | 0.0019 | 0.0019 | 0.0019 | 0.0020 | 0.0022 | 97% |
| C–F | 1.318 | 1 | 0.0019 | 0.0019 | 0.0019 | 0.0020 | 0.0021 | 0.0023 | 97% |
| C–F | 1.325 | 1 | 0.0020 | 0.0020 | 0.0020 | 0.0020 | 0.0021 | 0.0023 | 97% |
| Na–F | 2.220 | 1 | 0.0055 | 0.0061 | 0.0081 | 0.0106 | 0.0150 | 0.0194 | 67% |
| Na–F | 2.221 | 1 | 0.0056 | 0.0066 | 0.0094 | 0.0127 | 0.0181 | 0.0236 | 65% |
| Na–F | 2.232 | 1 | 0.0058 | 0.0064 | 0.0086 | 0.0114 | 0.0161 | 0.0210 | 73% |
| Na–F | 2.237 | 1 | 0.0057 | 0.0065 | 0.0090 | 0.0121 | 0.0171 | 0.0223 | 67% |
| Na–F | 2.240 | 1 | 0.0055 | 0.0066 | 0.0094 | 0.0128 | 0.0182 | 0.0238 | 66% |
| Na–F | 2.245 | 1 | 0.0059 | 0.0072 | 0.0104 | 0.0142 | 0.0204 | 0.0267 | 62% |
| Na–F | 2.247 | 1 | 0.0061 | 0.0070 | 0.0099 | 0.0135 | 0.0192 | 0.0251 | 68% |
| Na–F | 2.258 | 1 | 0.0059 | 0.0070 | 0.0101 | 0.0138 | 0.0197 | 0.0257 | 61% |
| Na–F | 2.263 | 1 | 0.0062 | 0.0077 | 0.0114 | 0.0157 | 0.0225 | 0.0295 | 60% |
| Na–F | 2.268 | 1 | 0.0065 | 0.0079 | 0.0116 | 0.0160 | 0.0230 | 0.0302 | 73% |
| Na–F | 2.291 | 1 | 0.0067 | 0.0081 | 0.0120 | 0.0166 | 0.0239 | 0.0313 | 60% |
| Na–F | 2.293 | 1 | 0.0070 | 0.0089 | 0.0134 | 0.0186 | 0.0269 | 0.0354 | 73% |
| Na–F | 2.298 | 1 | 0.0069 | 0.0084 | 0.0124 | 0.0172 | 0.0248 | 0.0326 | 61% |
| Na–F | 2.328 | 1 | 0.0069 | 0.0089 | 0.0136 | 0.0190 | 0.0275 | 0.0362 | 58% |
| Na–F | 2.338 | 1 | 0.0077 | 0.0100 | 0.0155 | 0.0218 | 0.0316 | 0.0416 | 50% |
| Na–F | 2.339 | 1 | 0.0084 | 0.0116 | 0.0186 | 0.0264 | 0.0385 | 0.0508 | 79% |
| Na–F | 2.339 | 1 | 0.0078 | 0.0096 | 0.0144 | 0.0201 | 0.0291 | 0.0383 | 65% |
| Na–F | 2.378 | 1 | 0.0085 | 0.0123 | 0.0199 | 0.0284 | 0.0416 | 0.0549 | 55% |
| Na–F | 2.385 | 1 | 0.0102 | 0.0157 | 0.0266 | 0.0384 | 0.0565 | 0.0748 | 77% |
| Na–F | 2.473 | 1 | 0.0091 | 0.0137 | 0.0232 | 0.0335 | 0.0492 | 0.0652 | 48% |
| Na–F | 2.495 | 1 | 0.0091 | 0.0153 | 0.0264 | 0.0382 | 0.0563 | 0.0745 | 18% |
| Si–F | 1.641 | 1 | 0.0019 | 0.0019 | 0.0020 | 0.0021 | 0.0024 | 0.0028 | 92% |
| Si–F | 1.666 | 1 | 0.0021 | 0.0021 | 0.0021 | 0.0023 | 0.0027 | 0.0031 | 92% |
| Si–F | 1.686 | 1 | 0.0023 | 0.0023 | 0.0024 | 0.0026 | 0.0032 | 0.0038 | 89% |
| Si–F | 1.696 | 1 | 0.0023 | 0.0023 | 0.0025 | 0.0027 | 0.0032 | 0.0039 | 90% |
| Si–F | 1.713 | 1 | 0.0025 | 0.0025 | 0.0027 | 0.0030 | 0.0037 | 0.0045 | 88% |
| Si–F | 1.714 | 1 | 0.0025 | 0.0025 | 0.0027 | 0.0030 | 0.0037 | 0.0045 | 89% |
| Mn–F | 1.757 | 1 | 0.0018 | 0.0018 | 0.0019 | 0.0020 | 0.0024 | 0.0028 | 93% |
| Mn–F | 1.788 | 1 | 0.0019 | 0.0020 | 0.0020 | 0.0022 | 0.0027 | 0.0033 | 95% |
| Mn–F | 1.798 | 1 | 0.0020 | 0.0020 | 0.0021 | 0.0023 | 0.0028 | 0.0034 | 93% |
| Mn–F | 1.830 | 1 | 0.0022 | 0.0023 | 0.0025 | 0.0028 | 0.0036 | 0.0044 | 94% |
| Mn–F | 1.835 | 1 | 0.0023 | 0.0023 | 0.0025 | 0.0029 | 0.0036 | 0.0044 | 91% |
| Mn–F | 1.845 | 1 | 0.0023 | 0.0023 | 0.0025 | 0.0029 | 0.0037 | 0.0046 | 90% |
| Se–F | 1.689 | 1 | 0.0016 | 0.0016 | 0.0016 | 0.0017 | 0.0020 | 0.0023 | 94% |
| Se–F | 1.795 | 1 | 0.0022 | 0.0023 | 0.0026 | 0.0031 | 0.0040 | 0.0050 | 90% |
| Se–F | 1.818 | 1 | 0.0021 | 0.0022 | 0.0023 | 0.0027 | 0.0034 | 0.0042 | 91% |
| Se–F | 1.834 | 1 | 0.0022 | 0.0023 | 0.0026 | 0.0031 | 0.0040 | 0.0050 | 90% |
| Se–F | 1.976 | 1 | 0.0036 | 0.0042 | 0.0057 | 0.0077 | 0.0108 | 0.0141 | 76% |
| Pt–F | 1.920 | 1 | 0.0016 | 0.0016 | 0.0017 | 0.0019 | 0.0023 | 0.0028 | 94% |
| Pt–F | 1.924 | 1 | 0.0016 | 0.0017 | 0.0017 | 0.0019 | 0.0023 | 0.0028 | 92% |
| Pt–F | 1.924 | 1 | 0.0017 | 0.0017 | 0.0018 | 0.0020 | 0.0024 | 0.0029 | 95% |
| Pt–F | 1.928 | 1 | 0.0017 | 0.0017 | 0.0017 | 0.0019 | 0.0023 | 0.0028 | 92% |
| Pt–F | 1.929 | 1 | 0.0016 | 0.0017 | 0.0017 | 0.0019 | 0.0023 | 0.0028 | 94% |
| Pt–F | 1.930 | 1 | 0.0017 | 0.0017 | 0.0018 | 0.0020 | 0.0024 | 0.0029 | 92% |
| Pt–F | 1.931 | 1 | 0.0017 | 0.0017 | 0.0018 | 0.0020 | 0.0024 | 0.0029 | 92% |
| Pt–F | 1.931 | 1 | 0.0017 | 0.0017 | 0.0018 | 0.0020 | 0.0024 | 0.0030 | 94% |
| Pt–F | 1.933 | 1 | 0.0017 | 0.0017 | 0.0018 | 0.0020 | 0.0024 | 0.0029 | 95% |
| Pt–F | 1.933 | 1 | 0.0017 | 0.0017 | 0.0018 | 0.0020 | 0.0024 | 0.0029 | 94% |
| Pt–F | 1.935 | 1 | 0.0017 | 0.0017 | 0.0018 | 0.0020 | 0.0024 | 0.0029 | 94% |
| Pt–F | 1.938 | 1 | 0.0017 | 0.0017 | 0.0018 | 0.0020 | 0.0025 | 0.0030 | 94% |
| Pb–F | 2.281 | 1 | 0.0033 | 0.0037 | 0.0049 | 0.0065 | 0.0091 | 0.0119 | 79% |
| Pb–F | 2.285 | 1 | 0.0034 | 0.0040 | 0.0055 | 0.0073 | 0.0104 | 0.0136 | 78% |
| Pb–F | 2.293 | 1 | 0.0034 | 0.0038 | 0.0051 | 0.0068 | 0.0096 | 0.0125 | 81% |
| Pb–F | 2.295 | 1 | 0.0034 | 0.0042 | 0.0059 | 0.0080 | 0.0114 | 0.0149 | 73% |
| Pb–F | 2.314 | 1 | 0.0031 | 0.0040 | 0.0058 | 0.0079 | 0.0113 | 0.0148 | 70% |
| Pb–F | 2.358 | 1 | 0.0041 | 0.0050 | 0.0073 | 0.0100 | 0.0144 | 0.0189 | 69% |
| Pb–F | 2.388 | 1 | 0.0033 | 0.0044 | 0.0067 | 0.0092 | 0.0133 | 0.0174 | 72% |
| Pb–F | 2.407 | 1 | 0.0047 | 0.0064 | 0.0101 | 0.0142 | 0.0207 | 0.0273 | 53% |
| Pb–F | 2.444 | 1 | 0.0047 | 0.0067 | 0.0106 | 0.0151 | 0.0220 | 0.0290 | 64% |
| Pb–F | 2.448 | 1 | 0.0049 | 0.0067 | 0.0106 | 0.0151 | 0.0220 | 0.0290 | 60% |
| Pb–F | 2.480 | 1 | 0.0040 | 0.0057 | 0.0092 | 0.0130 | 0.0190 | 0.0250 | 66% |
| Pb–F | 2.485 | 1 | 0.0058 | 0.0091 | 0.0154 | 0.0222 | 0.0327 | 0.0433 | 53% |
| Pb–F | 2.529 | 1 | 0.0045 | 0.0069 | 0.0114 | 0.0162 | 0.0237 | 0.0313 | 61% |
| Pb–F | 2.558 | 1 | 0.0052 | 0.0074 | 0.0119 | 0.0170 | 0.0248 | 0.0328 | 57% |
| Pb–F | 2.564 | 1 | 0.0050 | 0.0072 | 0.0116 | 0.0165 | 0.0242 | 0.0320 | 50% |
| Pb–F | 2.568 | 1 | 0.0043 | 0.0067 | 0.0111 | 0.0159 | 0.0232 | 0.0307 | 52% |
| Pb–F | 2.594 | 1 | 0.0049 | 0.0070 | 0.0114 | 0.0162 | 0.0236 | 0.0312 | 59% |
| Pb–F | 2.599 | 1 | 0.0042 | 0.0065 | 0.0108 | 0.0154 | 0.0226 | 0.0298 | 48% |
| Pb–F | 2.629 | 1 | 0.0056 | 0.0088 | 0.0148 | 0.0213 | 0.0314 | 0.0415 | 48% |
| Pb–F | 2.670 | 1 | 0.0048 | 0.0080 | 0.0137 | 0.0198 | 0.0291 | 0.0385 | 53% |
| Pb–F | 2.677 | 1 | 0.0057 | 0.0093 | 0.0157 | 0.0227 | 0.0334 | 0.0443 | 45% |
| Pb–F | 2.686 | 1 | 0.0060 | 0.0100 | 0.0174 | 0.0252 | 0.0372 | 0.0493 | 42% |
| Pb–F | 2.726 | 1 | 0.0062 | 0.0108 | 0.0189 | 0.0275 | 0.0407 | 0.0539 | 45% |
| Pb–F | 2.731 | 1 | 0.0047 | 0.0068 | 0.0110 | 0.0157 | 0.0230 | 0.0303 | 43% |

Where a shell is narrow, a measurement sees its thermal σ² and the static variance of its lengths added together. By kind, and split at any gap of over 0.2 Å, these are:

| Pair | Contacts in the primitive cell | Mean length (Å) | Static variance (Å²) | Thermal σ² at 20 K (Å²) | At 300 K | Range of lengths (Å) | Range of σ² at 300 K |
| --- | --- | --- | --- | --- | --- | --- | --- |
| C–F | 4 | 1.315 | 0.0000 | 0.0019 | 0.0020 | 1.308 to 1.325 | 0.0019 to 0.0020 |
| Na–F | 21 | 2.304 | 0.0058 | 0.0070 | 0.0196 | 2.220 to 2.495 | 0.0106 to 0.0384 |
| Si–F | 6 | 1.686 | 0.0007 | 0.0023 | 0.0026 | 1.641 to 1.714 | 0.0021 to 0.0030 |
| Mn–F | 6 | 1.809 | 0.0009 | 0.0021 | 0.0025 | 1.757 to 1.845 | 0.0020 to 0.0029 |
| Se–F | 5 | 1.822 | 0.0085 | 0.0023 | 0.0036 | 1.689 to 1.976 | 0.0017 to 0.0077 |
| Pt–F | 12 | 1.930 | 0.0000 | 0.0017 | 0.0020 | 1.920 to 1.938 | 0.0019 to 0.0020 |
| Pb–F | 24 | 2.500 | 0.0212 | 0.0045 | 0.0152 | 2.281 to 2.731 | 0.0065 to 0.0275 |

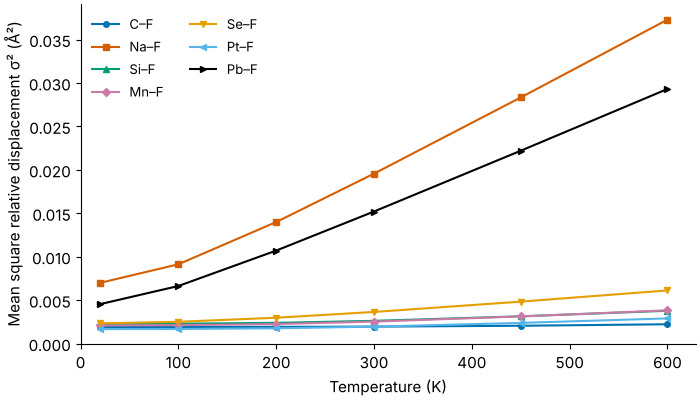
The mean σ² of each kind of near contact in F1. A stiff bond has a small value that rises slowly.

#### Pair distribution

Every pair within 13.5 Å adds a Gaussian of variance σ² at its distance. With ρᵢⱼ(r) the pairs of two elements per Å and per atom, each counted from both of its atoms, ρ the atoms per Å³ and w an element's weight, G(r) = Σ wᵢ·wⱼ·ρᵢⱼ(r)/(⟨w⟩²·r) − 4πr·ρ. Here ρ = 1/13.582. For X-rays w is taken as the atomic number, and for neutrons it is the natural element's scattering length in pymatgen's table. That length is negative for Mn, whose pairs with the other elements give negative peaks. At 300 K, in 1/Å²:

| r (Å) | X-rays | neutrons |
| --- | --- | --- |
| 1.20 | −1.10 | −1.06 |
| 1.30 | −1.04 | −0.04 |
| 1.40 | −1.27 | −1.11 |
| 1.50 | −1.39 | −1.38 |
| 1.60 | −1.33 | −1.20 |
| 1.70 | −0.87 | −0.65 |
| 1.80 | −0.56 | −1.44 |
| 1.90 | 2.29 | 1.31 |
| 2.00 | −0.47 | −0.63 |
| 2.10 | −1.54 | −0.98 |
| 2.20 | −0.95 | −0.37 |
| 2.30 | −0.14 | 0.49 |
| 2.40 | −0.03 | 1.12 |
| 2.50 | −0.21 | 0.93 |
| 2.60 | −0.26 | 1.31 |
| 2.70 | −0.52 | 1.35 |
| 2.80 | −0.93 | 0.93 |
| 2.90 | −1.33 | 0.27 |
| 3.00 | −1.61 | −0.27 |
| 3.10 | −1.77 | −0.60 |
| 3.20 | −1.86 | −0.80 |
| 3.30 | −1.77 | −0.83 |
| 3.40 | −1.38 | −0.85 |
| 3.50 | −0.70 | −0.87 |
| 3.60 | 0.53 | −0.49 |
| 3.70 | 1.41 | −0.43 |
| 3.80 | 1.89 | −0.21 |
| 3.90 | 2.11 | −0.10 |
| 4.00 | 2.50 | −0.28 |
| 4.10 | 2.87 | −0.08 |
| 4.20 | 2.70 | 0.19 |
| 4.30 | 2.65 | 0.54 |
| 4.40 | 2.53 | 0.79 |
| 4.50 | 1.67 | 0.77 |
| 4.60 | 0.69 | 0.64 |
| 4.70 | 0.17 | 0.55 |
| 4.80 | −0.01 | 0.45 |
| 4.90 | −0.31 | 0.29 |
| 5.00 | −0.90 | 0.10 |
| 5.10 | −1.49 | 0.01 |
| 5.20 | −1.77 | 0.00 |
| 5.30 | −1.78 | −0.02 |
| 5.40 | −1.61 | −0.06 |
| 5.50 | −1.33 | −0.09 |
| 5.60 | −1.07 | −0.09 |
| 5.70 | −1.02 | −0.12 |
| 5.80 | −1.13 | −0.20 |
| 5.90 | −1.18 | −0.26 |
| 6.00 | −1.18 | −0.27 |
| 6.10 | −1.21 | −0.31 |
| 6.20 | −1.20 | −0.39 |
| 6.30 | −0.95 | −0.42 |
| 6.40 | −0.40 | −0.33 |
| 6.50 | 0.21 | −0.18 |
| 6.60 | 0.45 | −0.07 |
| 6.70 | 0.29 | −0.04 |
| 6.80 | 0.10 | 0.01 |
| 6.90 | 0.00 | 0.07 |
| 7.00 | −0.14 | 0.09 |
| 7.10 | −0.23 | 0.09 |
| 7.20 | 0.03 | 0.13 |
| 7.30 | 0.60 | 0.21 |
| 7.40 | 1.19 | 0.30 |
| 7.50 | 1.64 | 0.39 |
| 7.60 | 2.06 | 0.51 |
| 7.70 | 2.51 | 0.65 |
| 7.80 | 2.62 | 0.68 |
| 7.90 | 1.95 | 0.49 |
| 8.00 | 0.88 | 0.14 |

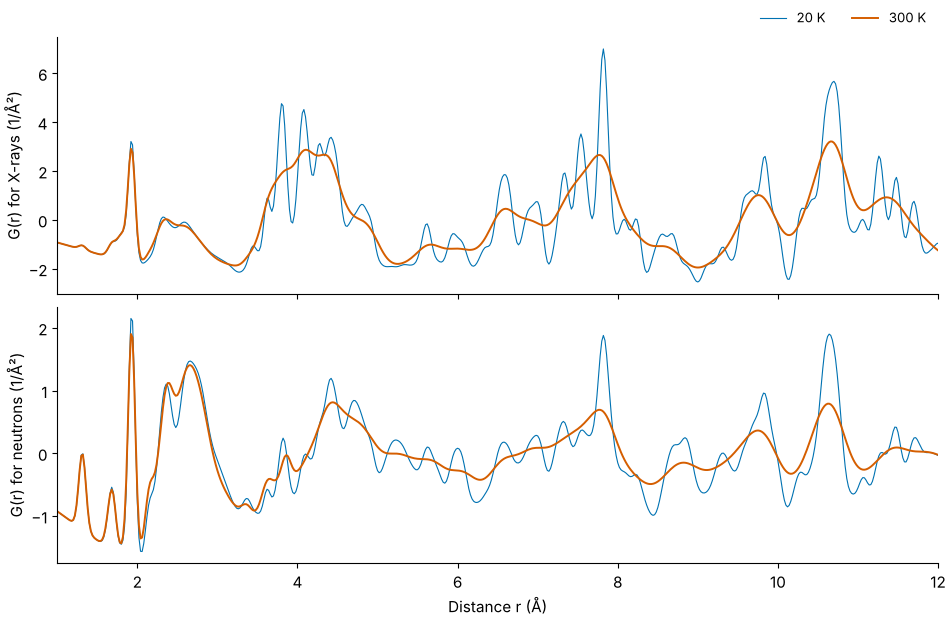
The reduced pair distribution function of F1 at 20 and 300 K, weighted for X-rays and for neutrons. The peaks' widths come from harmonic vibration alone, with no instrument's blur.

#### Kinetic energies and isotopes

An atom's kinetic energy K is half of its share of every mode's energy, and its mean force constant is its mass times its mean square angular frequency. K exceeds the classical 3kT/2 by an amount that, when hot, goes as the force constant over the mass, so among one element's sites the stiffest draws the heavy isotopes most. Modes too soft to count elsewhere are given their classical energy here. For a nominal isotope one unit heavier than the element's mean mass m, whether or not it has one, ln β = (K/kT − 3/2)/(m + 1), to first order in the mass. For the first site below at 300 K that is (104.384/25.852 − 1.5)/(12.01 + 1) = 195.05×10⁻³. Between two phases at equilibrium the difference of their 1000 ln β is the vibrational part of the fractionation, per thousand. In the heaviest elements the nucleus's size matters more.

| Element | Atoms | Nearest neighbour (Å) | K at 20 K (meV) | K at 300 K | K at 600 K | Force constant (N/m) | 1000 ln β at 300 K | At 600 K |
| --- | --- | --- | --- | --- | --- | --- | --- | --- |
| C | 1 | 1.308 | 99.157 | 104.384 | 120.464 | 936 | 195.05 | 63.78 |
| F | 1 | 1.933 | 29.324 | 48.201 | 82.630 | 157 | 18.23 | 4.91 |
| F | 1 | 1.713 | 31.644 | 48.965 | 82.999 | 168 | 19.70 | 5.26 |
| F | 1 | 1.935 | 30.034 | 48.344 | 82.692 | 159 | 18.50 | 4.97 |
| F | 1 | 1.795 | 28.248 | 47.276 | 82.075 | 139 | 16.44 | 4.37 |
| F | 1 | 2.220 | 24.654 | 44.483 | 80.496 | 90 | 11.03 | 2.84 |
| F | 1 | 1.845 | 28.212 | 47.045 | 81.935 | 135 | 15.99 | 4.23 |
| F | 1 | 1.788 | 31.492 | 48.843 | 82.952 | 167 | 19.47 | 5.22 |
| F | 1 | 1.309 | 38.861 | 56.380 | 87.897 | 336 | 34.05 | 10.00 |
| F | 1 | 1.931 | 28.958 | 48.115 | 82.585 | 156 | 18.06 | 4.86 |
| F | 1 | 1.641 | 33.472 | 50.938 | 84.247 | 209 | 23.52 | 6.47 |
| F | 1 | 1.818 | 26.645 | 46.697 | 81.770 | 130 | 15.32 | 4.08 |
| F | 1 | 1.938 | 28.703 | 47.678 | 82.319 | 147 | 17.22 | 4.61 |
| F | 1 | 1.666 | 32.282 | 50.154 | 83.759 | 193 | 22.00 | 6.00 |
| F | 1 | 1.798 | 30.068 | 48.004 | 82.484 | 152 | 17.84 | 4.77 |
| F | 1 | 1.325 | 37.105 | 55.308 | 87.175 | 311 | 31.97 | 9.30 |
| F | 1 | 1.929 | 29.908 | 48.336 | 82.697 | 159 | 18.49 | 4.97 |
| F | 1 | 2.285 | 20.631 | 43.071 | 79.768 | 67 | 8.30 | 2.14 |
| F | 1 | 1.930 | 30.795 | 48.534 | 82.786 | 162 | 18.87 | 5.06 |
| F | 1 | 1.835 | 28.020 | 46.757 | 81.768 | 129 | 15.43 | 4.07 |
| F | 1 | 1.689 | 36.178 | 52.267 | 84.964 | 232 | 26.09 | 7.16 |
| F | 1 | 2.358 | 22.256 | 43.247 | 79.844 | 69 | 8.64 | 2.21 |
| F | 1 | 1.696 | 32.274 | 49.567 | 83.355 | 180 | 20.87 | 5.61 |
| F | 1 | 1.924 | 30.241 | 48.463 | 82.765 | 161 | 18.73 | 5.04 |
| F | 1 | 1.933 | 30.802 | 48.590 | 82.817 | 163 | 18.98 | 5.09 |
| F | 1 | 1.931 | 29.121 | 47.914 | 82.454 | 151 | 17.67 | 4.74 |
| F | 1 | 1.928 | 29.748 | 48.232 | 82.636 | 157 | 18.29 | 4.91 |
| F | 1 | 1.318 | 37.622 | 55.659 | 87.417 | 319 | 32.65 | 9.54 |
| F | 1 | 1.834 | 26.639 | 46.606 | 81.710 | 128 | 15.14 | 4.02 |
| F | 1 | 1.714 | 31.287 | 48.946 | 82.995 | 168 | 19.67 | 5.26 |
| F | 1 | 1.830 | 28.986 | 47.135 | 81.969 | 136 | 16.16 | 4.27 |
| F | 1 | 1.976 | 23.883 | 44.471 | 80.510 | 90 | 11.01 | 2.86 |
| F | 1 | 1.924 | 29.095 | 47.932 | 82.471 | 152 | 17.71 | 4.75 |
| F | 1 | 1.920 | 30.455 | 48.596 | 82.841 | 164 | 18.99 | 5.11 |
| F | 1 | 1.757 | 29.351 | 48.466 | 82.823 | 164 | 18.74 | 5.09 |
| F | 1 | 1.686 | 31.452 | 49.338 | 83.252 | 177 | 20.43 | 5.51 |
| F | 1 | 1.308 | 38.035 | 56.181 | 87.813 | 334 | 33.66 | 9.92 |
| Na | 1 | 2.247 | 16.662 | 41.375 | 78.875 | 48 | 4.19 | 1.06 |
| Na | 1 | 2.220 | 15.878 | 41.341 | 78.860 | 48 | 4.13 | 1.05 |
| Na | 1 | 2.221 | 17.211 | 41.675 | 79.033 | 54 | 4.67 | 1.19 |
| Na | 1 | 2.245 | 13.722 | 40.749 | 78.558 | 37 | 3.18 | 0.81 |
| Si | 1 | 1.641 | 53.638 | 63.694 | 91.643 | 659 | 33.14 | 9.37 |
| Mn | 1 | 1.757 | 36.334 | 52.605 | 85.121 | 682 | 9.56 | 2.62 |
| Se | 1 | 1.689 | 25.518 | 46.908 | 81.940 | 565 | 3.93 | 1.06 |
| Pt | 1 | 1.920 | 18.536 | 44.226 | 80.489 | 933 | 1.07 | 0.29 |
| Pt | 1 | 1.924 | 18.274 | 44.169 | 80.456 | 922 | 1.06 | 0.29 |
| Pb | 1 | 2.285 | 6.906 | 39.328 | 77.835 | 92 | 0.10 | 0.03 |
| Pb | 1 | 2.388 | 7.020 | 39.335 | 77.839 | 94 | 0.10 | 0.03 |
| Pb | 1 | 2.293 | 7.850 | 39.506 | 77.926 | 122 | 0.14 | 0.03 |
| Pb | 1 | 2.281 | 7.517 | 39.457 | 77.901 | 114 | 0.13 | 0.03 |

### Limits

As a test, six supercells were drawn from the harmonic phonons' own distribution of displacements, with zero-point motion. This is the rms force that the harmonic constants miss in them, as a share of the whole, at the first of 100, 300 and 600 K where it passes 40%. The test's supercell is smaller than the phonons', and has harmonic constants of its own. A large share need not shift an element's mean frequency much.

| T (K) | All atoms of F1 | C | F | Na | Si | Mn | Se | Pt | Pb |
| --- | --- | --- | --- | --- | --- | --- | --- | --- | --- |
| 300 | 41% | 29% | 46% | 76% | 27% | 29% | 33% | 23% | 42% |

The motion is harmonic, so the peaks are symmetric. These values have no error bar of their own. The potential has no spins, so magnetic order, its heat capacity and its coupling to the lattice are left out. In F1 41% of the rms force at 300 K isn't harmonic, so its values at that temperature and above are rough. No separate long-range electric term is added to the phonons, so the splitting of longitudinal from transverse optical modes is missing at Γ and rough near it. The Na–F shell has no clear end, as the next distance after 2.495 Å is 2.627 Å. The Pb–F shell has no clear end, as the next distance after 2.731 Å is 2.819 Å.

## Optical properties of Na4MnSiPt2Pb4CSeF36 in polymorph F1

Values are for ordering F1-1 (P1) alone. It stands for 100% of this polymorph's weight at 300 K, which includes any orderings that have no DFT of their own. In the runs without spin–orbit coupling the net moment is held at 3 μB at first and then released, since a free start once fell into a higher state.

#### Set-up

The cell has 50 atoms, and these vectors in Å, which fix the axes x, y and z and all fractional coordinates: a₁ = (7.7852, -0.0003, -0.0003); a₂ = (-2.6272, 9.3778, -0.0003); a₃ = (-2.6167, -4.5737, 9.1454). The ground state is that of r²SCAN+rVV10 in VASP, at 600 eV on a 3×2×2 mesh, with 409 valence electrons. A Hubbard U − J of 2.5 eV on the d shell of Mn is added, as calculated in VASP for polymorph F3, chosen within the range tried to match HSE06's moment there, and the structure is kept as it was relaxed, without a U and with the relaxation's own spins. The spins are parallel, as in the relaxation, which need not be the lowest order.

```
       N       E                     dE             d eps       ncg     rms          rms(c)
DAV:   1    -0.608609979394E+03   -0.60861E+03   -0.66228E-05  7488   0.421E-02    0.255E-02
DAV:   2    -0.608609980769E+03   -0.13754E-05   -0.12325E-05  5392   0.402E-02    0.196E-02
DAV:   3    -0.608609984483E+03   -0.37143E-05   -0.65686E-06  5280   0.268E-02    0.674E-03
DAV:   4    -0.608609986352E+03   -0.18688E-05   -0.49257E-06  5064   0.224E-02    0.211E-03
DAV:   5    -0.608609987179E+03   -0.82677E-06   -0.33994E-06  5000   0.184E-02
   1 F= -.60860999E+03 E0= -.60860999E+03  d E =-.490703-124  mag=     3.0000
```

Its density was then held while many empty bands were found on other meshes. ε₂ is the sum of the squared dipoles of all the vertical transitions at each energy, broadened by Gaussians of 0.1 eV, since tetrahedra need too much memory in so large a cell. This treats electrons and holes as independent, so it has no excitons, no local fields and no transitions that need a phonon. These are the optical run's main settings.

```
ENCUT = 600
NBANDS = 400
ISMEAR = 0
SIGMA = 0.1
ISPIN = 2
LDAU = True
LDAUL = -1 -1 -1 -1 2 -1 -1 -1
LDAUU = 0.0 0.0 0.0 0.0 2.5 0.0 0.0 0.0
METAGGA = R2SCAN
LUSE_VDW = True
BPARAM = 11.95
CPARAM = 0.0093
ICHARG = 11
LOPTICS = True
OMEGAMAX = 120
NEDOS = 12001
CSHIFT = 1e-06
```

#### Convergence

Both meshes are moved off Γ by half a step, along each axis that has more than one point. A point that lies right on a light band's edge gives that edge too much weight. Here the edge isn't at Γ, so the mesh whose least direct gap is nearer the true one may overshoot, and the other fall short.

On the 2×1×1 mesh VASP's real part begins with the static tensor:

```
  frequency dependent      REAL DIELECTRIC FUNCTION (independent particle, no local field effects) density-density
     E(ev)        X           Y           Z
    0.000000    2.743236    2.721859    2.668903
```

On the 3×2×2 mesh VASP's real part begins with the static tensor:

```
  frequency dependent      REAL DIELECTRIC FUNCTION (independent particle, no local field effects) density-density
     E(ev)        X           Y           Z
    0.000000    2.744617    2.722627    2.675802
```

| Mesh | Distinct points | Bands | Complete to (eV) | Least direct gap (eV) | ε₁(0) along x | Along y | Along z | Mean |
| --- | --- | --- | --- | --- | --- | --- | --- | --- |
| 2×1×1 | 1 | 400 | 27.34 | 2.491 | 2.743 | 2.722 | 2.669 | 2.711 |
| 3×2×2 | 6 | 400 | 27.21 | 2.453 | 2.744 | 2.722 | 2.676 | 2.714 |

A run is complete up to its top band's lowest level, measured from the valence top. VASP rounds the number of bands up to suit its processors, so two meshes can have unlike numbers. The finer mesh is the one used from here on. As a check, the static limit was also summed directly from the dipoles at the mesh's points, as ε = 1 + (8π e²/V) Σ w r²/ΔE, where r² is the squared dipole as a mean over x, y and z, with e² = 14.400 eV Å, V = 667.66 Å³ and w each point's weight with its spins. That gives 2.714, against 2.714 from VASP. Up to 25 eV, where both runs are complete, this sum is 2.611 on the coarser mesh and 2.614 on the finer. The table shows how this sum and the oscillator strengths build up with the transitions' energy.

| Up to (eV) | ε₁(0) so far | Electrons' worth of strength |
| --- | --- | --- |
| 3 | 1.006 | 0.02 |
| 4 | 1.037 | 0.22 |
| 5 | 1.088 | 0.72 |
| 6 | 1.213 | 2.64 |
| 7 | 1.476 | 8.06 |
| 8 | 1.787 | 16.46 |
| 9 | 1.945 | 21.96 |
| 10 | 2.030 | 25.65 |
| 12 | 2.134 | 31.68 |
| 14 | 2.219 | 38.64 |
| 16 | 2.299 | 47.33 |
| 18 | 2.387 | 59.75 |
| 20 | 2.466 | 73.43 |
| 22 | 2.545 | 90.39 |
| 24 | 2.597 | 103.51 |
| 26 | 2.630 | 113.55 |
| 28 | 2.656 | 122.57 |
| 30 | 2.672 | 129.32 |
| all | 2.714 | 160.73 |

A complete set of bands would give about the cell's 409 electrons, so 248 are missing, all in transitions above 27.21 eV. One electron's strength at the energy ΔE adds (4π e² ħ²/mV)/ΔE² = 2.07 eV²/ΔE² to the static permittivity. So the permittivity here is too low, by up to about 248 × 2.07/27.21² = 0.69, and by less as far as those transitions lie higher. With frozen cores the strengths can add up to more than the electrons, so that is no strict bound.

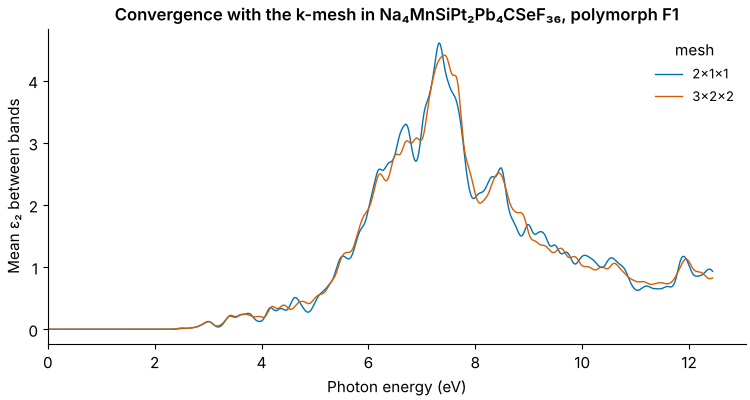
The mean ε₂ of transitions between bands on each k-mesh, as calculated, with no shift and no further smoothing.

#### The gap

The band edges were sought on the finer mesh and in a further run at the held density, at Γ and at the points where the band edges lay without a U. These are VASP's levels in eV round the gap, where the edges and the least direct gap lie.

```
 spin component 1
 k-point     2 :      -0.2500    0.3333    0.3333
  band No.  band energies     occupation
    205       0.0333      1.00000
    206       0.0956      1.00000
    207       2.5476      0.00000
    208       2.7335      0.00000
 spin component 1
 k-point     1 :      -0.1667    0.2500    0.2500
  band No.  band energies     occupation
    205       0.0362      1.00000
    206       0.0941      1.00000
    207       2.5476      0.00000
    208       2.7337      0.00000
```

So r²SCAN+rVV10+U has the valence top at (-0.25, 0.333, 0.333), spin 1 and the conduction bottom at (-0.167, 0.25, 0.25), spin 1, and its gap is 2.5476 − 0.0956 = 2.452 eV. The least direct gap is 2.452 eV, at (-0.25, 0.333, 0.333), spin 1.

A semilocal functional tends to make gaps too narrow, so the levels were calculated again in the hybrid HSE06, with no U. A gap needs fewer k-points than a spectrum does. It was run at 500 eV on a 2×2×1 mesh, with the points where the band edges lie with and without a U added at no weight where the mesh lacks them. r²SCAN+U was run first with the same settings and no rVV10, to give the starting orbitals and a gap to compare with.

```
 spin component 1
 k-point     1 :       0.0000    0.0000    0.0000
  band No.  band energies     occupation
    205       0.0420      1.00000
    206       0.0769      1.00000
    207       2.5708      0.00000
    208       2.7429      0.00000
 k-point     2 :       0.5000    0.0000    0.0000
  band No.  band energies     occupation
    205       0.0527      1.00000
    206       0.0773      1.00000
    207       2.5703      0.00000
    208       2.7395      0.00000
 k-point     3 :       0.0000    0.5000    0.0000
  band No.  band energies     occupation
    205       0.0633      1.00000
    206       0.1025      1.00000
    207       2.5607      0.00000
    208       2.7422      0.00000
 k-point     4 :       0.5000    0.5000    0.0000
  band No.  band energies     occupation
    205       0.0513      1.00000
    206       0.0926      1.00000
    207       2.5581      0.00000
    208       2.7363      0.00000
 k-point     5 :      -0.2500    0.3333    0.3333
  band No.  band energies     occupation
    205       0.0389      1.00000
    206       0.1007      1.00000
    207       2.5542      0.00000
    208       2.7401      0.00000
 k-point     6 :       0.3333    0.0000    0.5000
  band No.  band energies     occupation
    205       0.0506      1.00000
    206       0.0953      1.00000
    207       2.5518      0.00000
    208       2.7377      0.00000
 spin component 2
 k-point     1 :       0.0000    0.0000    0.0000
  band No.  band energies     occupation
    202       0.0423      1.00000
    203       0.0736      1.00000
    204       3.1183      0.00000
    205       3.2214      0.00000
 k-point     2 :       0.5000    0.0000    0.0000
  band No.  band energies     occupation
    202       0.0518      1.00000
    203       0.0772      1.00000
    204       3.0685      0.00000
    205       3.1993      0.00000
 k-point     3 :       0.0000    0.5000    0.0000
  band No.  band energies     occupation
    202       0.0618      1.00000
    203       0.1023      1.00000
    204       3.1041      0.00000
    205       3.2174      0.00000
 k-point     4 :       0.5000    0.5000    0.0000
  band No.  band energies     occupation
    202       0.0504      1.00000
    203       0.0922      1.00000
    204       3.0685      0.00000
    205       3.1868      0.00000
 k-point     5 :      -0.2500    0.3333    0.3333
  band No.  band energies     occupation
    202       0.0381      1.00000
    203       0.0998      1.00000
    204       3.0918      0.00000
    205       3.2067      0.00000
 k-point     6 :       0.3333    0.0000    0.5000
  band No.  band energies     occupation
    202       0.0502      1.00000
    203       0.0927      1.00000
    204       3.0828      0.00000
    205       3.2019      0.00000
```

Its gap is 2.5518 − 0.1025 = 2.449 eV, and its least direct gap among these few points 2.454 eV. The hybrid then took these settings and cycles.

```
ENCUT = 500
NELMIN = 16
NBANDS = 216
AMIX = 0.25
ISPIN = 2
GGA = PE
LHFCALC = True
HFSCREEN = 0.20787
PRECFOCK = Fast
IMIX = 1
BMIX = 0.93
```

```
       N       E                     dE             d eps       ncg     rms          rms(c)
DAV:   1    -0.302722762354E+03   -0.30272E+03   -0.13478E+01  9256   0.278E+01    0.550E+00
DAV:   2    -0.302656581786E+03    0.66181E-01   -0.75566E-01  9832   0.650E+00    0.304E+00
DAV:   3    -0.302565040205E+03    0.91542E-01   -0.17867E-01  9024   0.324E+00    0.217E+00
DAV:   4    -0.302532690661E+03    0.32350E-01   -0.56011E-02  7296   0.162E+00    0.165E+00
DAV:   5    -0.302520519465E+03    0.12171E-01   -0.19618E-02  5248   0.103E+00    0.121E+00
DAV:   6    -0.302516117538E+03    0.44019E-02   -0.99006E-03  5232   0.638E-01    0.954E-01
DAV:   7    -0.302514511164E+03    0.16064E-02   -0.46963E-03  4696   0.442E-01    0.714E-01
DAV:   8    -0.302513798966E+03    0.71220E-03   -0.11910E-03  3288   0.309E-01    0.534E-01
DAV:   9    -0.302513471490E+03    0.32748E-03   -0.65834E-04  2880   0.262E-01    0.400E-01
DAV:  10    -0.302513329876E+03    0.14161E-03   -0.54395E-04  2880   0.228E-01    0.303E-01
DAV:  11    -0.302513278350E+03    0.51526E-04   -0.43455E-04  2880   0.222E-01    0.229E-01
DAV:  12    -0.302513270500E+03    0.78503E-05   -0.38739E-04  2880   0.202E-01    0.174E-01
DAV:  13    -0.302513278395E+03   -0.78952E-05   -0.31173E-04  2880   0.199E-01    0.132E-01
DAV:  14    -0.302513293126E+03   -0.14731E-04   -0.25618E-04  2880   0.175E-01    0.101E-01
DAV:  15    -0.302513308731E+03   -0.15605E-04   -0.20431E-04  2880   0.165E-01    0.774E-02
DAV:  16    -0.302513323104E+03   -0.14373E-04   -0.16605E-04  2880   0.147E-01
   1 F= -.30251332E+03 E0= -.30251332E+03  d E =-.218129-143  mag=     3.0000
```

These are its levels at every point that was run.

```
 spin component 1
 k-point     1 :       0.0000    0.0000    0.0000
  band No.  band energies     occupation
    205      -1.0188      1.00000
    206      -0.9472      1.00000
    207       2.9951      0.00000
    208       3.1804      0.00000
 k-point     2 :       0.5000    0.0000    0.0000
  band No.  band energies     occupation
    205      -1.0131      1.00000
    206      -0.9557      1.00000
    207       2.9945      0.00000
    208       3.1763      0.00000
 k-point     3 :       0.0000    0.5000    0.0000
  band No.  band energies     occupation
    205      -0.9828      1.00000
    206      -0.9135      1.00000
    207       2.9832      0.00000
    208       3.1799      0.00000
 k-point     4 :       0.5000    0.5000    0.0000
  band No.  band energies     occupation
    205      -1.0373      1.00000
    206      -0.9226      1.00000
    207       2.9806      0.00000
    208       3.1727      0.00000
 k-point     5 :      -0.2500    0.3333    0.3333
  band No.  band energies     occupation
    205      -1.0534      1.00000
    206      -0.8971      1.00000
    207       2.9746      0.00000
    208       3.1763      0.00000
 k-point     6 :       0.3333    0.0000    0.5000
  band No.  band energies     occupation
    205      -1.0127      1.00000
    206      -0.9165      1.00000
    207       2.9713      0.00000
    208       3.1730      0.00000
 spin component 2
 k-point     1 :       0.0000    0.0000    0.0000
  band No.  band energies     occupation
    202      -1.0178      1.00000
    203      -0.9510      1.00000
    204       3.6125      0.00000
    205       3.6572      0.00000
 k-point     2 :       0.5000    0.0000    0.0000
  band No.  band energies     occupation
    202      -1.0133      1.00000
    203      -0.9553      1.00000
    204       3.5718      0.00000
    205       3.6209      0.00000
 k-point     3 :       0.0000    0.5000    0.0000
  band No.  band energies     occupation
    202      -0.9854      1.00000
    203      -0.9142      1.00000
    204       3.6095      0.00000
    205       3.6542      0.00000
 k-point     4 :       0.5000    0.5000    0.0000
  band No.  band energies     occupation
    202      -1.0393      1.00000
    203      -0.9228      1.00000
    204       3.5649      0.00000
    205       3.6308      0.00000
 k-point     5 :      -0.2500    0.3333    0.3333
  band No.  band energies     occupation
    202      -1.0552      1.00000
    203      -0.8984      1.00000
    204       3.5989      0.00000
    205       3.6375      0.00000
 k-point     6 :       0.3333    0.0000    0.5000
  band No.  band energies     occupation
    202      -1.0163      1.00000
    203      -0.9201      1.00000
    204       3.5935      0.00000
    205       3.6274      0.00000
```

The valence top lies at (-0.25, 0.333, 0.333) in spin 1 and the conduction bottom at (0.333, 0, 0.5) in spin 1, so the gap is 2.9713 − (-0.8971) = 3.868 eV. Among these points the least direct gap is 3.872 eV, at (-0.25, 0.333, 0.333). At the same settings the hybrid thus changes the gap by +1.419 eV. Those settings, with no rVV10, a lower cutoff and fewer points, take the gap from r²SCAN+rVV10+U's 2.452 to 2.449 eV, which no error bar here covers. Against the gap of the spectrum's own bands, HSE06's lies 3.8684 − 2.4520 = 1.4164 eV higher. Moving all their empty levels up by that puts their least direct gap at 2.452 + 1.416 = 3.87 eV.

These are the gaps within each spin, from the levels of those two runs.

| Spin | r²SCAN+U (eV) | HSE06 (eV) | Change |
| --- | --- | --- | --- |
| 1 | 2.449 | 3.868 | +1.419 |
| 2 | 2.966 | 4.463 | +1.497 |

For an error bar both were run again on a 1×1×1 mesh. First r²SCAN+U, then HSE06:

```
 spin component 1
 k-point     3 :       0.0000    0.5000    0.0000
  band No.  band energies     occupation
    205       0.0625      1.00000
    206       0.1032      1.00000
    207       2.5605      0.00000
    208       2.7443      0.00000
 spin component 1
 k-point     4 :       0.3333    0.0000    0.5000
  band No.  band energies     occupation
    205       0.0498      1.00000
    206       0.0969      1.00000
    207       2.5516      0.00000
    208       2.7398      0.00000
```

```
 spin component 1
 k-point     2 :      -0.2500    0.3333    0.3333
  band No.  band energies     occupation
    205      -1.0532      1.00000
    206      -0.8943      1.00000
    207       2.9747      0.00000
    208       3.1797      0.00000
 spin component 1
 k-point     4 :       0.3333    0.0000    0.5000
  band No.  band energies     occupation
    205      -1.0053      1.00000
    206      -0.9068      1.00000
    207       2.9716      0.00000
    208       3.1752      0.00000
```

Here the gaps are 2.5516 − 0.1032 = 2.448 eV and 2.9716 − (-0.8943) = 3.866 eV, so the hybrid's change is +1.417 eV. HSE06's gaps on the two meshes differ by |3.8684 − 3.8659| = 0.0025 eV.

Heavy atoms' orbitals make up part of the band edges, so r²SCAN+U was also run with spinors and spin–orbit coupling, self-consistently on a 2×2×2 mesh with the points where the band edges lie with and without a U added, and with the spins along z. These are the edges without the coupling, and then with it, where each level holds one electron.

```
 spin component 1
 k-point     3 :       0.0000    0.5000    0.0000
  band No.  band energies     occupation
    205       0.0635      1.00000
    206       0.1027      1.00000
    207       2.5602      0.00000
    208       2.7409      0.00000
 spin component 1
 k-point     6 :       0.5000    0.0000    0.5000
  band No.  band energies     occupation
    205       0.0536      1.00000
    206       0.0953      1.00000
    207       2.5507      0.00000
    208       2.7350      0.00000
```

```
 k-point     9 :      -0.2500    0.3333    0.3333
  band No.  band energies     occupation
    406       0.0423      1.00000
    407       0.0816      1.00000
    408       0.3385      1.00000
    409       0.3564      1.00000
    410       2.5318      0.00000
    411       2.7159      0.00000
    412       3.0923      0.00000
    413       3.1121      0.00000
 k-point     6 :       0.5000    0.0000    0.5000
  band No.  band energies     occupation
    406       0.0552      1.00000
    407       0.0571      1.00000
    408       0.3480      1.00000
    409       0.3488      1.00000
    410       2.5281      0.00000
    411       2.7125      0.00000
    412       3.0722      0.00000
    413       3.0829      0.00000
```

The gap goes from 2.5507 − 0.1027 = 2.448 eV to 2.5281 − 0.3564 = 2.172 eV, a change of -0.276 eV. Added to HSE06's gap, that gives 3.59 eV. The spectrum below leaves the coupling out.

#### Which transitions are allowed

A transition's oscillator strength along an axis is f = ΔE |r|² / (ħ²/2m), with r the dipole between its two states, read from VASP's file WAVEDER. It is added up over degenerate levels, for one spin. ħ²/2m is 3.810 eV Å². Here and below, physical constants are CODATA's. V1 is the highest filled band and C1 the lowest empty one. Here a transition counts as allowed if f reaches 0.05 along some axis, as forbidden if it stays under 0.001, and as weak in between. These are the lowest at the points of the further run, among those from at most the 11 highest filled bands to at most the 7 lowest empty ones, with r²SCAN+rVV10+U's own energies.

At (-0.167, 0.25, 0.25):

| ΔE (eV) | Spin | From | To | r² along x, y, z (Å²) | f along x | f along y | f along z | Kind |
| --- | --- | --- | --- | --- | --- | --- | --- | --- |
| 2.454 | 1 | V1 (Pt d 50% and F p 44%) | C1 (Mn d 65% and F p 29%) | 0.0024, 0.0001, 0.0035 | 0.0016 | 0.0001 | 0.0022 | weak |
| 2.511 | 1 | V2 (Pt d 55% and F p 41%) | C1 (Mn d 65% and F p 29%) | 0.0019, 0.0027, 0.0057 | 0.0012 | 0.0018 | 0.0037 | weak |
| 2.640 | 1 | V1 (Pt d 50% and F p 44%) | C2 (Mn d 65% and F p 30%) | 0.0001, 0.0000, 0.0029 | 0.0001 | 0.0000 | 0.0020 | weak |
| 2.662 | 1 | V3 (Pt d 58% and F p 39%) | C1 (Mn d 65% and F p 29%) | 0.0024, 0.0010, 0.0020 | 0.0016 | 0.0007 | 0.0014 | weak |
| 2.697 | 1 | V2 (Pt d 55% and F p 41%) | C2 (Mn d 65% and F p 30%) | 0.0001, 0.0008, 0.0007 | 0.0001 | 0.0006 | 0.0005 | forbidden |
| 2.763 | 1 | V4 (Pt d 51% and F p 43%) | C1 (Mn d 65% and F p 29%) | 0.0028, 0.0015, 0.0022 | 0.0021 | 0.0011 | 0.0016 | weak |
| 2.838 | 1 | V5 (Pt d 51% and F p 41%) | C1 (Mn d 65% and F p 29%) | 0.0072, 0.0033, 0.0097 | 0.0054 | 0.0024 | 0.0072 | weak |
| 2.848 | 1 | V3 (Pt d 58% and F p 39%) | C2 (Mn d 65% and F p 30%) | 0.0001, 0.0046, 0.0021 | 0.0001 | 0.0035 | 0.0016 | weak |
| 2.890 | 1 | V6 (Pt d 55% and F p 40%) | C1 (Mn d 65% and F p 29%) | 0.0078, 0.0029, 0.0025 | 0.0059 | 0.0022 | 0.0019 | weak |
| 2.949 | 1 | V4 (Pt d 51% and F p 43%) | C2 (Mn d 65% and F p 30%) | 0.0005, 0.0080, 0.0064 | 0.0004 | 0.0062 | 0.0050 | weak |
| 3.002 | 2 | V1 (Pt d 51% and F p 43%) | C1 (Pt d 61% and F p 33%) | 0.0041, 0.0023, 0.0021 | 0.0032 | 0.0018 | 0.0017 | weak |
| 3.018 | 1 | V1 (Pt d 50% and F p 44%) | C3 (Pt d 60% and F p 34%) | 0.0027, 0.0023, 0.0013 | 0.0022 | 0.0018 | 0.0010 | weak |

At (-0.25, 0.333, 0.333):

| ΔE (eV) | Spin | From | To | r² along x, y, z (Å²) | f along x | f along y | f along z | Kind |
| --- | --- | --- | --- | --- | --- | --- | --- | --- |
| 2.452 | 1 | V1 (Pt d 50% and F p 44%) | C1 (Mn d 65% and F p 29%) | 0.0019, 0.0001, 0.0040 | 0.0013 | 0.0000 | 0.0026 | weak |
| 2.514 | 1 | V2 (Pt d 55% and F p 41%) | C1 (Mn d 65% and F p 29%) | 0.0009, 0.0024, 0.0038 | 0.0006 | 0.0016 | 0.0025 | weak |
| 2.638 | 1 | V1 (Pt d 50% and F p 44%) | C2 (Mn d 65% and F p 30%) | 0.0001, 0.0002, 0.0022 | 0.0001 | 0.0002 | 0.0015 | weak |
| 2.655 | 1 | V3 (Pt d 58% and F p 40%) | C1 (Mn d 65% and F p 29%) | 0.0020, 0.0007, 0.0026 | 0.0014 | 0.0005 | 0.0018 | weak |
| 2.700 | 1 | V2 (Pt d 55% and F p 41%) | C2 (Mn d 65% and F p 30%) | 0.0001, 0.0006, 0.0003 | 0.0001 | 0.0004 | 0.0002 | forbidden |
| 2.769 | 1 | V4 (Pt d 52% and F p 42%) | C1 (Mn d 65% and F p 29%) | 0.0008, 0.0016, 0.0010 | 0.0006 | 0.0012 | 0.0008 | weak |
| 2.840 | 1 | V5 (Pt d 50% and F p 42%) | C1 (Mn d 65% and F p 29%) | 0.0018, 0.0040, 0.0064 | 0.0013 | 0.0030 | 0.0047 | weak |
| 2.841 | 1 | V3 (Pt d 58% and F p 40%) | C2 (Mn d 65% and F p 30%) | 0.0000, 0.0041, 0.0022 | 0.0000 | 0.0031 | 0.0016 | weak |
| 2.913 | 1 | V6 (Pt d 55% and F p 40%) | C1 (Mn d 65% and F p 29%) | 0.0108, 0.0016, 0.0057 | 0.0082 | 0.0012 | 0.0043 | weak |
| 2.955 | 1 | V4 (Pt d 52% and F p 42%) | C2 (Mn d 65% and F p 30%) | 0.0002, 0.0043, 0.0028 | 0.0002 | 0.0034 | 0.0022 | weak |
| 2.989 | 2 | V1 (Pt d 50% and F p 44%) | C1 (Pt d 60% and F p 33%) | 0.0024, 0.0054, 0.0018 | 0.0019 | 0.0043 | 0.0014 | weak |
| 3.009 | 1 | V1 (Pt d 50% and F p 44%) | C3 (Pt d 59% and F p 33%) | 0.0014, 0.0056, 0.0009 | 0.0011 | 0.0044 | 0.0007 | weak |

At Γ:

| ΔE (eV) | Spin | From | To | r² along x, y, z (Å²) | f along x | f along y | f along z | Kind |
| --- | --- | --- | --- | --- | --- | --- | --- | --- |
| 2.494 | 1 | V1 (Pt d 53% and F p 42%) | C1 (Mn d 66% and F p 30%) | 0.0000, 0.0000, 0.0013 | 0.0000 | 0.0000 | 0.0009 | forbidden |
| 2.528 | 1 | V2 (Pt d 53% and F p 42%) | C1 (Mn d 66% and F p 30%) | 0.0030, 0.0006, 0.0031 | 0.0020 | 0.0004 | 0.0020 | weak |
| 2.665 | 1 | V1 (Pt d 53% and F p 42%) | C2 (Mn d 65% and F p 30%) | 0.0001, 0.0022, 0.0005 | 0.0000 | 0.0015 | 0.0003 | weak |
| 2.699 | 1 | V2 (Pt d 53% and F p 42%) | C2 (Mn d 65% and F p 30%) | 0.0004, 0.0002, 0.0003 | 0.0003 | 0.0001 | 0.0002 | forbidden |
| 2.699 | 1 | V3 (Pt d 60% and F p 38%) | C1 (Mn d 66% and F p 30%) | 0.0006, 0.0002, 0.0003 | 0.0004 | 0.0001 | 0.0002 | forbidden |
| 2.759 | 1 | V4 (Pt d 48% and F p 44%) | C1 (Mn d 66% and F p 30%) | 0.0002, 0.0006, 0.0002 | 0.0002 | 0.0004 | 0.0002 | forbidden |
| 2.837 | 1 | V5 (Pt d 52% and F p 40%) | C1 (Mn d 66% and F p 30%) | 0.0162, 0.0043, 0.0056 | 0.0121 | 0.0032 | 0.0041 | weak |
| 2.870 | 1 | V3 (Pt d 60% and F p 38%) | C2 (Mn d 65% and F p 30%) | 0.0000, 0.0000, 0.0000 | 0.0000 | 0.0000 | 0.0000 | forbidden |
| 2.901 | 1 | V6 (Pt d 53% and F p 41%) | C1 (Mn d 66% and F p 30%) | 0.0012, 0.0028, 0.0000 | 0.0009 | 0.0022 | 0.0000 | weak |
| 2.930 | 1 | V4 (Pt d 48% and F p 44%) | C2 (Mn d 65% and F p 30%) | 0.0011, 0.0084, 0.0163 | 0.0008 | 0.0064 | 0.0125 | weak |
| 3.009 | 1 | V5 (Pt d 52% and F p 40%) | C2 (Mn d 65% and F p 30%) | 0.0050, 0.0085, 0.0027 | 0.0040 | 0.0067 | 0.0021 | weak |
| 3.042 | 2 | V1 (Pt d 54% and F p 42%) | C1 (Pt d 61% and F p 33%) | 0.0002, 0.0001, 0.0012 | 0.0001 | 0.0001 | 0.0009 | forbidden |

The lowest transition, at (-0.25, 0.333, 0.333), goes from Pt d 50% and F p 44% to Mn d 65% and F p 29%. It is weak, with f = 0.003 along z. None of the transitions listed is allowed.

#### The spectrum

These are rows of VASP's imaginary part, every 0.1 eV and then every 0.5, on the 3×2×2 mesh, from just under the gap, before any shift.

```
  frequency dependent IMAGINARY DIELECTRIC FUNCTION (independent particle, no local field effects) density-density
     E(ev)      X         Y         Z
    2.200000    0.000006    0.000002    0.000018
    2.300000    0.000450    0.000181    0.001408
    2.400000    0.005853    0.003335    0.017976
    2.500000    0.013492    0.010471    0.038661
    2.600000    0.009408    0.017465    0.023646
    2.700000    0.014468    0.029815    0.025903
    2.800000    0.038967    0.040933    0.054085
    2.900000    0.067971    0.100646    0.087407
    3.000000    0.079043    0.189397    0.107183
    3.100000    0.059126    0.111116    0.056816
    3.200000    0.071256    0.067188    0.035396
    3.300000    0.163488    0.120777    0.078503
    3.400000    0.336762    0.175529    0.119745
    3.500000    0.227036    0.212685    0.139615
    3.600000    0.128336    0.297321    0.262125
    3.700000    0.189749    0.281295    0.257476
    3.800000    0.210750    0.235912    0.202173
    3.900000    0.209525    0.206524    0.184694
    4.000000    0.215516    0.217312    0.166019
    4.100000    0.350209    0.205143    0.192068
    4.200000    0.487078    0.353882    0.249288
    4.300000    0.439493    0.326420    0.228552
    4.400000    0.488281    0.413968    0.271106
    4.500000    0.352148    0.395349    0.271938
    4.600000    0.253906    0.427595    0.352421
    4.700000    0.277697    0.455744    0.570594
    4.800000    0.273795    0.319673    0.727811
    4.900000    0.335770    0.311117    0.599936
    5.000000    0.438996    0.468417    0.602227
    5.100000    0.436050    0.638935    0.604977
    5.200000    0.445565    0.766384    0.637223
    5.300000    0.609981    0.849210    0.809558
    5.400000    0.903718    0.931476    0.902747
    5.500000    1.166164    1.178989    1.152702
    5.600000    1.256087    1.154769    1.286237
    5.700000    1.386021    1.199108    1.246893
    5.800000    1.689902    1.565400    1.388826
    5.900000    1.936723    1.872869    1.612895
    6.000000    2.154264    1.942259    1.730735
    6.100000    2.271890    2.354221    1.979540
    6.200000    2.171157    2.833107    2.507092
    6.300000    2.163315    2.562869    2.505739
    6.400000    2.507278    2.675059    2.341470
    6.500000    2.757318    3.232641    2.404527
    6.600000    2.456362    3.243184    2.739695
    6.700000    2.408458    3.589203    3.082833
    6.800000    2.261912    3.305266    3.397359
    6.900000    2.392456    3.300848    3.612069
    7.000000    2.650934    3.143818    3.332973
    7.100000    3.144742    3.554144    3.749683
    7.200000    3.667143    4.049233    4.262758
    7.300000    4.428997    4.347999    4.127399
    7.400000    5.132064    4.667357    3.464087
    7.500000    5.075163    4.531878    3.241916
    7.600000    5.445530    3.715861    3.103340
    7.700000    5.498989    3.082978    2.632097
    7.800000    3.516013    3.055489    2.082950
    7.900000    2.928155    2.745782    1.928473
    8.000000    2.560827    2.061558    1.903746
    8.100000    2.298936    1.776572    2.044969
    8.200000    2.237324    1.800001    2.315447
    8.300000    2.545942    1.855317    2.524157
    8.400000    2.749297    1.699935    3.030554
    8.500000    2.554636    1.618152    3.181056
    8.600000    2.418413    1.644628    2.454991
    8.700000    2.222172    1.596106    1.946666
    8.800000    2.186573    1.578421    1.848985
    8.900000    2.066834    1.642945    1.823946
    9.000000    1.508752    1.526075    1.597985
    9.100000    1.306260    1.491243    1.480319
    9.200000    1.389237    1.410754    1.287283
    9.300000    1.492247    1.408627    1.122495
    9.400000    1.302954    1.435897    1.067108
    9.500000    1.428802    1.322814    1.008390
    9.600000    1.674236    1.253670    0.983397
    9.700000    1.375942    1.236709    0.980085
    9.800000    1.209271    1.311014    0.948032
    9.900000    1.198970    1.353883    0.881663
   10.000000    1.062873    1.252196    0.754829
   10.100000    1.128944    1.157335    0.730211
   10.200000    1.129078    1.041002    0.724545
   10.300000    1.153777    1.002660    0.773586
   10.400000    1.232171    0.980123    0.777197
   10.500000    1.385931    0.871378    0.694174
   10.600000    1.613075    0.857325    0.717141
   10.700000    1.417640    0.818626    0.728393
   10.800000    1.167876    0.796746    0.719485
   10.900000    0.949551    0.754198    0.749515
   11.000000    0.799039    0.715042    0.808133
   11.100000    0.766957    0.714249    0.818785
   11.200000    0.720037    0.720332    0.811001
   11.300000    0.718954    0.689175    0.756401
   11.400000    0.746521    0.712177    0.767049
   11.500000    0.689593    0.745165    0.812030
   11.600000    0.626500    0.707066    0.853305
   11.700000    0.641592    0.752743    0.948006
   11.800000    0.708278    0.825393    1.282595
   11.900000    0.743094    0.886087    1.688992
   12.000000    0.757309    0.854231    1.644537
   12.100000    0.766210    0.815404    1.278970
   12.200000    0.768978    0.879743    1.119536
   12.300000    0.717264    0.890757    0.974273
   12.400000    0.677185    0.916188    0.844151
   12.500000    0.686049    1.031903    0.836666
   13.000000    0.792643    0.935086    0.844823
   13.500000    0.845747    0.860033    1.018300
   14.000000    0.815073    0.959492    0.864811
   14.500000    0.881280    0.763016    0.900640
   15.000000    1.122409    0.857940    0.870665
   15.500000    0.994589    0.941363    0.926812
   16.000000    1.072086    1.193895    1.058854
   16.500000    1.084438    1.283460    1.229816
   17.000000    1.127430    1.179266    1.210923
   17.500000    1.120599    1.204336    1.198161
   18.000000    1.116232    1.230590    1.223948
   18.500000    1.196143    1.156132    1.189803
   19.000000    1.197704    1.171409    1.146512
   19.500000    1.285143    1.108249    1.120300
   20.000000    1.303808    1.098966    1.289680
   20.500000    1.316469    1.281470    1.331403
   21.000000    1.363616    1.402782    1.377855
   21.500000    1.255336    1.390762    1.314457
   22.000000    1.111599    1.272507    1.154515
   22.500000    1.097372    1.082051    1.141677
   23.000000    0.881087    0.902271    0.914467
   23.500000    0.875345    0.892367    0.869469
```

Every transition under 30 eV was moved up by the 1.416 eV that brings the gap to HSE06's, with its dipole kept, and ε₁ was found again. That takes the mean static permittivity from 2.71 to 2.48, with principal values from 2.43 to 2.52.

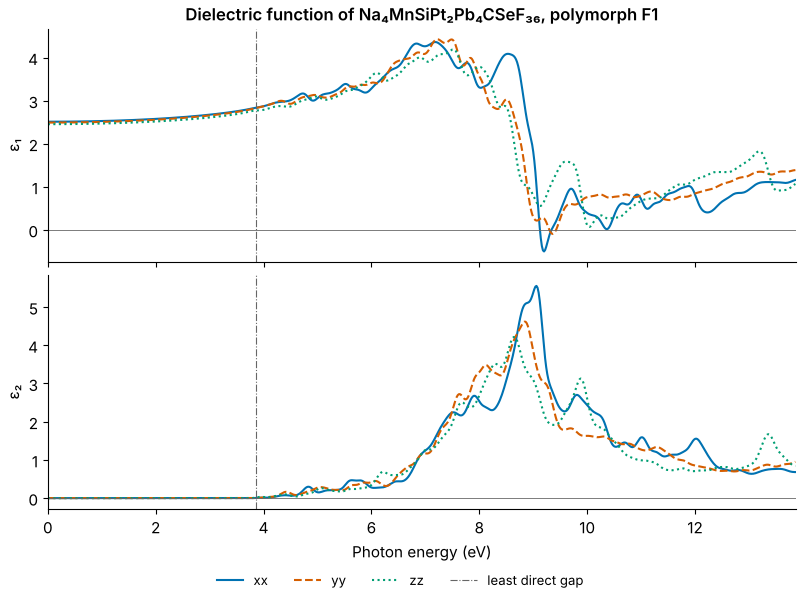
The real (top) and imaginary (bottom) diagonal parts of the dielectric tensor from independent transitions in r²SCAN+rVV10+U, moved up by 1.42 eV to HSE06's gap, smoothed by 0.05 eV.

The table gives the tensor that results, in the axes above, each value as a mean over 0.02 eV. The complex index is n + ik = √ε, the absorption coefficient is α = 4πk/λ, and the reflectance face on is |(√ε − 1)/(√ε + 1)|². In the table n, k and α are those of the mean of the tensor's diagonal, and R is the mean over its three principal polarisations.

| Energy (eV) | ε₁ xx | ε₁ yy | ε₁ zz | ε₁ xy | ε₁ xz | ε₁ yz | ε₂ xx | ε₂ yy | ε₂ zz | ε₂ xy | ε₂ xz | ε₂ yz | n | k | α (1/µm) | R (%) |
| --- | --- | --- | --- | --- | --- | --- | --- | --- | --- | --- | --- | --- | --- | --- | --- | --- |
| 0.0 | 2.51 | 2.49 | 2.45 | 0.01 | 0.02 | -0.02 | 0.00 | 0.00 | 0.00 | 0.00 | 0.00 | 0.00 | 1.576 | 0.000 | 0.00 | 5.0 |
| 0.5 | 2.51 | 2.49 | 2.46 | 0.01 | 0.02 | -0.02 | 0.00 | 0.00 | 0.00 | 0.00 | 0.00 | 0.00 | 1.577 | 0.000 | 0.00 | 5.0 |
| 1.0 | 2.53 | 2.51 | 2.47 | 0.01 | 0.02 | -0.02 | 0.00 | 0.00 | 0.00 | 0.00 | 0.00 | 0.00 | 1.581 | 0.000 | 0.00 | 5.1 |
| 1.5 | 2.55 | 2.53 | 2.49 | 0.01 | 0.02 | -0.02 | 0.00 | 0.00 | 0.00 | 0.00 | 0.00 | 0.00 | 1.587 | 0.000 | 0.00 | 5.2 |
| 2.0 | 2.58 | 2.56 | 2.51 | 0.01 | 0.02 | -0.02 | 0.00 | 0.00 | 0.00 | 0.00 | 0.00 | 0.00 | 1.596 | 0.000 | 0.00 | 5.3 |
| 2.5 | 2.62 | 2.60 | 2.55 | 0.01 | 0.03 | -0.02 | 0.00 | 0.00 | 0.00 | 0.00 | 0.00 | 0.00 | 1.609 | 0.000 | 0.00 | 5.5 |
| 2.9 | 2.66 | 2.64 | 2.60 | 0.01 | 0.03 | -0.03 | 0.00 | 0.00 | 0.00 | 0.00 | 0.00 | 0.00 | 1.623 | 0.000 | 0.00 | 5.6 |
| 3.0 | 2.67 | 2.65 | 2.61 | 0.01 | 0.03 | -0.03 | 0.00 | 0.00 | 0.00 | 0.00 | 0.00 | 0.00 | 1.627 | 0.000 | 0.00 | 5.7 |
| 3.1 | 2.69 | 2.67 | 2.62 | 0.01 | 0.03 | -0.03 | 0.00 | 0.00 | 0.00 | 0.00 | 0.00 | 0.00 | 1.631 | 0.000 | 0.00 | 5.7 |
| 3.2 | 2.70 | 2.68 | 2.64 | 0.01 | 0.03 | -0.03 | 0.00 | 0.00 | 0.00 | 0.00 | 0.00 | 0.00 | 1.635 | 0.000 | 0.00 | 5.8 |
| 3.3 | 2.72 | 2.70 | 2.65 | 0.01 | 0.03 | -0.03 | 0.00 | 0.00 | 0.00 | 0.00 | 0.00 | 0.00 | 1.640 | 0.000 | 0.00 | 5.9 |
| 3.4 | 2.73 | 2.72 | 2.67 | 0.01 | 0.03 | -0.03 | 0.00 | 0.00 | 0.00 | 0.00 | 0.00 | 0.00 | 1.645 | 0.000 | 0.00 | 5.9 |
| 3.5 | 2.75 | 2.74 | 2.69 | 0.01 | 0.03 | -0.03 | 0.00 | 0.00 | 0.00 | 0.00 | 0.00 | 0.00 | 1.651 | 0.000 | 0.00 | 6.0 |
| 3.6 | 2.77 | 2.76 | 2.71 | 0.01 | 0.03 | -0.03 | 0.00 | 0.00 | 0.00 | 0.00 | 0.00 | 0.00 | 1.657 | 0.000 | 0.00 | 6.1 |
| 3.7 | 2.80 | 2.78 | 2.73 | 0.01 | 0.02 | -0.03 | 0.00 | 0.00 | 0.00 | 0.00 | 0.00 | 0.00 | 1.664 | 0.000 | 0.00 | 6.2 |
| 3.8 | 2.82 | 2.81 | 2.77 | 0.01 | 0.02 | -0.03 | 0.00 | 0.00 | 0.00 | 0.00 | 0.00 | 0.00 | 1.673 | 0.000 | 0.00 | 6.3 |
| 3.9 | 2.84 | 2.84 | 2.77 | 0.01 | 0.03 | -0.03 | 0.01 | 0.01 | 0.04 | -0.01 | -0.02 | 0.01 | 1.679 | 0.006 | 0.24 | 6.4 |
| 4.0 | 2.87 | 2.87 | 2.78 | 0.01 | 0.04 | -0.04 | 0.01 | 0.02 | 0.03 | 0.00 | -0.01 | 0.00 | 1.685 | 0.005 | 0.21 | 6.5 |
| 4.1 | 2.91 | 2.90 | 2.82 | 0.01 | 0.03 | -0.05 | 0.01 | 0.03 | 0.02 | 0.00 | -0.01 | -0.01 | 1.696 | 0.006 | 0.27 | 6.7 |
| 4.2 | 2.95 | 2.94 | 2.86 | 0.00 | 0.03 | -0.05 | 0.03 | 0.04 | 0.05 | -0.01 | -0.02 | -0.01 | 1.708 | 0.012 | 0.50 | 6.8 |
| 4.3 | 2.97 | 3.00 | 2.88 | 0.00 | 0.06 | -0.06 | 0.07 | 0.08 | 0.08 | -0.02 | -0.02 | -0.04 | 1.718 | 0.022 | 0.98 | 7.0 |
| 4.4 | 2.98 | 2.98 | 2.86 | 0.02 | 0.07 | -0.02 | 0.08 | 0.18 | 0.11 | -0.03 | 0.01 | -0.08 | 1.715 | 0.036 | 1.61 | 7.0 |
| 4.5 | 3.00 | 2.90 | 2.85 | 0.04 | 0.04 | 0.04 | 0.06 | 0.13 | 0.07 | -0.01 | 0.02 | -0.04 | 1.709 | 0.025 | 1.14 | 6.9 |
| 4.6 | 3.08 | 2.99 | 2.93 | 0.02 | 0.03 | 0.02 | 0.07 | 0.07 | 0.03 | 0.01 | 0.00 | 0.00 | 1.731 | 0.016 | 0.75 | 7.2 |
| 4.7 | 3.18 | 3.07 | 3.00 | -0.01 | 0.04 | 0.00 | 0.14 | 0.11 | 0.07 | -0.01 | 0.00 | 0.01 | 1.756 | 0.030 | 1.44 | 7.5 |
| 4.8 | 3.14 | 3.10 | 3.03 | 0.02 | 0.04 | 0.00 | 0.32 | 0.17 | 0.12 | -0.07 | 0.02 | 0.01 | 1.758 | 0.058 | 2.81 | 7.6 |
| 4.9 | 2.97 | 3.13 | 3.08 | 0.07 | 0.03 | -0.03 | 0.26 | 0.20 | 0.13 | -0.02 | 0.02 | 0.01 | 1.749 | 0.056 | 2.76 | 7.5 |
| 5.0 | 3.05 | 3.13 | 3.11 | 0.03 | -0.01 | 0.01 | 0.13 | 0.29 | 0.24 | -0.01 | 0.01 | -0.02 | 1.761 | 0.063 | 3.17 | 7.6 |
| 5.1 | 3.16 | 3.07 | 3.02 | 0.04 | 0.00 | 0.02 | 0.18 | 0.29 | 0.27 | -0.06 | -0.05 | 0.05 | 1.757 | 0.069 | 3.58 | 7.6 |
| 5.2 | 3.16 | 3.07 | 3.02 | 0.13 | 0.06 | -0.05 | 0.21 | 0.25 | 0.21 | -0.05 | -0.07 | 0.04 | 1.757 | 0.063 | 3.34 | 7.6 |
| 5.3 | 3.21 | 3.13 | 3.07 | 0.14 | 0.08 | -0.05 | 0.21 | 0.21 | 0.19 | 0.05 | -0.06 | -0.02 | 1.771 | 0.056 | 3.03 | 7.8 |
| 5.4 | 3.27 | 3.17 | 3.11 | 0.07 | 0.14 | 0.03 | 0.21 | 0.22 | 0.17 | 0.08 | -0.05 | -0.05 | 1.785 | 0.057 | 3.10 | 8.0 |
| 5.5 | 3.42 | 3.27 | 3.21 | 0.09 | 0.17 | 0.09 | 0.30 | 0.19 | 0.18 | 0.05 | 0.03 | 0.01 | 1.818 | 0.061 | 3.43 | 8.5 |
| 5.6 | 3.33 | 3.35 | 3.24 | 0.05 | 0.13 | 0.06 | 0.50 | 0.34 | 0.25 | 0.16 | 0.10 | 0.12 | 1.821 | 0.099 | 5.64 | 8.6 |
| 5.7 | 3.26 | 3.31 | 3.28 | -0.06 | 0.08 | -0.03 | 0.44 | 0.33 | 0.23 | 0.07 | 0.12 | 0.10 | 1.814 | 0.092 | 5.33 | 8.5 |
| 5.8 | 3.24 | 3.39 | 3.35 | 0.01 | 0.02 | 0.00 | 0.48 | 0.39 | 0.26 | 0.04 | 0.14 | 0.10 | 1.826 | 0.104 | 6.11 | 8.7 |
| 5.9 | 3.16 | 3.34 | 3.42 | -0.02 | -0.05 | -0.06 | 0.38 | 0.41 | 0.27 | 0.07 | 0.08 | 0.11 | 1.822 | 0.097 | 5.82 | 8.6 |
| 6.0 | 3.28 | 3.44 | 3.57 | -0.02 | -0.03 | -0.03 | 0.26 | 0.41 | 0.33 | 0.06 | 0.03 | 0.09 | 1.854 | 0.089 | 5.44 | 9.0 |
| 6.1 | 3.41 | 3.39 | 3.68 | -0.08 | -0.05 | -0.05 | 0.28 | 0.47 | 0.52 | 0.07 | 0.01 | 0.17 | 1.872 | 0.113 | 6.99 | 9.4 |
| 6.2 | 3.51 | 3.43 | 3.54 | -0.11 | -0.02 | -0.15 | 0.27 | 0.34 | 0.73 | 0.00 | -0.08 | 0.18 | 1.873 | 0.119 | 7.50 | 9.4 |
| 6.3 | 3.65 | 3.64 | 3.44 | -0.10 | 0.06 | -0.19 | 0.32 | 0.30 | 0.62 | -0.04 | -0.07 | 0.12 | 1.895 | 0.109 | 6.96 | 9.7 |
| 6.4 | 3.74 | 3.86 | 3.54 | -0.09 | 0.11 | -0.25 | 0.42 | 0.43 | 0.60 | -0.09 | -0.05 | 0.12 | 1.930 | 0.126 | 8.16 | 10.3 |
| 6.5 | 3.78 | 3.92 | 3.60 | -0.03 | 0.14 | -0.30 | 0.44 | 0.62 | 0.61 | -0.15 | 0.02 | 0.02 | 1.947 | 0.143 | 9.44 | 10.5 |
| 6.6 | 3.95 | 3.97 | 3.75 | 0.06 | 0.11 | -0.27 | 0.44 | 0.74 | 0.62 | -0.14 | 0.08 | -0.09 | 1.978 | 0.152 | 10.14 | 11.0 |
| 6.7 | 4.18 | 3.97 | 3.88 | 0.10 | 0.05 | -0.17 | 0.58 | 0.85 | 0.78 | -0.09 | 0.09 | -0.13 | 2.010 | 0.183 | 12.43 | 11.6 |
| 6.8 | 4.34 | 4.09 | 3.93 | 0.13 | -0.02 | -0.12 | 0.85 | 0.90 | 0.88 | -0.01 | 0.07 | -0.09 | 2.041 | 0.215 | 14.79 | 12.2 |
| 6.9 | 4.30 | 4.13 | 4.04 | 0.04 | -0.02 | -0.14 | 1.14 | 1.15 | 1.09 | 0.07 | -0.04 | -0.04 | 2.056 | 0.274 | 19.14 | 12.6 |
| 7.0 | 4.25 | 4.05 | 3.92 | -0.06 | 0.09 | -0.19 | 1.24 | 1.17 | 1.29 | -0.01 | -0.07 | -0.08 | 2.041 | 0.302 | 21.46 | 12.6 |
| 7.1 | 4.32 | 4.26 | 3.90 | -0.09 | 0.15 | -0.16 | 1.36 | 1.18 | 1.26 | -0.12 | -0.02 | -0.13 | 2.062 | 0.307 | 22.07 | 12.9 |
| 7.2 | 4.38 | 4.46 | 4.04 | -0.01 | 0.20 | -0.15 | 1.64 | 1.50 | 1.36 | -0.33 | 0.05 | -0.14 | 2.102 | 0.356 | 26.00 | 13.8 |
| 7.3 | 4.28 | 4.37 | 4.09 | 0.33 | 0.17 | -0.09 | 1.90 | 1.84 | 1.57 | -0.41 | 0.16 | -0.16 | 2.103 | 0.421 | 31.12 | 14.3 |
| 7.4 | 4.15 | 4.32 | 4.08 | 0.65 | 0.08 | -0.07 | 2.11 | 1.92 | 1.71 | -0.10 | 0.24 | -0.06 | 2.096 | 0.457 | 34.28 | 14.4 |
| 7.5 | 3.92 | 4.49 | 4.22 | 0.59 | -0.12 | -0.25 | 2.27 | 2.27 | 1.93 | 0.36 | 0.25 | -0.08 | 2.113 | 0.510 | 38.74 | 15.0 |
| 7.6 | 3.71 | 4.14 | 4.11 | 0.18 | -0.23 | -0.13 | 2.20 | 2.79 | 2.43 | 0.60 | 0.00 | -0.40 | 2.084 | 0.593 | 45.67 | 15.4 |
| 7.7 | 3.83 | 3.71 | 3.65 | -0.19 | -0.07 | 0.22 | 2.14 | 2.62 | 2.53 | 0.42 | -0.15 | -0.16 | 2.023 | 0.601 | 46.87 | 14.9 |
| 7.8 | 3.91 | 4.02 | 3.57 | -0.24 | 0.05 | -0.02 | 2.45 | 2.58 | 2.36 | 0.10 | -0.17 | 0.08 | 2.048 | 0.601 | 47.52 | 15.1 |
| 7.9 | 3.57 | 3.91 | 3.70 | -0.07 | 0.20 | -0.10 | 2.75 | 3.19 | 2.39 | -0.05 | -0.12 | -0.07 | 2.046 | 0.679 | 54.35 | 16.0 |
| 8.0 | 3.24 | 3.55 | 3.82 | -0.04 | 0.25 | -0.06 | 2.51 | 3.25 | 2.68 | 0.04 | 0.04 | 0.01 | 2.007 | 0.700 | 56.77 | 15.8 |
| 8.1 | 3.35 | 3.29 | 3.69 | -0.03 | 0.15 | -0.24 | 2.40 | 3.56 | 3.04 | -0.19 | 0.16 | 0.10 | 2.001 | 0.750 | 61.54 | 16.4 |
| 8.2 | 3.39 | 2.85 | 3.48 | 0.34 | 0.05 | -0.56 | 2.29 | 3.35 | 3.35 | -0.13 | 0.07 | -0.12 | 1.956 | 0.766 | 63.64 | 16.3 |
| 8.3 | 3.70 | 2.82 | 3.04 | 0.40 | 0.11 | -0.42 | 2.33 | 3.30 | 3.58 | 0.13 | 0.06 | -0.69 | 1.951 | 0.787 | 66.17 | 16.5 |
| 8.4 | 3.96 | 2.82 | 2.79 | 0.36 | 0.09 | 0.14 | 2.60 | 3.15 | 3.36 | 0.36 | 0.07 | -0.71 | 1.949 | 0.780 | 66.38 | 16.5 |
| 8.5 | 4.11 | 3.11 | 2.94 | 0.16 | 0.06 | 0.31 | 3.08 | 3.46 | 3.64 | 0.55 | 0.05 | -0.44 | 2.022 | 0.839 | 72.27 | 18.0 |
| 8.6 | 4.07 | 2.85 | 2.45 | -0.11 | 0.08 | 0.37 | 3.58 | 4.02 | 4.21 | 0.54 | -0.14 | -0.25 | 2.018 | 0.975 | 85.00 | 20.2 |
| 8.7 | 3.98 | 2.37 | 1.51 | -0.21 | 0.53 | 0.29 | 4.27 | 4.30 | 4.21 | 0.49 | -0.16 | -0.09 | 1.953 | 1.091 | 96.23 | 22.0 |
| 8.8 | 3.25 | 1.88 | 1.03 | -0.45 | 0.64 | 0.19 | 5.04 | 4.58 | 3.56 | 0.48 | 0.39 | -0.07 | 1.858 | 1.183 | 105.51 | 22.9 |
| 8.9 | 2.37 | 0.83 | 1.03 | -0.72 | 0.31 | 0.20 | 5.10 | 4.63 | 3.27 | 0.17 | 0.61 | -0.10 | 1.727 | 1.254 | 113.08 | 23.6 |
| 9.0 | 2.00 | 0.23 | 0.81 | -0.53 | 0.16 | 0.28 | 5.33 | 3.81 | 3.13 | -0.31 | 0.67 | -0.06 | 1.616 | 1.264 | 115.35 | 24.0 |
| 9.1 | 0.26 | 0.20 | 0.52 | -0.21 | -0.20 | 0.28 | 5.72 | 3.20 | 2.73 | -0.21 | 0.77 | 0.10 | 1.453 | 1.337 | 123.27 | 24.7 |
| 9.2 | -0.72 | 0.35 | 0.62 | -0.25 | -0.43 | 0.13 | 3.76 | 3.03 | 2.15 | -0.29 | 0.42 | 0.26 | 1.237 | 1.202 | 112.12 | 22.8 |
| 9.3 | -0.05 | -0.06 | 0.99 | 0.02 | -0.33 | -0.12 | 2.96 | 2.86 | 1.93 | -0.32 | 0.28 | 0.19 | 1.203 | 1.074 | 101.21 | 19.9 |
| 9.4 | 0.11 | -0.11 | 1.24 | 0.06 | -0.35 | -0.19 | 2.63 | 2.17 | 1.90 | -0.13 | 0.20 | 0.03 | 1.158 | 0.964 | 91.87 | 18.3 |
| 9.5 | 0.44 | 0.28 | 1.51 | 0.02 | -0.25 | -0.16 | 2.32 | 1.78 | 1.99 | -0.11 | 0.11 | -0.15 | 1.204 | 0.843 | 81.12 | 14.7 |
| 9.6 | 0.75 | 0.56 | 1.60 | 0.03 | -0.23 | 0.01 | 2.23 | 1.79 | 2.28 | -0.10 | 0.22 | -0.22 | 1.281 | 0.819 | 79.73 | 13.3 |
| 9.7 | 1.03 | 0.62 | 1.57 | 0.02 | -0.41 | 0.13 | 2.47 | 1.85 | 2.49 | -0.12 | 0.20 | -0.14 | 1.338 | 0.848 | 83.35 | 14.1 |
| 9.8 | 0.75 | 0.57 | 1.47 | 0.13 | -0.49 | 0.11 | 2.77 | 1.74 | 2.92 | -0.15 | -0.03 | -0.02 | 1.337 | 0.925 | 91.92 | 15.9 |
| 9.9 | 0.49 | 0.69 | 0.67 | 0.20 | -0.30 | 0.04 | 2.58 | 1.62 | 3.25 | 0.00 | -0.21 | -0.03 | 1.260 | 0.986 | 98.89 | 17.0 |
| 10.0 | 0.38 | 0.77 | 0.00 | 0.11 | -0.19 | 0.07 | 2.44 | 1.64 | 2.59 | 0.08 | -0.19 | -0.04 | 1.149 | 0.967 | 98.06 | 17.3 |
| 10.1 | 0.34 | 0.77 | 0.14 | 0.07 | -0.07 | 0.06 | 2.26 | 1.61 | 1.99 | 0.08 | -0.21 | 0.04 | 1.099 | 0.890 | 91.07 | 15.6 |
| 10.2 | 0.30 | 0.82 | 0.34 | 0.05 | 0.07 | -0.04 | 2.20 | 1.58 | 1.85 | 0.10 | -0.07 | 0.02 | 1.101 | 0.852 | 88.13 | 14.4 |
| 10.3 | 0.08 | 0.82 | 0.32 | -0.02 | -0.06 | -0.04 | 2.10 | 1.63 | 1.84 | 0.10 | 0.06 | -0.05 | 1.074 | 0.865 | 90.32 | 15.1 |
| 10.4 | -0.02 | 0.73 | 0.23 | -0.02 | -0.12 | -0.04 | 1.59 | 1.55 | 1.64 | 0.05 | -0.02 | -0.08 | 0.984 | 0.809 | 85.31 | 14.9 |
| 10.5 | 0.35 | 0.78 | 0.30 | -0.01 | -0.08 | 0.00 | 1.32 | 1.49 | 1.49 | 0.08 | -0.05 | -0.13 | 0.996 | 0.719 | 76.49 | 11.7 |
| 10.6 | 0.61 | 0.77 | 0.27 | -0.08 | -0.05 | 0.05 | 1.37 | 1.43 | 1.33 | 0.08 | -0.03 | -0.11 | 1.008 | 0.683 | 73.40 | 10.7 |
| 10.7 | 0.60 | 0.84 | 0.39 | -0.09 | -0.07 | 0.07 | 1.50 | 1.40 | 1.14 | 0.01 | 0.00 | -0.07 | 1.023 | 0.660 | 71.53 | 9.9 |
| 10.8 | 0.59 | 0.79 | 0.51 | -0.06 | -0.11 | 0.05 | 1.32 | 1.44 | 1.07 | -0.02 | -0.03 | -0.03 | 1.013 | 0.631 | 69.04 | 9.1 |
| 10.9 | 0.86 | 0.75 | 0.59 | -0.06 | -0.11 | 0.00 | 1.37 | 1.34 | 1.02 | -0.02 | -0.09 | -0.05 | 1.041 | 0.595 | 65.73 | 8.0 |
| 11.0 | 0.74 | 0.80 | 0.68 | -0.04 | -0.05 | 0.01 | 1.66 | 1.27 | 0.98 | -0.07 | -0.13 | -0.10 | 1.057 | 0.616 | 68.69 | 8.3 |
| 11.1 | 0.43 | 0.86 | 0.72 | 0.04 | 0.03 | 0.05 | 1.45 | 1.24 | 0.99 | -0.07 | -0.14 | -0.09 | 1.015 | 0.603 | 67.80 | 8.4 |
| 11.2 | 0.58 | 0.91 | 0.73 | 0.07 | 0.11 | 0.02 | 1.21 | 1.30 | 0.95 | -0.02 | -0.08 | -0.08 | 1.028 | 0.561 | 63.69 | 7.3 |
| 11.3 | 0.62 | 0.82 | 0.72 | 0.05 | 0.10 | 0.03 | 1.22 | 1.36 | 0.90 | 0.03 | 0.02 | -0.11 | 1.021 | 0.567 | 64.94 | 7.3 |
| 11.4 | 0.70 | 0.71 | 0.78 | 0.02 | 0.06 | 0.06 | 1.07 | 1.27 | 0.77 | 0.03 | 0.05 | -0.11 | 1.000 | 0.518 | 59.90 | 6.3 |
| 11.5 | 0.85 | 0.69 | 0.90 | 0.01 | 0.04 | 0.07 | 1.12 | 1.18 | 0.73 | 0.03 | 0.05 | -0.13 | 1.027 | 0.491 | 57.21 | 5.7 |
| 11.6 | 0.86 | 0.69 | 0.99 | 0.00 | 0.04 | 0.12 | 1.14 | 1.06 | 0.73 | 0.02 | 0.06 | -0.12 | 1.034 | 0.472 | 55.48 | 5.4 |
| 11.7 | 0.95 | 0.77 | 1.07 | 0.00 | 0.04 | 0.14 | 1.14 | 1.00 | 0.76 | 0.01 | 0.09 | -0.08 | 1.065 | 0.454 | 53.82 | 4.9 |
| 11.8 | 0.98 | 0.77 | 1.04 | 0.02 | 0.02 | 0.14 | 1.22 | 0.99 | 0.79 | 0.00 | 0.14 | -0.06 | 1.071 | 0.468 | 55.94 | 5.2 |
| 11.9 | 1.05 | 0.78 | 1.08 | 0.04 | -0.03 | 0.14 | 1.34 | 0.89 | 0.70 | 0.01 | 0.17 | -0.05 | 1.083 | 0.451 | 54.42 | 4.9 |
| 12.0 | 0.84 | 0.85 | 1.17 | 0.05 | -0.09 | 0.16 | 1.61 | 0.85 | 0.71 | 0.04 | 0.16 | -0.02 | 1.090 | 0.485 | 58.99 | 5.7 |
| 12.1 | 0.49 | 0.88 | 1.21 | 0.04 | -0.14 | 0.14 | 1.46 | 0.82 | 0.73 | 0.06 | 0.14 | 0.03 | 1.044 | 0.481 | 58.98 | 6.1 |
| 12.2 | 0.39 | 0.92 | 1.25 | 0.03 | -0.18 | 0.09 | 1.20 | 0.80 | 0.72 | 0.08 | 0.10 | 0.06 | 1.025 | 0.443 | 54.82 | 5.8 |
| 12.3 | 0.42 | 0.94 | 1.32 | -0.01 | -0.17 | 0.03 | 0.98 | 0.76 | 0.74 | 0.11 | 0.04 | 0.02 | 1.028 | 0.402 | 50.17 | 5.1 |
| 12.4 | 0.53 | 0.99 | 1.34 | -0.06 | -0.17 | 0.05 | 0.81 | 0.72 | 0.80 | 0.08 | 0.03 | -0.04 | 1.046 | 0.372 | 46.74 | 4.2 |
| 12.5 | 0.66 | 1.07 | 1.34 | -0.06 | -0.18 | 0.08 | 0.77 | 0.71 | 0.82 | 0.04 | 0.00 | -0.04 | 1.073 | 0.356 | 45.12 | 3.7 |
| 12.6 | 0.73 | 1.10 | 1.33 | -0.05 | -0.16 | 0.10 | 0.73 | 0.72 | 0.82 | 0.02 | -0.02 | -0.03 | 1.083 | 0.349 | 44.63 | 3.4 |
| 12.7 | 0.83 | 1.14 | 1.37 | -0.02 | -0.17 | 0.11 | 0.71 | 0.69 | 0.76 | 0.03 | -0.04 | -0.01 | 1.103 | 0.327 | 42.11 | 3.0 |
| 12.8 | 0.86 | 1.21 | 1.46 | -0.04 | -0.15 | 0.10 | 0.75 | 0.71 | 0.76 | 0.04 | -0.06 | -0.01 | 1.132 | 0.326 | 42.33 | 3.0 |
| 12.9 | 0.86 | 1.22 | 1.54 | -0.04 | -0.15 | 0.10 | 0.70 | 0.74 | 0.80 | 0.03 | -0.06 | -0.04 | 1.145 | 0.327 | 42.74 | 3.1 |
| 13.0 | 0.93 | 1.25 | 1.61 | -0.05 | -0.16 | 0.15 | 0.63 | 0.71 | 0.85 | 0.04 | -0.10 | -0.05 | 1.167 | 0.313 | 41.27 | 2.9 |
| 13.1 | 1.04 | 1.33 | 1.74 | -0.07 | -0.14 | 0.24 | 0.64 | 0.75 | 0.93 | 0.02 | -0.14 | -0.02 | 1.213 | 0.318 | 42.22 | 3.2 |
| 13.2 | 1.10 | 1.35 | 1.87 | -0.05 | -0.12 | 0.28 | 0.70 | 0.81 | 1.21 | -0.01 | -0.18 | 0.13 | 1.253 | 0.362 | 48.46 | 3.9 |
| 13.3 | 1.11 | 1.34 | 1.66 | -0.03 | -0.06 | 0.15 | 0.74 | 0.88 | 1.63 | 0.01 | -0.21 | 0.28 | 1.248 | 0.433 | 58.43 | 4.8 |
| 13.4 | 1.11 | 1.27 | 1.11 | -0.03 | 0.03 | -0.03 | 0.76 | 0.87 | 1.69 | 0.00 | -0.19 | 0.22 | 1.176 | 0.470 | 63.84 | 5.3 |
| 13.5 | 1.11 | 1.31 | 0.89 | -0.03 | 0.05 | -0.04 | 0.76 | 0.81 | 1.32 | 0.02 | -0.12 | 0.10 | 1.133 | 0.425 | 58.20 | 4.5 |
| 13.6 | 1.10 | 1.37 | 0.93 | -0.05 | 0.05 | -0.02 | 0.77 | 0.87 | 1.14 | 0.00 | -0.11 | 0.11 | 1.138 | 0.406 | 56.01 | 4.1 |
| 13.7 | 1.08 | 1.34 | 0.92 | -0.03 | 0.06 | -0.05 | 0.73 | 0.90 | 1.00 | -0.01 | -0.06 | 0.09 | 1.124 | 0.390 | 54.12 | 3.8 |
| 13.8 | 1.13 | 1.38 | 1.01 | -0.03 | 0.04 | -0.05 | 0.68 | 0.90 | 0.86 | -0.01 | -0.05 | 0.04 | 1.140 | 0.357 | 49.87 | 3.2 |
| 14.0 | 1.23 | 1.21 | 1.21 | -0.01 | 0.03 | -0.05 | 0.70 | 0.99 | 0.88 | 0.01 | -0.03 | 0.03 | 1.163 | 0.368 | 52.24 | 3.4 |
| 14.5 | 1.27 | 1.20 | 1.20 | -0.06 | 0.00 | 0.09 | 0.79 | 0.89 | 0.82 | -0.02 | 0.00 | 0.00 | 1.163 | 0.359 | 52.79 | 3.3 |
| 15.0 | 1.25 | 1.33 | 1.22 | -0.04 | 0.02 | -0.07 | 0.82 | 0.89 | 0.98 | 0.01 | -0.05 | 0.09 | 1.187 | 0.377 | 57.36 | 3.7 |
| 15.5 | 1.33 | 1.21 | 1.27 | -0.05 | 0.02 | -0.04 | 0.80 | 0.90 | 0.84 | 0.05 | -0.02 | -0.06 | 1.183 | 0.359 | 56.37 | 3.3 |
| 16.0 | 1.46 | 1.38 | 1.36 | -0.06 | 0.03 | 0.04 | 0.90 | 0.77 | 0.92 | -0.04 | 0.03 | -0.02 | 1.234 | 0.351 | 56.86 | 3.5 |
| 16.5 | 1.32 | 1.40 | 1.39 | 0.02 | 0.00 | 0.03 | 1.12 | 0.85 | 0.91 | -0.02 | 0.02 | -0.03 | 1.234 | 0.389 | 65.01 | 4.0 |
| 17.0 | 1.31 | 1.54 | 1.53 | 0.02 | 0.04 | -0.05 | 1.03 | 0.97 | 1.01 | 0.02 | 0.05 | 0.04 | 1.271 | 0.393 | 67.71 | 4.3 |
| 17.5 | 1.29 | 1.50 | 1.49 | 0.00 | -0.01 | 0.02 | 1.11 | 1.25 | 1.11 | -0.02 | 0.04 | -0.01 | 1.277 | 0.453 | 80.40 | 5.3 |
| 18.0 | 1.31 | 1.21 | 1.30 | -0.02 | -0.01 | 0.03 | 1.15 | 1.28 | 1.23 | 0.04 | 0.01 | 0.04 | 1.232 | 0.496 | 90.48 | 5.7 |
| 18.5 | 1.15 | 1.18 | 1.17 | 0.00 | -0.05 | 0.04 | 1.13 | 1.15 | 1.19 | -0.01 | -0.02 | 0.02 | 1.187 | 0.488 | 91.52 | 5.4 |
| 19.0 | 1.13 | 1.14 | 1.15 | -0.02 | -0.01 | -0.02 | 1.10 | 1.24 | 1.19 | 0.01 | -0.01 | 0.07 | 1.179 | 0.499 | 96.02 | 5.6 |
| 19.5 | 1.11 | 0.99 | 1.04 | -0.05 | -0.02 | -0.03 | 1.13 | 1.19 | 1.22 | -0.02 | -0.02 | 0.02 | 1.145 | 0.515 | 101.76 | 5.9 |
| 20.0 | 1.07 | 0.99 | 1.02 | -0.01 | -0.01 | 0.01 | 1.17 | 1.15 | 1.21 | -0.04 | 0.01 | -0.01 | 1.139 | 0.516 | 104.64 | 5.9 |
| 20.5 | 1.02 | 0.95 | 0.97 | 0.03 | 0.00 | 0.01 | 1.18 | 1.13 | 1.15 | -0.01 | 0.02 | 0.01 | 1.117 | 0.516 | 107.15 | 5.9 |
| 21.0 | 0.95 | 0.97 | 1.00 | -0.01 | -0.02 | 0.01 | 1.31 | 1.13 | 1.15 | 0.01 | -0.06 | 0.00 | 1.122 | 0.534 | 113.62 | 6.3 |
| 21.5 | 0.76 | 1.00 | 0.92 | -0.03 | -0.11 | -0.04 | 1.19 | 1.09 | 1.21 | -0.04 | -0.02 | 0.04 | 1.086 | 0.537 | 116.97 | 6.5 |
| 22.0 | 0.81 | 1.00 | 0.83 | -0.01 | 0.04 | 0.07 | 1.30 | 1.33 | 1.30 | -0.05 | -0.05 | -0.01 | 1.110 | 0.591 | 131.74 | 7.6 |
| 22.5 | 0.68 | 0.86 | 0.72 | 0.04 | 0.03 | -0.01 | 1.31 | 1.43 | 1.35 | -0.01 | -0.02 | 0.00 | 1.075 | 0.634 | 144.63 | 8.7 |
| 23.0 | 0.55 | 0.56 | 0.54 | 0.00 | 0.00 | 0.02 | 1.26 | 1.41 | 1.38 | 0.00 | 0.01 | 0.02 | 1.002 | 0.674 | 157.07 | 10.2 |
| 23.5 | 0.35 | 0.23 | 0.39 | 0.00 | 0.01 | 0.00 | 1.06 | 1.15 | 1.10 | -0.03 | -0.01 | 0.02 | 0.859 | 0.644 | 153.31 | 11.3 |
| 24.0 | 0.30 | 0.34 | 0.37 | 0.03 | 0.02 | 0.01 | 1.05 | 1.07 | 1.15 | -0.01 | -0.01 | 0.06 | 0.861 | 0.634 | 154.11 | 10.9 |
| 24.5 | 0.26 | 0.28 | 0.27 | 0.01 | 0.00 | -0.03 | 0.80 | 0.84 | 0.85 | 0.00 | 0.00 | 0.01 | 0.756 | 0.548 | 136.15 | 10.6 |
| 25.0 | 0.25 | 0.26 | 0.23 | 0.00 | 0.01 | 0.01 | 0.80 | 0.82 | 0.77 | 0.00 | -0.03 | 0.02 | 0.735 | 0.540 | 136.91 | 11.0 |

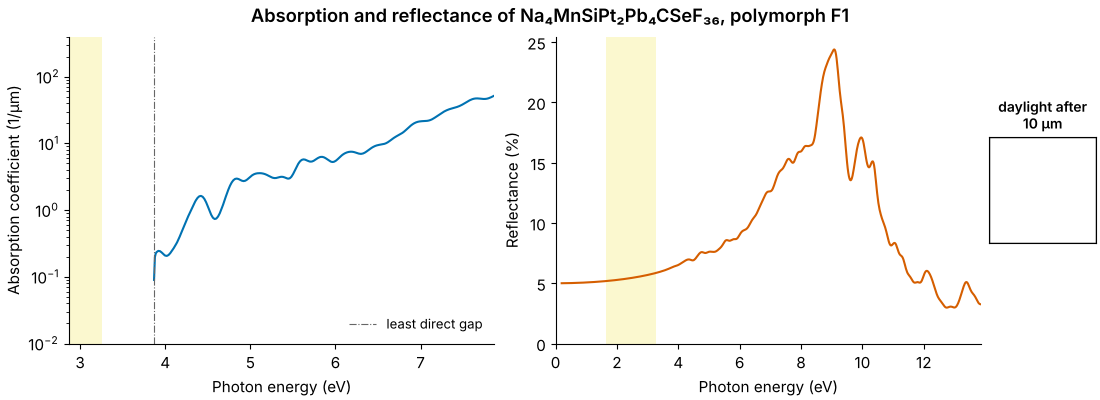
The absorption coefficient of the mean permittivity (left), and the reflectance face on as a mean over polarisations, smoothed by 0.05 eV (middle), moved up by 1.42 eV to HSE06's gap. Yellow marks the visible range. The square is the colour of daylight after 10 µm of the crystal, with no loss to reflection.

Daylight that has passed 10 µm of the crystal has the CIELAB coordinates L* 100, a* 0, b* 0, which is colourless. With no shift it has L* 97, a* -17, b* 91, which is yellow. Daylight and the eye are the CIE's standards, D65 and the observer of 1931. Excitons, which are left out, absorb below the gap, and so could colour it.

These are the most prominent peaks of the mean ε₂ between bands below 14 eV, after smoothing by 0.1 eV. The shares are those of the transitions within 0.25 eV of each, by the shells on which they start and end.

| Energy (eV) | ε₂ | Largest shares |
| --- | --- | --- |
| 8.82 | 4.30 | F p → Pt d 28%, F p → F p 23% and F p → Pb p 13% |
| 13.38 | 1.05 | F p → Pb p 24%, F p → F p 17% and F p → Pt s 15% |

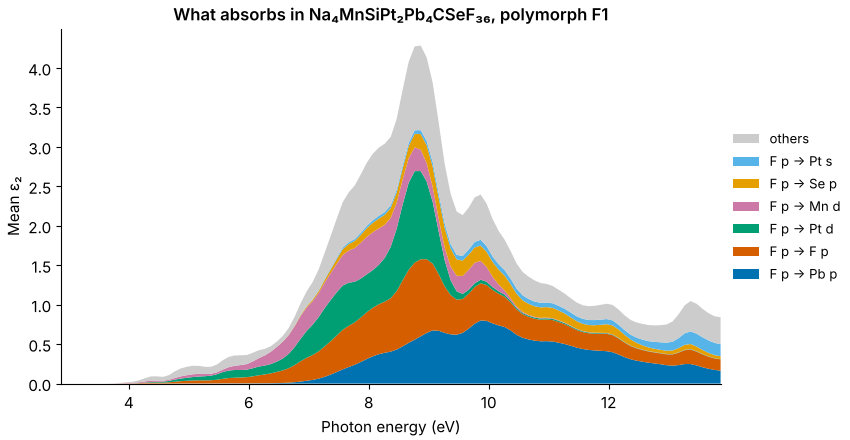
The mean ε₂, moved up by 1.42 eV to HSE06's gap, smoothed by 0.1 eV and split by the shells on which its transitions start and end. The shares are those at the coarser mesh's points, by the states' weights in the atoms' spheres.

#### Energy loss and films

A fast electron loses energy in proportion to −Im(1/ε), which peaks at a plasmon, where ε₁ passes through zero. A peak at which ε₁ stays far from zero comes from transitions between bands, and the main plasmon can lie above the range shown. Local fields, which are left out, move such peaks, and transitions above 30 eV count here only by their static part. The curve is highest near the end of its range, and isn't reliable there, since local fields can damp such a rise strongly and the calculated bands are running out.

A free-standing film of thickness d passes the share |(1 − r²) e^(iδ) / (1 − r² e^(2iδ))|² of the light, with r = (√ε − 1)/(√ε + 1) and δ = 2π √ε d/λ. The table gives it in %, for the mean permittivity.

| Wavelength (nm) | 50 nm | 200 nm | 1000 nm |
| --- | --- | --- | --- |
| 193 | 60.3 | 15.1 | 0.0 |
| 248 | 71.4 | 47.7 | 3.6 |
| 355 | 78.8 | 95.3 | 85.0 |
| 405 | 81.0 | 81.4 | 99.5 |
| 486 | 84.6 | 84.8 | 82.8 |
| 589 | 88.2 | 98.3 | 81.6 |
| 656 | 89.9 | 99.8 | 95.9 |
| 1064 | 95.6 | 82.9 | 99.9 |
| 1550 | 97.8 | 83.0 | 99.7 |
| 2500 | 99.1 | 89.9 | 89.3 |

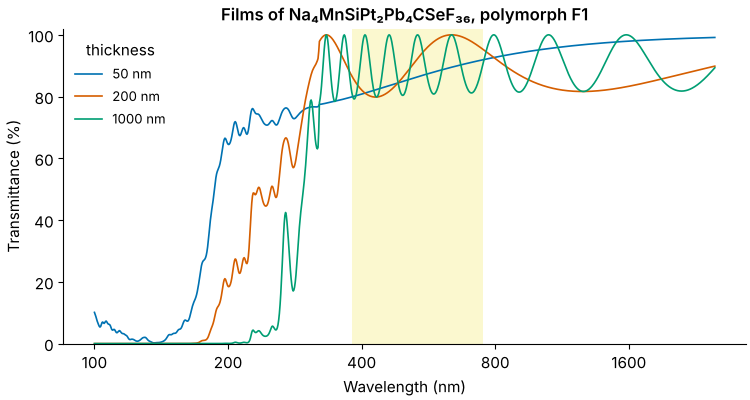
The transmittance of free-standing films of fine grains, with their interference fringes, moved up by 1.42 eV to HSE06's gap. Yellow marks the visible range.

#### Refractive index

Under the gap the principal indices are the roots of the tensor's eigenvalues, and the birefringence is the greatest less the least. The lattice's part, which lowers the index in the infrared, is left out.

| Wavelength (nm) | Least | Middle | Greatest | Mean | Birefringence |
| --- | --- | --- | --- | --- | --- |
| 355 | 1.632 | 1.657 | 1.661 | 1.650 | 0.030 |
| 405 | 1.611 | 1.635 | 1.641 | 1.629 | 0.030 |
| 486 | 1.593 | 1.617 | 1.622 | 1.611 | 0.029 |
| 589 | 1.582 | 1.604 | 1.610 | 1.599 | 0.028 |
| 656 | 1.577 | 1.600 | 1.606 | 1.594 | 0.028 |
| 1064 | 1.566 | 1.588 | 1.594 | 1.583 | 0.028 |
| 1550 | 1.563 | 1.584 | 1.590 | 1.579 | 0.027 |
| 2500 | 1.561 | 1.582 | 1.588 | 1.577 | 0.027 |
| 5000 | 1.560 | 1.581 | 1.588 | 1.576 | 0.027 |

The Abbe number is (n₅₈₉ − 1)/(n₄₈₆ − n₆₅₆) = 0.5988/0.01659 = 36. Infrared phonons and excitons, which are missing, would both lower it.

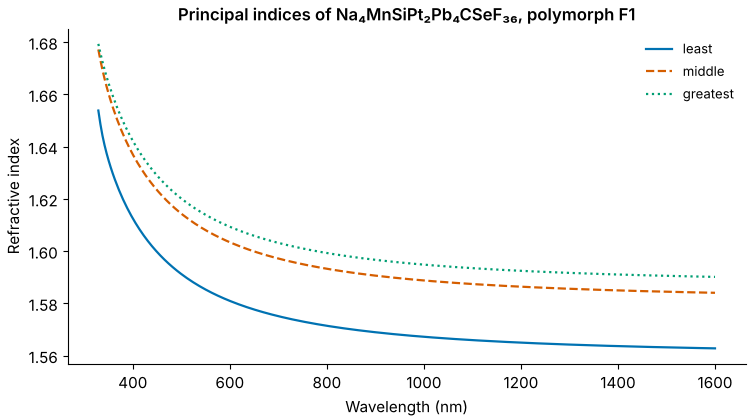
The three principal refractive indices where the crystal doesn't absorb by direct transitions, moved up by 1.42 eV to HSE06's gap. The lattice's part is left out.

Up to 2.90 eV the mean permittivity fits Sellmeier's form n² = 1.6710 + 0.8133 λ²/(λ² − 0.02821), with λ in µm, and misses by 4.6e-05 as a root mean square. From it come the group index, n − λ dn/dλ, and the dispersion of the group velocity, λ³/(2πc²) d²n/dλ². The lattice's part, which turns the dispersion negative in the infrared, is left out.

| Wavelength (nm) | Index | Group index | Dispersion (fs²/mm) |
| --- | --- | --- | --- |
| 486 | 1.611 | 1.689 | 234 |
| 589 | 1.599 | 1.648 | 170 |
| 656 | 1.594 | 1.632 | 145 |
| 1064 | 1.583 | 1.596 | 79 |
| 1550 | 1.579 | 1.585 | 52 |
| 2500 | 1.577 | 1.580 | 31 |

#### As a solar absorber

A film of thickness d with a mirror behind it absorbs the share 1 − exp(−2αd) of each energy in the standard spectrum AM1.5G (ASTM G173, 1000 W/m²), which gives its short-circuit current J. Its dark current is taken as the emission of a perfect absorber with its gap of 3.8684 eV, without spin–orbit coupling, at 300 K: J₀ = 2πq (kT)³ (x² + 2x + 2) exp(−x)/(h³c²) = 6.41e-59 mA/cm², with q the electron's charge and x the gap over kT. So a weak edge lowers the current, and isn't allowed to raise the open-circuit voltage, V = kT ln(J/J₀ + 1)/q. The efficiency is the greatest power on the diode's curve, J × V × the fill factor, over the sunlight's. All the sunlight above the gap would give 0.0 mA/cm² and 0.1%, which is Shockley and Queisser's limit. Defects, reflection and transport are left out.

| Thickness (nm) | J (mA/cm²) | Share of the light above the gap (%) | V (V) | Fill factor | Efficiency (%) |
| --- | --- | --- | --- | --- | --- |
| 50 | 0.00 | 2 | 3.283 | 0.954 | 0.0 |
| 100 | 0.00 | 4 | 3.301 | 0.954 | 0.0 |
| 200 | 0.00 | 8 | 3.318 | 0.955 | 0.0 |
| 500 | 0.01 | 20 | 3.340 | 0.955 | 0.0 |
| 1000 | 0.01 | 36 | 3.355 | 0.955 | 0.0 |
| 2000 | 0.02 | 58 | 3.368 | 0.955 | 0.1 |
| 5000 | 0.04 | 88 | 3.379 | 0.955 | 0.1 |

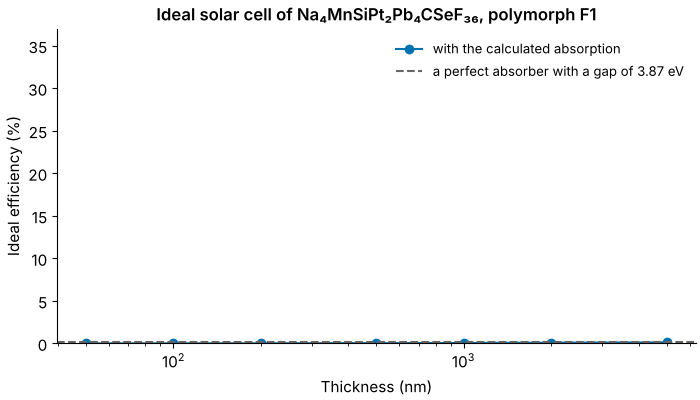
An ideal solar cell's efficiency against the film's thickness, with two passes of the light and a perfect absorber's dark current.

#### Error bars

Each value was found again from the coarser mesh's spectrum, and with the gap raised by its own error bar. Its error bar is the root of the sum of the two changes' squares. That covers the sampling of the Brillouin zone alone. The last column has each value with r²SCAN+rVV10+U's own gap, and so shows how much it hangs on the functional. Neither covers excitons, local fields or the lattice's motion.

|  | Finer mesh | Coarser mesh | Gap raised by its error bar | ± | With no shift |
| --- | --- | --- | --- | --- | --- |
| Mean electronic permittivity after the shift | 2.484 | 2.482 | 2.484 | 0.003 | 2.714 |
| Least principal permittivity | 2.434 | 2.425 | 2.433 | 0.009 | 2.653 |
| Greatest principal permittivity | 2.519 | 2.519 | 2.519 | 0.000 | 2.756 |
| Mean index at 589 nm | 1.5988 | 1.5978 | 1.5987 | 0.0010 | 1.6911 |
| Birefringence at 589 nm without local fields | 0.0284 | 0.0318 | 0.0284 | 0.0033 | 0.0317 |
| Abbe number | 36.1 | 36.3 | 36.1 | 0.3 | – |
| Energy at which absorption first reaches 1 per µm (eV) | 4.303 | 4.312 | 4.305 | 0.009 | 2.959 |
| Absorption 0.5 eV above the least direct gap (1/µm) | 1.46 | 1.38 | 1.46 | 0.08 | 0.97 |
| Absorption 1 eV above the least direct gap (1/µm) | 2.89 | 3.08 | 2.89 | 0.18 | 2.02 |
| Ideal solar efficiency of a 500 nm film (%) | 0.03 | 0.02 | 0.03 | 0.01 | 4.82 |
| Ideal solar efficiency of a 2 µm film (%) | 0.08 | 0.06 | 0.08 | 0.02 | 9.34 |
| Solar limit of a perfect absorber with the same gap (%) | 0.14 | 0.14 | 0.13 | 0.00 | 13.49 |
| Reflectance at 589 nm (%) | 5.31 | 5.30 | 5.31 | 0.01 | 6.60 |

The error bar of HSE06's gaps is the 0.0025 eV between its two meshes, and covers the mesh alone.

#### Limits

The shift rests on HSE06. Another hybrid can give another gap, which the error bars don't cover.

Local fields differ between the axes, so they can change the birefringence by far more than its error bar here. A self-consistent response to a field includes them, and this spectrum doesn't.

Gaussians at a few k-points give the absorption just above the edge as separate bumps, and what they spill under the least direct gap is cut from ε₂ but kept in ε₁. So the onset and any thin film's efficiency are rough.

Transitions within an open shell (d–d or f–f), which are weak but can set a crystal's colour, aren't described by independent electrons. Nor are the multiplets and the pull of a hole left in such a shell, so an edge that starts on one is rough.

```

mean index at 589 nm: 1.650, not 1.599 (3% more)
local fields are still left out, and the other values, tables and pictures keep the first bands
wall time: 3437 s on 16 CPU cores (Intel(R) Xeon(R) Processor)
```

Further known sources of error: the limited number of empty bands.

## Carrier masses of Na4MnSiPt2Pb4CSeF36 (F1)

The bands are VASP's, in r²SCAN, with a Hubbard U where the polymorph has one.

The values are those of state F1-1, which stands for the polymorph.

### The bands

The cell, in Å, is the one relaxed in r²SCAN+rVV10, with 50 atoms. Tensors below are in its Cartesian frame, directions in square brackets are the nearest short multiples of its vectors, within 8°, and k-points are fractions of its reciprocal vectors.

```
    7.7852    -0.0003    -0.0003
   -2.6272     9.3778    -0.0003
   -2.6167    -4.5737     9.1454
```

The density was found in r²SCAN+U without spin–orbit coupling, in VASP 6.6.1 (patched build r10), with plane waves to 500 eV on a 4×3×3 mesh. rVV10, which serves the forces, is left out. The energy settled before the density had, so the run was started again from its orbitals, which is the second block of iterations. U − J is 2.5 eV on Mn d, as fixed by matching HSE06's moment in polymorph F3. The moments were started parallel, which needn't be the lowest order, and the cell ended with 3.0 μB. That state is kept at every temperature. That parts the two spins' edges by 0 meV for holes and 520 meV for electrons. Once heat disorders the moments both spins would count alike, which can double a band's effective density of states and add up to (k/e) ln 2 to the size of its Seebeck coefficient.

VASP printed these iterations, with the energy, its change and the residuals:

```
       N       E                     dE             d eps       ncg     rms          rms(c)
DAV:   1     0.913086714857E+04    0.91309E+04   -0.18774E+05 24780   0.219E+03
DAV:   2     0.162762867363E+04   -0.75032E+04   -0.69487E+04 24705   0.105E+03
DAV:   3    -0.466177053366E+03   -0.20938E+04   -0.19806E+04 30015   0.525E+02
DAV:   4    -0.800723874706E+03   -0.33455E+03   -0.32752E+03 36015   0.252E+02
DAV:   5    -0.815249815037E+03   -0.14526E+02   -0.14246E+02 35070   0.551E+01
DAV:   6    -0.816270634461E+03   -0.10208E+01   -0.10136E+01 34050   0.136E+01    0.861E+01
DAV:   7    -0.633345218117E+03    0.18293E+03   -0.58037E+01 30720   0.486E+01    0.619E+01
DAV:   8    -0.623601456700E+03    0.97438E+01   -0.85760E+01 36480   0.574E+01    0.464E+01
DAV:   9    -0.623448292830E+03    0.15316E+00   -0.80248E+00 31965   0.195E+01    0.466E+01
DAV:  10    -0.627335307639E+03   -0.38870E+01   -0.44874E+00 36240   0.254E+01    0.330E+01
DAV:  11    -0.622633118408E+03    0.47022E+01   -0.10222E+01 31920   0.424E+01    0.158E+01
DAV:  12    -0.622594674765E+03    0.38444E-01   -0.24778E+00 34845   0.805E+00    0.460E+00
DAV:  13    -0.622586741516E+03    0.79332E-02   -0.22366E-01 33600   0.247E+00    0.225E+00
DAV:  14    -0.622588346001E+03   -0.16045E-02   -0.28869E-02 37560   0.137E+00    0.172E+00
DAV:  15    -0.622587978925E+03    0.36708E-03   -0.14727E-02 36000   0.788E-01    0.824E-01
DAV:  16    -0.622588261713E+03   -0.28279E-03   -0.56374E-03 34095   0.574E-01    0.235E-01
DAV:  17    -0.622588378258E+03   -0.11655E-03   -0.24758E-03 33555   0.332E-01    0.227E-01
DAV:  18    -0.622588086034E+03    0.29222E-03   -0.29087E-04 18555   0.148E-01    0.104E-01
DAV:  19    -0.622587995294E+03    0.90740E-04   -0.64421E-04 23580   0.158E-01    0.745E-02
DAV:  20    -0.622587920738E+03    0.74556E-04   -0.87669E-05 13560   0.106E-01    0.490E-02
DAV:  21    -0.622587915982E+03    0.47557E-05   -0.65011E-05 13455   0.830E-02
   1 F= -.62258792E+03 E0= -.62258792E+03  d E =-.350542E-41  mag=     3.0000
       N       E                     dE             d eps       ncg     rms          rms(c)
DAV:   1    -0.622587973200E+03   -0.62259E+03   -0.78353E-05 15060   0.136E-01    0.242E-02
DAV:   2    -0.622587976502E+03   -0.33020E-05   -0.70039E-05 12345   0.100E-01    0.100E-02
DAV:   3    -0.622587977797E+03   -0.12955E-05   -0.44948E-05 11430   0.508E-02    0.657E-03
DAV:   4    -0.622587978745E+03   -0.94779E-06   -0.21818E-05 11385   0.477E-02    0.419E-03
DAV:   5    -0.622587979260E+03   -0.51550E-06   -0.16082E-05 11400   0.295E-02    0.338E-03
DAV:   6    -0.622587979254E+03    0.63810E-08   -0.85771E-06 11400   0.321E-02    0.261E-03
DAV:   7    -0.622587979912E+03   -0.65772E-06   -0.54237E-06 11400   0.202E-02    0.175E-03
DAV:   8    -0.622587980396E+03   -0.48456E-06   -0.36673E-06 11400   0.173E-02    0.113E-03
DAV:   9    -0.622587980930E+03   -0.53397E-06   -0.25218E-06 11400   0.140E-02    0.820E-04
DAV:  10    -0.622587981129E+03   -0.19927E-06   -0.18656E-06 11400   0.123E-02    0.592E-04
DAV:  11    -0.622587980959E+03    0.17055E-06   -0.12912E-06 11400   0.104E-02    0.414E-04
DAV:  12    -0.622587980919E+03    0.40047E-07   -0.96163E-07 11400   0.856E-03    0.315E-04
DAV:  13    -0.622587980970E+03   -0.51339E-07   -0.75534E-07 11400   0.759E-03    0.424E-04
DAV:  14    -0.622587980986E+03   -0.15440E-07   -0.58393E-07 11400   0.663E-03    0.519E-04
DAV:  15    -0.622587981021E+03   -0.35565E-07   -0.53505E-07 11400   0.584E-03    0.497E-04
DAV:  16    -0.622587981025E+03   -0.35434E-08   -0.38839E-07 11400   0.550E-03    0.543E-04
DAV:  17    -0.622587981046E+03   -0.21406E-07   -0.30821E-07 11400   0.474E-03    0.573E-04
DAV:  18    -0.622587981083E+03   -0.37056E-07   -0.23396E-07 11400   0.407E-03    0.608E-04
DAV:  19    -0.622587981143E+03   -0.59576E-07   -0.19039E-07 11400   0.370E-03    0.584E-04
DAV:  20    -0.622587981175E+03   -0.32582E-07   -0.14296E-07 11400   0.308E-03
   1 F= -.62258798E+03 E0= -.62258798E+03  d E =-.463271E-42  mag=     3.0000
```

Transport needs the bands' slopes within a few kT of each edge, which a uniform mesh smooths over where a valley is narrow. So the levels were found on a 6×6×6 mesh. No band bends sharply enough near an edge to need a finer spacing there. The mesh has 112 distinct k-points. 18 valence and 13 conduction levels come within 1.2 eV of the edges, and BoltzTraP2 fitted each by a Fourier series that reaches 101 Å in real space. The density, the levels and the fit took 6473 s on 60 CPUs (AMD EPYC).

These are the levels in eV that VASP returned at those k-points, beginning with the nearest to either edge. V1 is the highest valence level and C1 the lowest conduction level.

| k | V3 | V2 | V1 | C1 | C2 | C3 |
| --- | --- | --- | --- | --- | --- | --- |
| (0, 0.5, 0) | 0.0636 | 0.1025 | 0.1027 | 2.5599 | 2.7406 | 3.1056 |
| (0.5, 0, 0.5) | 0.0537 | 0.0916 | 0.0954 | 2.5504 | 2.7347 | 3.0731 |
| (0.333, −0.167, −0.333) | 0.0415 | 0.0965 | 0.0992 | 2.5507 | 2.7360 | 3.0862 |
| (0.333, 0, 0.5) | 0.0508 | 0.0929 | 0.0956 | 2.5510 | 2.7360 | 3.0845 |
| (0.167, −0.167, −0.333) | 0.0396 | 0.0971 | 0.0983 | 2.5521 | 2.7385 | 3.1068 |
| (0.5, 0.167, 0.333) | 0.0503 | 0.0937 | 0.0967 | 2.5521 | 2.7345 | 3.0726 |
| (0.167, 0, 0.5) | 0.0456 | 0.0941 | 0.0948 | 2.5524 | 2.7381 | 3.1062 |
| (0.333, −0.333, −0.333) | 0.0396 | 0.0988 | 0.1003 | 2.5524 | 2.7369 | 3.0838 |
| (0.333, −0.167, 0.5) | 0.0403 | 0.0975 | 0.0989 | 2.5524 | 2.7370 | 3.0862 |
| (0.5, 0.167, 0.5) | 0.0500 | 0.0918 | 0.0948 | 2.5524 | 2.7355 | 3.0729 |
| (0.167, −0.333, −0.333) | 0.0427 | 0.1000 | 0.1003 | 2.5551 | 2.7397 | 3.1022 |
| (0.167, −0.333, −0.167) | 0.0477 | 0.0991 | 0.1003 | 2.5554 | 2.7387 | 3.1020 |
| (0.167, 0.5, −0.167) | 0.0556 | 0.0996 | 0.1000 | 2.5590 | 2.7399 | 3.0970 |
| (0.167, 0.5, 0) | 0.0607 | 0.0994 | 0.0998 | 2.5591 | 2.7389 | 3.0976 |
| (0, 0, 0.5) | 0.0422 | 0.0942 | 0.0942 | 2.5531 | 2.7389 | 3.1164 |
| (0, 0.333, 0.167) | 0.0586 | 0.0993 | 0.0996 | 2.5582 | 2.7401 | 3.1079 |
| (0.5, 0.333, 0.333) | 0.0473 | 0.0932 | 0.0953 | 2.5537 | 2.7353 | 3.0723 |
| (0.333, −0.333, −0.167) | 0.0430 | 0.0969 | 0.0988 | 2.5541 | 2.7358 | 3.0836 |
| (0, 0.5, 0.167) | 0.0642 | 0.0985 | 0.0987 | 2.5617 | 2.7410 | 3.1066 |
| (0.167, −0.167, 0.5) | 0.0359 | 0.0970 | 0.0970 | 2.5546 | 2.7391 | 3.1071 |
| (0.333, 0.167, 0.5) | 0.0578 | 0.0862 | 0.0893 | 2.5546 | 2.7366 | 3.0820 |
| (0.333, 0, −0.333) | 0.0490 | 0.0869 | 0.0903 | 2.5547 | 2.7365 | 3.0847 |
| (0, 0.167, 0.333) | 0.0475 | 0.0955 | 0.0956 | 2.5548 | 2.7393 | 3.1132 |
| (0.333, 0.167, 0.333) | 0.0583 | 0.0923 | 0.0939 | 2.5548 | 2.7357 | 3.0810 |
| (0.5, 0, 0.333) | 0.0535 | 0.0886 | 0.0915 | 2.5551 | 2.7356 | 3.0724 |
| (0.5, 0.333, 0.167) | 0.0493 | 0.0942 | 0.0955 | 2.5555 | 2.7346 | 3.0711 |
| (0.167, 0, −0.333) | 0.0459 | 0.0868 | 0.0892 | 2.5557 | 2.7388 | 3.1074 |
| (0.333, 0.5, −0.167) | 0.0497 | 0.0960 | 0.0969 | 2.5567 | 2.7371 | 3.0793 |
| (0, 0.333, 0.333) | 0.0579 | 0.0964 | 0.0967 | 2.5588 | 2.7405 | 3.1093 |
| (0.167, 0.167, 0.333) | 0.0575 | 0.0933 | 0.0935 | 2.5562 | 2.7380 | 3.1012 |
| (0.167, 0.333, 0.167) | 0.0648 | 0.0962 | 0.0964 | 2.5595 | 2.7385 | 3.0974 |
| (0.5, 0.333, 0.5) | 0.0446 | 0.0905 | 0.0921 | 2.5564 | 2.7370 | 3.0724 |
| (0, 0.167, 0.5) | 0.0474 | 0.0922 | 0.0922 | 2.5566 | 2.7398 | 3.1148 |
| (0.167, 0.167, 0.5) | 0.0587 | 0.0868 | 0.0883 | 2.5566 | 2.7388 | 3.1027 |
| (0.333, 0, 0.333) | 0.0503 | 0.0922 | 0.0932 | 2.5566 | 2.7367 | 3.0836 |
| (0.333, −0.333, 0.5) | 0.0359 | 0.0950 | 0.0955 | 2.5571 | 2.7385 | 3.0847 |
| (0, 0, 0.333) | 0.0426 | 0.0886 | 0.0893 | 2.5572 | 2.7394 | 3.1172 |
| (0.5, 0.5, 0) | 0.0516 | 0.0924 | 0.0928 | 2.5572 | 2.7347 | 3.0701 |
| (0.333, 0.5, 0) | 0.0544 | 0.0948 | 0.0953 | 2.5578 | 2.7360 | 3.0797 |
| (0.333, 0.333, 0.333) | 0.0592 | 0.0886 | 0.0898 | 2.5575 | 2.7365 | 3.0806 |
| (0.333, −0.167, −0.167) | 0.0397 | 0.0907 | 0.0932 | 2.5576 | 2.7362 | 3.0861 |
| (0.5, 0.5, 0.167) | 0.0498 | 0.0911 | 0.0917 | 2.5576 | 2.7355 | 3.0708 |
| (0.167, 0, 0.333) | 0.0424 | 0.0920 | 0.0920 | 2.5577 | 2.7385 | 3.1057 |
| (0.167, −0.167, −0.167) | 0.0409 | 0.0895 | 0.0919 | 2.5581 | 2.7387 | 3.1081 |
| (0.5, 0.5, 0.333) | 0.0452 | 0.0895 | 0.0903 | 2.5581 | 2.7369 | 3.0718 |
| (0.333, 0.333, 0.167) | 0.0598 | 0.0938 | 0.0940 | 2.5582 | 2.7358 | 3.0788 |
| (0.333, 0.5, −0.333) | 0.0450 | 0.0930 | 0.0937 | 2.5582 | 2.7385 | 3.0802 |
| (0.5, 0.5, 0.5) | 0.0426 | 0.0891 | 0.0899 | 2.5583 | 2.7376 | 3.0721 |
| (0, 0.333, 0) | 0.0613 | 0.0935 | 0.0942 | 2.5624 | 2.7407 | 3.1087 |
| (0.167, 0.333, 0) | 0.0622 | 0.0938 | 0.0942 | 2.5623 | 2.7396 | 3.0964 |
| (0.5, 0.167, 0.167) | 0.0500 | 0.0905 | 0.0919 | 2.5589 | 2.7353 | 3.0712 |
| (0.167, 0.5, −0.333) | 0.0535 | 0.0934 | 0.0935 | 2.5621 | 2.7412 | 3.0985 |
| (0.167, −0.333, 0.5) | 0.0406 | 0.0932 | 0.0935 | 2.5610 | 2.7408 | 3.1043 |
| (0.333, 0.333, 0.5) | 0.0567 | 0.0830 | 0.0844 | 2.5595 | 2.7382 | 3.0807 |
| (0.5, 0.167, −0.333) | 0.0492 | 0.0866 | 0.0883 | 2.5597 | 2.7373 | 3.0721 |
| (0.167, −0.333, 0) | 0.0518 | 0.0916 | 0.0929 | 2.5614 | 2.7389 | 3.1038 |
| (0.167, 0.333, 0.333) | 0.0665 | 0.0907 | 0.0907 | 2.5599 | 2.7390 | 3.0993 |
| (0, 0.167, 0.167) | 0.0494 | 0.0885 | 0.0898 | 2.5601 | 2.7399 | 3.1138 |
| (0.5, 0.333, 0) | 0.0493 | 0.0912 | 0.0914 | 2.5602 | 2.7355 | 3.0702 |
| (0.167, 0.5, 0.167) | 0.0647 | 0.0923 | 0.0925 | 2.5624 | 2.7390 | 3.0997 |
| (0.333, 0.5, 0.167) | 0.0552 | 0.0892 | 0.0892 | 2.5604 | 2.7365 | 3.0813 |
| (0.333, 0.333, 0) | 0.0581 | 0.0922 | 0.0923 | 2.5610 | 2.7370 | 3.0774 |
| (0.333, −0.333, 0) | 0.0437 | 0.0912 | 0.0921 | 2.5605 | 2.7363 | 3.0840 |
| (0.333, 0.167, −0.333) | 0.0571 | 0.0778 | 0.0809 | 2.5606 | 2.7382 | 3.0813 |
| (0.333, 0.5, 0.5) | 0.0451 | 0.0880 | 0.0882 | 2.5608 | 2.7390 | 3.0818 |
| (0.333, −0.167, 0.333) | 0.0369 | 0.0918 | 0.0919 | 2.5610 | 2.7382 | 3.0860 |
| (0.333, 0.167, 0.167) | 0.0579 | 0.0897 | 0.0900 | 2.5609 | 2.7366 | 3.0794 |
| (0.5, 0.333, −0.333) | 0.0439 | 0.0878 | 0.0883 | 2.5611 | 2.7379 | 3.0717 |
| (0.167, 0.167, 0.167) | 0.0558 | 0.0891 | 0.0894 | 2.5616 | 2.7388 | 3.1002 |
| (0.333, 0.5, 0.333) | 0.0507 | 0.0853 | 0.0854 | 2.5619 | 2.7380 | 3.0825 |
| (0, 0.5, 0.333) | 0.0652 | 0.0902 | 0.0907 | 2.5654 | 2.7420 | 3.1088 |
| (0.333, 0.333, −0.333) | 0.0541 | 0.0830 | 0.0839 | 2.5625 | 2.7393 | 3.0792 |
| (0.167, 0.167, −0.333) | 0.0584 | 0.0763 | 0.0792 | 2.5626 | 2.7403 | 3.1032 |
| (0.5, 0.333, −0.167) | 0.0468 | 0.0875 | 0.0877 | 2.5630 | 2.7372 | 3.0707 |
| (0.167, 0.333, 0.5) | 0.0661 | 0.0818 | 0.0823 | 2.5631 | 2.7406 | 3.1002 |
| (0.167, −0.167, 0.333) | 0.0333 | 0.0891 | 0.0891 | 2.5632 | 2.7399 | 3.1086 |
| (0.333, 0.333, −0.167) | 0.0550 | 0.0871 | 0.0876 | 2.5632 | 2.7387 | 3.0777 |
| (0.333, −0.333, 0.333) | 0.0360 | 0.0885 | 0.0888 | 2.5636 | 2.7389 | 3.0854 |
| (0, 0.333, 0.5) | 0.0591 | 0.0880 | 0.0880 | 2.5637 | 2.7416 | 3.1114 |
| (0, 0.167, −0.333) | 0.0486 | 0.0819 | 0.0831 | 2.5638 | 2.7409 | 3.1166 |
| (0.333, 0, −0.167) | 0.0462 | 0.0799 | 0.0824 | 2.5640 | 2.7379 | 3.0839 |
| (0.167, 0, −0.167) | 0.0427 | 0.0785 | 0.0817 | 2.5644 | 2.7398 | 3.1081 |
| (0.5, 0, 0.167) | 0.0532 | 0.0816 | 0.0826 | 2.5646 | 2.7371 | 3.0710 |
| (0.167, 0.5, 0.5) | 0.0565 | 0.0861 | 0.0865 | 2.5653 | 2.7415 | 3.1008 |
| (0.167, 0.5, 0.333) | 0.0631 | 0.0848 | 0.0852 | 2.5654 | 2.7404 | 3.1013 |
| (0.333, −0.333, 0.167) | 0.0405 | 0.0865 | 0.0866 | 2.5654 | 2.7377 | 3.0849 |
| (0.167, 0.333, −0.167) | 0.0616 | 0.0865 | 0.0868 | 2.5655 | 2.7411 | 3.0972 |
| (0, 0, 0.167) | 0.0427 | 0.0783 | 0.0807 | 2.5656 | 2.7406 | 3.1190 |
| (0.167, 0.333, −0.333) | 0.0639 | 0.0802 | 0.0804 | 2.5659 | 2.7416 | 3.0991 |
| (0.333, 0, 0.167) | 0.0473 | 0.0843 | 0.0844 | 2.5659 | 2.7379 | 3.0827 |
| (0.5, 0.167, 0) | 0.0494 | 0.0844 | 0.0844 | 2.5662 | 2.7370 | 3.0703 |
| (0.333, −0.167, 0) | 0.0366 | 0.0850 | 0.0860 | 2.5663 | 2.7375 | 3.0858 |
| (0, 0.5, 0.5) | 0.0651 | 0.0862 | 0.0864 | 2.5673 | 2.7426 | 3.1098 |
| (0.167, 0, 0.167) | 0.0397 | 0.0825 | 0.0833 | 2.5666 | 2.7396 | 3.1065 |
| (0.5, 0.167, −0.167) | 0.0487 | 0.0825 | 0.0827 | 2.5666 | 2.7380 | 3.0708 |
| (0.167, −0.167, 0) | 0.0385 | 0.0823 | 0.0845 | 2.5668 | 2.7395 | 3.1095 |
| (0.333, 0.167, −0.167) | 0.0570 | 0.0749 | 0.0765 | 2.5669 | 2.7391 | 3.0798 |
| (0.333, 0.167, 0) | 0.0571 | 0.0807 | 0.0810 | 2.5670 | 2.7383 | 3.0788 |
| (0.167, −0.333, 0.333) | 0.0443 | 0.0857 | 0.0857 | 2.5671 | 2.7408 | 3.1061 |
| (0, 0.167, 0) | 0.0515 | 0.0784 | 0.0807 | 2.5673 | 2.7411 | 3.1158 |
| (0, 0.333, −0.167) | 0.0644 | 0.0843 | 0.0846 | 2.5673 | 2.7417 | 3.1109 |
| (0.167, −0.333, 0.167) | 0.0507 | 0.0845 | 0.0851 | 2.5673 | 2.7399 | 3.1058 |
| (0.333, −0.167, 0.167) | 0.0349 | 0.0851 | 0.0851 | 2.5681 | 2.7385 | 3.0857 |
| (0.167, 0.167, 0) | 0.0560 | 0.0785 | 0.0799 | 2.5677 | 2.7403 | 3.1009 |
| (0, 0.333, −0.333) | 0.0626 | 0.0813 | 0.0817 | 2.5679 | 2.7422 | 3.1122 |
| (0.167, 0.167, −0.167) | 0.0577 | 0.0722 | 0.0749 | 2.5682 | 2.7410 | 3.1024 |
| (0, 0.167, −0.167) | 0.0508 | 0.0753 | 0.0777 | 2.5693 | 2.7416 | 3.1172 |
| (0.167, −0.167, 0.167) | 0.0345 | 0.0817 | 0.0828 | 2.5694 | 2.7401 | 3.1097 |
| (0.5, 0, 0) | 0.0529 | 0.0774 | 0.0776 | 2.5694 | 2.7378 | 3.0702 |
| (0.333, 0, 0) | 0.0453 | 0.0781 | 0.0789 | 2.5697 | 2.7386 | 3.0829 |
| (0, 0, 0) | 0.0426 | 0.0739 | 0.0772 | 2.5699 | 2.7412 | 3.1200 |
| (0.167, 0, 0) | 0.0397 | 0.0763 | 0.0786 | 2.5699 | 2.7402 | 3.1077 |

BoltzTraP2 returned 0.1027 eV for the valence band's top and 2.5501 eV for the conduction band's bottom. Their difference is a gap of 2.447 eV, against 2.517 eV in the run that relaxed the cell, which had rVV10 and other settings, and no Hubbard term. The gap is left as it is, with no hybrid's correction.

A series can swing between its points, so 40 further k-points beside the edges were calculated and kept out of the fit:

| k | V1 calculated | V1 fitted | C1 calculated | C1 fitted |
| --- | --- | --- | --- | --- |
| (0.005, 0.322, 0.155) | 0.0990 | 0.0989 | 2.5584 | 2.5584 |
| (−0.026, 0.325, 0.212) | 0.0998 | 0.0998 | 2.5572 | 2.5572 |
| (−0.016, 0.365, 0.136) | 0.1007 | 0.1007 | 2.5585 | 2.5585 |
| (−0.068, 0.392, 0.273) | 0.0996 | 0.0997 | 2.5586 | 2.5585 |
| (0.005, 0.488, −0.012) | 0.1026 | 0.1026 | 2.5599 | 2.5600 |
| (−0.026, 0.491, 0.045) | 0.1026 | 0.1026 | 2.5598 | 2.5598 |
| (−0.016, −0.468, −0.031) | 0.1025 | 0.1025 | 2.5598 | 2.5599 |
| (−0.068, −0.441, 0.106) | 0.0989 | 0.0987 | 2.5617 | 2.5617 |
| (0.171, −0.012, 0.488) | 0.0953 | 0.0953 | 2.5524 | 2.5524 |
| (0.14, −0.009, −0.455) | 0.0942 | 0.0941 | 2.5525 | 2.5525 |
| (0.15, 0.032, 0.469) | 0.0942 | 0.0942 | 2.5530 | 2.5530 |
| (0.099, 0.059, −0.394) | 0.0886 | 0.0888 | 2.5561 | 2.5561 |
| (0.171, −0.345, −0.345) | 0.0998 | 0.0998 | 2.5557 | 2.5557 |
| (0.14, −0.342, −0.288) | 0.1009 | 0.1009 | 2.5553 | 2.5553 |
| (0.15, −0.302, −0.364) | 0.0997 | 0.0996 | 2.5551 | 2.5550 |
| (0.099, −0.274, −0.227) | 0.0994 | 0.0993 | 2.5551 | 2.5551 |
| (0.171, −0.345, −0.179) | 0.1010 | 0.1009 | 2.5551 | 2.5551 |
| (0.14, −0.342, −0.122) | 0.0994 | 0.0994 | 2.5569 | 2.5569 |
| (0.15, −0.302, −0.198) | 0.1001 | 0.1000 | 2.5548 | 2.5549 |
| (0.099, −0.274, −0.061) | 0.0926 | 0.0925 | 2.5609 | 2.5608 |
| (0.171, −0.178, −0.345) | 0.0990 | 0.0990 | 2.5519 | 2.5519 |
| (0.14, −0.175, −0.288) | 0.0972 | 0.0972 | 2.5532 | 2.5533 |
| (0.15, −0.135, −0.364) | 0.0974 | 0.0974 | 2.5520 | 2.5521 |
| (0.099, −0.108, −0.227) | 0.0901 | 0.0901 | 2.5576 | 2.5576 |
| (0.338, −0.012, 0.488) | 0.0960 | 0.0961 | 2.5510 | 2.5510 |
| (0.307, −0.009, −0.455) | 0.0951 | 0.0951 | 2.5510 | 2.5511 |
| (0.317, 0.032, 0.469) | 0.0949 | 0.0949 | 2.5517 | 2.5517 |
| (0.265, 0.059, −0.394) | 0.0890 | 0.0888 | 2.5546 | 2.5547 |
| (0.338, −0.345, −0.345) | 0.0998 | 0.0998 | 2.5529 | 2.5529 |
| (0.307, −0.342, −0.288) | 0.1009 | 0.1009 | 2.5525 | 2.5525 |
| (0.317, −0.302, −0.364) | 0.1008 | 0.1007 | 2.5521 | 2.5521 |
| (0.265, −0.274, −0.227) | 0.1001 | 0.1001 | 2.5527 | 2.5528 |
| (0.338, −0.178, −0.345) | 0.0997 | 0.0997 | 2.5505 | 2.5505 |
| (0.307, −0.175, −0.288) | 0.0984 | 0.0985 | 2.5517 | 2.5517 |
| (0.317, −0.135, −0.364) | 0.0987 | 0.0987 | 2.5504 | 2.5505 |
| (0.265, −0.108, −0.227) | 0.0922 | 0.0924 | 2.5562 | 2.5563 |
| (−0.495, −0.012, 0.488) | 0.0953 | 0.0953 | 2.5505 | 2.5505 |
| (0.474, −0.009, −0.455) | 0.0951 | 0.0952 | 2.5507 | 2.5507 |
| (0.484, 0.032, 0.469) | 0.0954 | 0.0954 | 2.5505 | 2.5505 |
| (0.432, 0.059, −0.394) | 0.0909 | 0.0910 | 2.5538 | 2.5538 |

Over all the bands, weighted by how near each level is to its edge, the root mean square miss is 0.1 meV, or under 1% of kT at 300 K. The series doesn't overshoot the calculated edges.

### Valleys and band edges

A valley is a minimum of a band's distance from the gap. Minima with a barrier of under 15 meV between them count as one valley, which is placed at a point of symmetry if it holds one, and its depth is that of its lowest point. These lie within 0.3 eV of their edge. Copies are those that symmetry makes, less any that are joined in that way, and more copies or bands hold more carriers at the same energy. Each band here holds one electron to a cell, since the two spins are counted apart.

| Carriers | k | Depth (eV) | Copies | Bands |
| --- | --- | --- | --- | --- |
| holes | (0, 0.5, 0) | 0.000 | 1 | 2 |
| holes | (0, 0.5, 0.5) | 0.035 | 1 | 2 |
| holes | (0.5, 0.5, 0) | 0.202 | 1 | 2 |
| holes | (0, 0, 0) | 0.291 | 1 | 2 |
| electrons | (0.5, 0, 0.5) | 0.000 | 1 | 1 |
| electrons | (0.5, 0.5, 0) | 0.184 | 1 | 1 |

The highest valence band is 0.03 eV wide among the calculated points, and the lowest conduction band 0.02 eV.

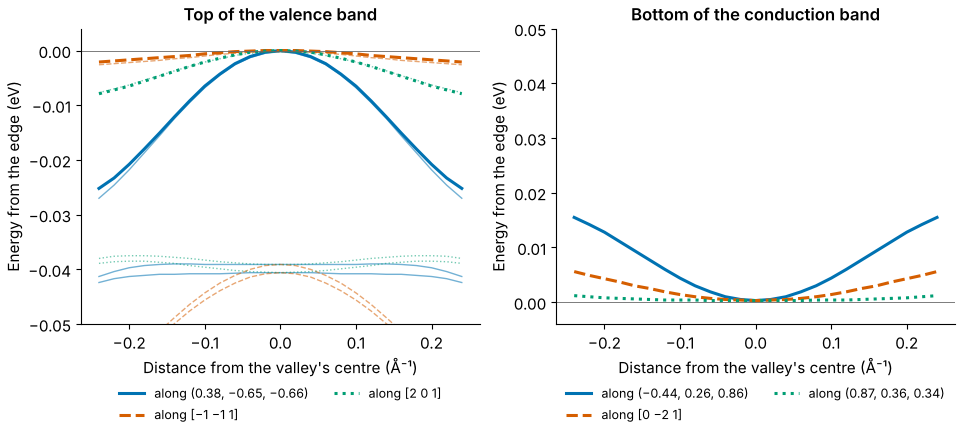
The interpolated bands of Na4MnSiPt2Pb4CSeF36 (F1) near each edge, in r²SCAN+U, along the three principal axes of that side's conductivity. Thick lines are the band at the edge, and thin ones any of the next three that come into view. The two panels have their own scales.

The band at the holes' edge, in eV from that edge, through k = (0, 0.5, 0):

| Distance (Å⁻¹) | Along (0.38, −0.65, −0.66) | Along [−1 −1 1] | Along [2 0 1] |
| --- | --- | --- | --- |
| −0.24 | −0.0252 | −0.0021 | −0.0079 |
| −0.22 | −0.0233 | −0.0019 | −0.0072 |
| −0.20 | −0.0208 | −0.0017 | −0.0065 |
| −0.18 | −0.0180 | −0.0015 | −0.0056 |
| −0.16 | −0.0151 | −0.0013 | −0.0047 |
| −0.14 | −0.0121 | −0.0011 | −0.0038 |
| −0.12 | −0.0092 | −0.0009 | −0.0029 |
| −0.10 | −0.0065 | −0.0006 | −0.0021 |
| −0.08 | −0.0043 | −0.0004 | −0.0014 |
| −0.06 | −0.0024 | −0.0002 | −0.0008 |
| −0.04 | −0.0011 | −0.0001 | −0.0003 |
| −0.02 | −0.0003 | 0.0000 | −0.0001 |
| 0.00 | 0.0000 | 0.0000 | 0.0000 |
| 0.02 | −0.0003 | 0.0000 | −0.0001 |
| 0.04 | −0.0011 | −0.0001 | −0.0003 |
| 0.06 | −0.0024 | −0.0002 | −0.0008 |
| 0.08 | −0.0043 | −0.0004 | −0.0014 |
| 0.10 | −0.0065 | −0.0006 | −0.0021 |
| 0.12 | −0.0092 | −0.0009 | −0.0029 |
| 0.14 | −0.0121 | −0.0011 | −0.0038 |
| 0.16 | −0.0151 | −0.0013 | −0.0047 |
| 0.18 | −0.0180 | −0.0015 | −0.0056 |
| 0.20 | −0.0208 | −0.0017 | −0.0065 |
| 0.22 | −0.0233 | −0.0019 | −0.0072 |
| 0.24 | −0.0252 | −0.0021 | −0.0079 |

Its rise is its mean move away from the gap at ±0.04 Å⁻¹, and a parabola has m/mₑ = 3.81 eV Å² × k² over that rise. These masses are the fitted series' at this one point, and the next section's average over all the warm carriers.

| Along | Rise (meV) | Mass (mₑ) |
| --- | --- | --- |
| (0.38, −0.65, −0.66) | 1.10 | 5.5 |
| [−1 −1 1] | 0.10 | flat |
| [2 0 1] | 0.30 | 20 |

The band at the electrons' edge, in eV from that edge, through k = (0.5, 0, 0.5):

| Distance (Å⁻¹) | Along (−0.44, 0.26, 0.86) | Along [0 −2 1] | Along (0.87, 0.36, 0.34) |
| --- | --- | --- | --- |
| −0.24 | 0.0155 | 0.0056 | 0.0012 |
| −0.22 | 0.0142 | 0.0049 | 0.0010 |
| −0.20 | 0.0128 | 0.0043 | 0.0008 |
| −0.18 | 0.0111 | 0.0037 | 0.0007 |
| −0.16 | 0.0094 | 0.0030 | 0.0006 |
| −0.14 | 0.0077 | 0.0025 | 0.0005 |
| −0.12 | 0.0060 | 0.0019 | 0.0004 |
| −0.10 | 0.0044 | 0.0014 | 0.0004 |
| −0.08 | 0.0030 | 0.0010 | 0.0004 |
| −0.06 | 0.0019 | 0.0007 | 0.0003 |
| −0.04 | 0.0010 | 0.0005 | 0.0003 |
| −0.02 | 0.0005 | 0.0004 | 0.0003 |
| 0.00 | 0.0003 | 0.0003 | 0.0003 |
| 0.02 | 0.0005 | 0.0004 | 0.0003 |
| 0.04 | 0.0010 | 0.0005 | 0.0003 |
| 0.06 | 0.0019 | 0.0007 | 0.0003 |
| 0.08 | 0.0030 | 0.0010 | 0.0004 |
| 0.10 | 0.0044 | 0.0014 | 0.0004 |
| 0.12 | 0.0060 | 0.0019 | 0.0004 |
| 0.14 | 0.0077 | 0.0025 | 0.0005 |
| 0.16 | 0.0094 | 0.0030 | 0.0006 |
| 0.18 | 0.0111 | 0.0037 | 0.0007 |
| 0.20 | 0.0128 | 0.0043 | 0.0008 |
| 0.22 | 0.0142 | 0.0049 | 0.0010 |
| 0.24 | 0.0155 | 0.0056 | 0.0012 |

Its rises and masses are found in the same way.

| Along | Rise (meV) | Mass (mₑ) |
| --- | --- | --- |
| (−0.44, 0.26, 0.86) | 0.70 | 8.7 |
| [0 −2 1] | 0.20 | flat |
| (0.87, 0.36, 0.34) | 0.00 | flat |

### Effective masses

The mass that counts for conduction averages over every valley and band that the carriers occupy. With one time τ between collisions, σ = ne²τ/m, so the calculated σ/τ and n give the tensor 1/m without any knowledge of τ.

For holes at 300 K, BoltzTraP2 returned these densities and conductivities, with σ/τ in 10¹⁶ S/(m s):

| Fermi level into the band (eV) | Holes per cm³ | xx | xy | xz | yy | yz | zz |
| --- | --- | --- | --- | --- | --- | --- | --- |
| −0.310 | 1.38×10¹⁶ | 0.0003 | −0.0001 | −0.0002 | 0.0005 | 0.0002 | 0.0004 |
| −0.290 | 3.00×10¹⁶ | 0.0006 | −0.0002 | −0.0004 | 0.0010 | 0.0004 | 0.0009 |
| −0.270 | 6.50×10¹⁶ | 0.0013 | −0.0004 | −0.0008 | 0.0022 | 0.0010 | 0.0020 |
| −0.250 | 1.41×10¹⁷ | 0.0027 | −0.0009 | −0.0018 | 0.0047 | 0.0021 | 0.0043 |
| −0.230 | 3.06×10¹⁷ | 0.0059 | −0.0019 | −0.0038 | 0.0103 | 0.0045 | 0.0093 |
| −0.210 | 6.62×10¹⁷ | 0.0128 | −0.0042 | −0.0083 | 0.0223 | 0.0097 | 0.0202 |
| −0.190 | 1.44×10¹⁸ | 0.0278 | −0.0091 | −0.0180 | 0.0483 | 0.0211 | 0.0437 |
| −0.170 | 3.11×10¹⁸ | 0.0603 | −0.0196 | −0.0390 | 0.1046 | 0.0457 | 0.0947 |
| −0.150 | 6.73×10¹⁸ | 0.1305 | −0.0424 | −0.0844 | 0.2265 | 0.0989 | 0.2049 |
| −0.130 | 1.46×10¹⁹ | 0.2819 | −0.0913 | −0.1821 | 0.4896 | 0.2134 | 0.4424 |
| −0.110 | 3.15×10¹⁹ | 0.6066 | −0.1949 | −0.3911 | 1.0547 | 0.4585 | 0.9504 |
| −0.090 | 6.76×10¹⁹ | 1.2948 | −0.4090 | −0.8311 | 2.2562 | 0.9747 | 2.0207 |

Between those rows, the 1.0×10¹⁷ holes per cm³ of a net doping of 10¹⁷ have this σ/τ, in the same unit:

```
    0.001940    -0.000632    -0.001255
   -0.000632     0.003366     0.001471
   -0.001255     0.001471     0.003049
```

Dividing by ne²/mₑ = 0.2818, also in that unit, gives 1/m in 1/mₑ:

```
    0.00688    -0.00224    -0.00445
   -0.00224     0.01194     0.00522
   -0.00445     0.00522     0.01082
```

Its principal masses are over 30 along (−0.38, 0.65, 0.66), over 30 along [1 1 −1] and over 30 along [2 0 1]. The conductivity mass of grains side by side is their harmonic mean, 101 mₑ, which says only that the band is flat and its carriers are localised. The Fermi level lies 0.259 eV from the edge, inside the gap, where one parabolic band of free electrons would hold 1.12×10¹⁵ per cm³. The density-of-states mass is therefore (1.00×10¹⁷/1.12×10¹⁵)^(2/3) = 19.9 mₑ.

With four different tenths of the k-points left out of the fit, though never the two at the edges, the conductivity mass is 101.6, 101.3, 102.5 and 101.4. Its largest change, 1.3 mₑ, is taken as the error from the sampling.

For electrons at 300 K, BoltzTraP2 returned these densities and conductivities, with σ/τ in 10¹⁶ S/(m s):

| Fermi level into the band (eV) | Electrons per cm³ | xx | xy | xz | yy | yz | zz |
| --- | --- | --- | --- | --- | --- | --- | --- |
| −0.297 | 1.02×10¹⁶ | 0.0001 | 0.0000 | −0.0001 | 0.0001 | 0.0001 | 0.0003 |
| −0.277 | 2.21×10¹⁶ | 0.0002 | −0.0001 | −0.0003 | 0.0002 | 0.0001 | 0.0006 |
| −0.257 | 4.80×10¹⁶ | 0.0004 | −0.0002 | −0.0006 | 0.0004 | 0.0003 | 0.0013 |
| −0.237 | 1.04×10¹⁷ | 0.0009 | −0.0005 | −0.0012 | 0.0008 | 0.0006 | 0.0028 |
| −0.217 | 2.25×10¹⁷ | 0.0020 | −0.0010 | −0.0027 | 0.0018 | 0.0013 | 0.0061 |
| −0.197 | 4.89×10¹⁷ | 0.0044 | −0.0022 | −0.0059 | 0.0039 | 0.0028 | 0.0132 |
| −0.177 | 1.06×10¹⁸ | 0.0095 | −0.0048 | −0.0127 | 0.0084 | 0.0061 | 0.0286 |
| −0.157 | 2.29×10¹⁸ | 0.0205 | −0.0105 | −0.0275 | 0.0182 | 0.0131 | 0.0620 |
| −0.137 | 4.96×10¹⁸ | 0.0442 | −0.0226 | −0.0593 | 0.0393 | 0.0283 | 0.1338 |
| −0.117 | 1.07×10¹⁹ | 0.0951 | −0.0486 | −0.1276 | 0.0844 | 0.0610 | 0.2878 |
| −0.097 | 2.30×10¹⁹ | 0.2026 | −0.1035 | −0.2721 | 0.1799 | 0.1300 | 0.6134 |
| −0.077 | 4.90×10¹⁹ | 0.4235 | −0.2164 | −0.5689 | 0.3760 | 0.2722 | 1.2823 |

Between those rows, the 1.0×10¹⁷ electrons per cm³ of a net doping of 10¹⁷ have this σ/τ, in the same unit:

```
    0.000894    -0.000456    -0.001200
   -0.000456     0.000794     0.000573
   -0.001200     0.000573     0.002706
```

Dividing by ne²/mₑ = 0.2818, also in that unit, gives 1/m in 1/mₑ:

```
    0.00317    -0.00162    -0.00426
   -0.00162     0.00282     0.00203
   -0.00426     0.00203     0.00960
```

Its principal masses are over 30 along (−0.44, 0.26, 0.86), over 30 along [0 2 −1] and over 30 along (0.87, 0.36, 0.34). The conductivity mass of grains side by side is their harmonic mean, 192 mₑ, which says only that the band is flat and its carriers are localised. The Fermi level lies 0.238 eV from the edge, inside the gap, where one parabolic band of free electrons would hold 2.48×10¹⁵ per cm³. The density-of-states mass is therefore (1.00×10¹⁷/2.48×10¹⁵)^(2/3) = 11.8 mₑ.

With four different tenths of the k-points left out of the fit, though never the two at the edges, the conductivity mass is 192.5, 192.7, 192.9 and 192.4. Its largest change, 0.47 mₑ, is taken as the error from the sampling. BoltzTraP2's four fits and sums, for both carriers, took 14 s on 4 CPUs (AMD EPYC).

Hotter carriers reach further from the edge, where a band is no longer a parabola and other valleys begin:

| Carriers | T (K) | Lightest | Middle | Heaviest | Conductivity mass | Density-of-states mass |
| --- | --- | --- | --- | --- | --- | --- |
| holes | 300 | over 30 | over 30 | over 30 | over 30 | 19.9 |
| holes | 600 | over 30 | over 30 | over 30 | over 30 | 13.4 |
| holes | 900 | over 30 | over 30 | over 30 | over 30 | 10.3 |
| electrons | 300 | over 30 | over 30 | over 30 | over 30 | 11.8 |
| electrons | 600 | over 30 | over 30 | over 30 | over 30 | 6.82 |
| electrons | 900 | over 30 | over 30 | over 30 | over 30 | 4.97 |

### Polarons

A carrier in a polar crystal polarises the ions round it, and drags that cloud along. The coupling comes from the gap between the electronic permittivity ε∞ and the static one ε₀, which were calculated with the infrared response:

```
    2.527     0.017     0.025
    0.017     2.499    -0.038
    0.025    -0.038     2.457
```

```
   13.962     1.429    -1.728
    1.429     8.806     0.174
   -1.728     0.174    10.130
```

For long waves along x, y and z the longitudinal modes are the zeros of ε(ω), and each contributes a part of 1/ε∞ − 1/ε₀, here divided by three for the mean over the directions. The strongest are:

| Wave along | Energy (meV) | Frequency (THz) | Part of 1/ε∞ − 1/ε₀ |
| --- | --- | --- | --- |
| x | 89.1 | 21.54 | 0.0157 |
| x | 16.9 | 4.09 | 0.0079 |
| x | 64.1 | 15.50 | 0.0072 |
| y | 83.4 | 20.16 | 0.0069 |
| y | 50.3 | 12.16 | 0.0059 |
| z | 99.0 | 23.95 | 0.0058 |
| z | 36.8 | 8.90 | 0.0050 |
| x | 21.4 | 5.18 | 0.0046 |
| y | 93.8 | 22.69 | 0.0041 |
| z | 76.8 | 18.57 | 0.0039 |
| x | 15.5 | 3.76 | 0.0038 |
| x | 72.2 | 17.46 | 0.0036 |
| x | 42.5 | 10.27 | 0.0035 |
| z | 8.5 | 2.07 | 0.0033 |
| z | 27.8 | 6.73 | 0.0033 |
| x | 13.2 | 3.19 | 0.0032 |
| y | 72.0 | 17.42 | 0.0030 |
| x | 3.4 | 0.83 | 0.0030 |
| z | 22.4 | 5.42 | 0.0029 |
| y | 13.9 | 3.36 | 0.0029 |
| z | 24.7 | 5.97 | 0.0029 |
| z | 12.5 | 3.01 | 0.0028 |
| y | 42.4 | 10.26 | 0.0027 |
| z | 77.3 | 18.68 | 0.0027 |
| y | 13.3 | 3.22 | 0.0027 |
| y | 19.0 | 4.59 | 0.0026 |
| z | 15.3 | 3.70 | 0.0026 |
| z | 38.7 | 9.35 | 0.0025 |
| z | 46.4 | 11.22 | 0.0025 |
| z | 62.8 | 15.19 | 0.0024 |

All of them add up to 0.3063. They are replaced by the one phonon that a slow carrier would absorb as often, which is 25.8 meV at 300 K.

The holes and the electrons have a mass over 30, so they are localised already, and the models of a polaron and a hydrogen-like dopant don't apply to them.

### The undoped crystal

A band holds carriers as N = 2(m kT/2πħ²)^(3/2) levels at its edge would, with m the density-of-states mass above. Heat then excites nᵢ = √(N_c N_v) exp(−E_g/2kT) of each kind. The gap is 2.447 eV, as these bands have it, and is kept at its value for atoms at rest.

| T (K) | N_c (per cm³) | N_v (per cm³) | E_g/2kT | nᵢ (per cm³) | Fermi level above the valence top (eV) |
| --- | --- | --- | --- | --- | --- |
| 300 | 1.01×10²¹ | 2.23×10²¹ | 47.33 | 4.17 | 1.234 |
| 600 | 1.26×10²¹ | 3.47×10²¹ | 23.67 | 1.10×10¹¹ | 1.250 |
| 900 | 1.44×10²¹ | 4.32×10²¹ | 15.78 | 3.51×10¹⁴ | 1.266 |

### Limits

A mass's error bar is its largest change when a tenth of the k-points is left out of the fit. That covers the sampling alone, and not the functional or the model. Spin–orbit coupling is left out of F1-1, though heavy elements make up much of a band edge in the run that relaxed the cell, so that side's mass is uncertain. Any open shell's filling is the one in which the run settled, and wasn't compared with others. No Boltzmann mobility is given. Moments that heat has disordered would scatter the carriers and change their bands, which this calculation leaves out. Whether the crystal can be doped is a question for its defects.

## Thermoelectric transport in Na4MnSiPt2Pb4CSeF36 (F1)

The bands are VASP's, in r²SCAN, with a Hubbard U where the polymorph has one.

The values are those of state F1-1, which stands for the polymorph. The bands, and any rates of scattering, are those of the calculation of the carriers.

### From the bands alone

The Seebeck coefficient S is the mean entropy that a carrier takes with it, over its charge. It depends on how the time between collisions changes with energy, and not on its size, so with few carriers, all of one kind, the bands nearly settle it. Rigid bands are filled to each doping. Two simple models show how much it hangs on the scattering: one time for all carriers, and a rate in proportion to the density of states, as sound waves give. σ/τ is the conductivity for each second of that one time. A mean S is tr(σS)/tr σ, in which each direction counts by its conductivity, so off-diagonal terms can put it outside the three entries shown. The second model's rate can turn the sign of S, which is that model's doing and no prediction. Where heat excites about as many carriers as the doping gives, electrons and holes cancel in S, which then hangs on the gap and on the ratio of their times.

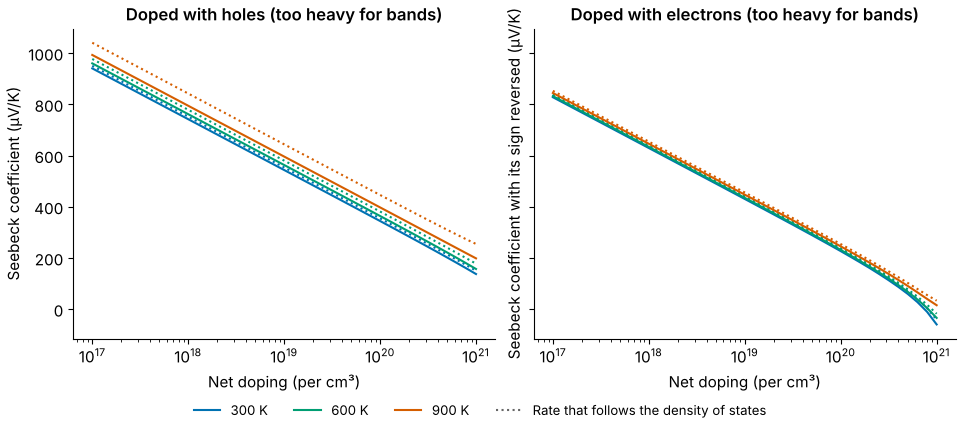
The Seebeck coefficient of Na4MnSiPt2Pb4CSeF36 (F1) from its bands alone, for grains side by side. Solid lines give every carrier the same time between collisions, and dotted ones a rate of scattering in proportion to the density of states. Where the carriers are too heavy for bands, the values are only formal.

With holes, which are too heavy for band transport, so that these are formal values, BoltzTraP2's sums give the following, with S in μV/K:

| T (K) | Net doping per cm³ | Fermi level into the band (eV) | S xx | S yy | S zz | Mean S | Mean S in the second model | σ/τ (S/(m s)) |
| --- | --- | --- | --- | --- | --- | --- | --- | --- |
| 300 | 10¹⁷ | −0.259 | +960 | +976 | +915 | +940 | +950 | 2.78×10¹³ |
| 300 | 3×10¹⁷ | −0.230 | +865 | +882 | +820 | +846 | +856 | 8.35×10¹³ |
| 300 | 10¹⁸ | −0.199 | +761 | +778 | +716 | +742 | +752 | 2.78×10¹⁴ |
| 300 | 3×10¹⁸ | −0.171 | +667 | +683 | +622 | +647 | +657 | 8.35×10¹⁴ |
| 300 | 10¹⁹ | −0.140 | +563 | +579 | +518 | +543 | +553 | 2.78×10¹⁵ |
| 300 | 3×10¹⁹ | −0.111 | +468 | +485 | +423 | +449 | +459 | 8.31×10¹⁵ |
| 300 | 10²⁰ | −0.080 | +364 | +380 | +318 | +344 | +355 | 2.73×10¹⁶ |
| 300 | 3×10²⁰ | −0.050 | +267 | +283 | +220 | +248 | +259 | 7.88×10¹⁶ |
| 300 | 10²¹ | −0.014 | +156 | +170 | +104 | +137 | +150 | 2.28×10¹⁷ |
| 600 | 10¹⁷ | −0.541 | +982 | +976 | +939 | +960 | +977 | 1.53×10¹³ |
| 600 | 3×10¹⁷ | −0.484 | +887 | +881 | +845 | +865 | +882 | 4.59×10¹³ |
| 600 | 10¹⁸ | −0.421 | +783 | +778 | +741 | +762 | +779 | 1.53×10¹⁴ |
| 600 | 3×10¹⁸ | −0.365 | +688 | +683 | +646 | +667 | +684 | 4.59×10¹⁴ |
| 600 | 10¹⁹ | −0.302 | +585 | +579 | +542 | +563 | +580 | 1.53×10¹⁵ |
| 600 | 3×10¹⁹ | −0.245 | +490 | +484 | +447 | +468 | +485 | 4.57×10¹⁵ |
| 600 | 10²⁰ | −0.182 | +386 | +380 | +343 | +364 | +381 | 1.51×10¹⁶ |
| 600 | 3×10²⁰ | −0.124 | +290 | +283 | +246 | +267 | +285 | 4.38×10¹⁶ |
| 600 | 10²¹ | −0.054 | +182 | +171 | +134 | +157 | +178 | 1.30×10¹⁷ |
| 900 | 10¹⁷ | −0.828 | +1045 | +994 | +981 | +993 | +1041 | 1.10×10¹³ |
| 900 | 3×10¹⁷ | −0.743 | +951 | +900 | +886 | +898 | +946 | 3.31×10¹³ |
| 900 | 10¹⁸ | −0.649 | +847 | +796 | +782 | +794 | +842 | 1.10×10¹⁴ |
| 900 | 3×10¹⁸ | −0.564 | +752 | +701 | +688 | +700 | +748 | 3.31×10¹⁴ |
| 900 | 10¹⁹ | −0.471 | +649 | +597 | +584 | +596 | +644 | 1.10×10¹⁵ |
| 900 | 3×10¹⁹ | −0.385 | +554 | +503 | +489 | +501 | +549 | 3.30×10¹⁵ |
| 900 | 10²⁰ | −0.291 | +451 | +398 | +385 | +397 | +446 | 1.09×10¹⁶ |
| 900 | 3×10²⁰ | −0.203 | +357 | +303 | +290 | +302 | +353 | 3.19×10¹⁶ |
| 900 | 10²¹ | −0.101 | +259 | +195 | +186 | +198 | +255 | 9.73×10¹⁶ |

With four different tenths of the k-points left out of the fit, the mean S at 300 K and 10¹⁹ holes per cm³ is +543.4, +543.5, +543.6 and +543.3.

With electrons, which are too heavy for band transport, so that these are formal values, BoltzTraP2's sums give the following, with S in μV/K:

| T (K) | Net doping per cm³ | Fermi level into the band (eV) | S xx | S yy | S zz | Mean S | Mean S in the second model | σ/τ (S/(m s)) |
| --- | --- | --- | --- | --- | --- | --- | --- | --- |
| 300 | 10¹⁷ | −0.238 | −827 | −827 | −827 | −828 | −834 | 1.46×10¹³ |
| 300 | 3×10¹⁷ | −0.210 | −732 | −732 | −732 | −733 | −739 | 4.39×10¹³ |
| 300 | 10¹⁸ | −0.179 | −628 | −629 | −628 | −629 | −636 | 1.46×10¹⁴ |
| 300 | 3×10¹⁸ | −0.150 | −533 | −534 | −533 | −534 | −541 | 4.39×10¹⁴ |
| 300 | 10¹⁹ | −0.119 | −429 | −430 | −429 | −430 | −437 | 1.45×10¹⁵ |
| 300 | 3×10¹⁹ | −0.090 | −333 | −334 | −333 | −335 | −341 | 4.30×10¹⁵ |
| 300 | 10²⁰ | −0.058 | −225 | −226 | −226 | −227 | −234 | 1.37×10¹⁶ |
| 300 | 3×10²⁰ | −0.025 | −118 | −118 | −118 | −119 | −128 | 3.50×10¹⁶ |
| 300 | 10²¹ | +0.029 | +57 | +61 | +61 | +60 | +41 | 4.81×10¹⁶ |
| 600 | 10¹⁷ | −0.488 | −841 | −831 | −831 | −832 | −839 | 7.15×10¹² |
| 600 | 3×10¹⁷ | −0.432 | −746 | −737 | −736 | −737 | −744 | 2.14×10¹³ |
| 600 | 10¹⁸ | −0.369 | −642 | −633 | −632 | −634 | −641 | 7.14×10¹³ |
| 600 | 3×10¹⁸ | −0.312 | −547 | −538 | −538 | −539 | −546 | 2.14×10¹⁴ |
| 600 | 10¹⁹ | −0.250 | −443 | −434 | −433 | −435 | −442 | 7.10×10¹⁴ |
| 600 | 3×10¹⁹ | −0.192 | −348 | −338 | −338 | −339 | −346 | 2.10×10¹⁵ |
| 600 | 10²⁰ | −0.128 | −241 | −230 | −230 | −231 | −239 | 6.67×10¹⁵ |
| 600 | 3×10²⁰ | −0.064 | −138 | −124 | −123 | −125 | −133 | 1.72×10¹⁶ |
| 600 | 10²¹ | +0.036 | −17 | +38 | +40 | +34 | +18 | 2.64×10¹⁶ |
| 900 | 10¹⁷ | −0.743 | −912 | −842 | −838 | −844 | −853 | 4.53×10¹² |
| 900 | 3×10¹⁷ | −0.658 | −817 | −747 | −743 | −750 | −758 | 1.36×10¹³ |
| 900 | 10¹⁸ | −0.564 | −714 | −643 | −640 | −646 | −654 | 4.53×10¹³ |
| 900 | 3×10¹⁸ | −0.479 | −619 | −549 | −545 | −551 | −560 | 1.36×10¹⁴ |
| 900 | 10¹⁹ | −0.385 | −515 | −445 | −441 | −447 | −456 | 4.50×10¹⁴ |
| 900 | 3×10¹⁹ | −0.299 | −421 | −349 | −345 | −352 | −360 | 1.33×10¹⁵ |
| 900 | 10²⁰ | −0.203 | −320 | −242 | −238 | −245 | −254 | 4.24×10¹⁵ |
| 900 | 3×10²⁰ | −0.108 | −234 | −139 | −134 | −143 | −153 | 1.11×10¹⁶ |
| 900 | 10²¹ | +0.027 | −208 | −4 | +12 | −15 | −33 | 1.97×10¹⁶ |

With four different tenths of the k-points left out of the fit, the mean S at 300 K and 10¹⁹ electrons per cm³ is −430.3, −430.4, −430.4 and −430.4.

### Limits

The error bar on a Seebeck coefficient from the bands alone is its largest change when a tenth of the k-points is left out of the fit. That covers the sampling alone, and not the functional or the model. Spin–orbit coupling is left out of F1-1, though heavy elements make up much of a band edge in the run that relaxed the cell, so that side's mass is uncertain. U − J is 2.5 eV on Mn d, as fixed by matching HSE06's moment in polymorph F3. The moments were started parallel, which needn't be the lowest order, and the cell ended with 3.0 μB. That state is kept at every temperature. That parts the two spins' edges by 0 meV for holes and 520 meV for electrons. Once heat disorders the moments both spins would count alike, which can double a band's effective density of states and add up to (k/e) ln 2 to the size of its Seebeck coefficient. Any open shell's filling is the one in which the run settled, and wasn't compared with others. No power factor is given. Moments that heat has disordered would scatter the carriers and change their bands, which this calculation leaves out. The holes are so heavy that they may hop, and the Seebeck coefficient of a band then doesn't apply. The electrons are so heavy that they may hop, and the Seebeck coefficient of a band then doesn't apply. The bands are taken as rigid, and as they are at 0 K. Whether the crystal can be doped so far, or survives these temperatures, isn't decided here.

## The gap against temperature of Na4MnSiPt2Pb4CSeF36 in polymorph F1

Structure: F1-1 (P1), 50 atoms; these results are for that ordering alone
Spins: parallel (Mn↑), as in the relaxation and not from a search of spin orders, held fully ordered at every temperature; U − J: Mn 2.5 eV, from the calculation of the Hubbard U in polymorph F3

Atoms move even at 0 K, and that moves the band edges. The shift is found here by freezing the motion. In a supercell every phonon is given its root mean square amplitude at a temperature, with a random sign, and DFT gives the levels of that one arrangement. Each pattern of signs is calculated forward and reversed, which cancels every term that is odd in the displacements, and several patterns show how much is left of the cross terms between modes. The same signs serve at every temperature. Freezing the atoms is sound between levels that lie far more than a phonon's energy apart, and is rough for closer ones.

The levels are from VASP with r²SCAN+rVV10+U at a cutoff of 500 eV. The density is summed at the one wave vector (¼, ¼, ¼) of the supercell, which can split degenerate levels a little, and the wave vectors of the band edges are added with no weight. The weighted point alone sets the Fermi level, so the occupations that VASP prints at the others mean nothing, and the edges are found by counting bands. Only differences from the same supercell at rest are used. A single edge's shift is measured from the cell's mean electrostatic potential, and only the gap's is free of that reference.

### The magnetic state

The crystal's own cell was first run in r²SCAN+rVV10+U with its moment held at 3 μB and then freed, at 600 eV and on a 4×3×3 mesh. VASP's last line, and its levels at the edges, were:

```
   1 F= -.60860676E+03 E0= -.60860676E+03  d E =-.171006E-46  mag=     3.0000
 spin component 1
 k-point    15 :      -0.2500    0.3333    0.3333
  band No.  band energies     occupation
    205       0.0326      1.00000
    206       0.0948      1.00000
    207       2.5464      0.00000
    208       2.7323      0.00000
```

The moments within the atoms' spheres, in μB, are +2.48 on Mn, and the gap is 2.452 eV. Every supercell is held at this cell's net moment, 3 μB for each cell in it, and takes these edges' wave vectors. The supercells' energies can't be compared with this one, as their cutoff and wave vectors differ.

### The supercells and their phonons

A displaced supercell samples only the phonons whose waves fit it, so it should be wide in every direction. Among the multiples of the cell of its size, the roundest was taken, and a smaller one to show how much the size matters.

| Supercell | Atoms | Rows, in the cell's vectors | Lengths (Å) | Volume (Å³) |
| --- | --- | --- | --- | --- |
| Main | 100 | 1 1 0; 1 0 1; 0 −1 −1 | 10.70, 11.46, 11.58 | 1335 |
| Small | 50 | 1 0 0; 0 1 0; 0 0 1 | 7.79, 9.74, 10.55 | 668 |

The phonons come from PET-OMat, a potential learned from spin-polarised PBE and PBE+U, which is the one meant here unless another is named, by displacements of 0.02 Å at DFT's lattice. Its atoms were first relaxed, and moved by at most 0.134 Å. The modes are then laid on DFT's own positions. All of that took 63 s of wall time on 16 virtual x86-64 CPUs (Intel(R) Xeon(R) Processor @ 2.80GHz), loading included. The main supercell has 297 modes besides the translations, all real. Their frequencies in THz are:

```
0.36 0.74 0.89 0.96 0.97 1.04 1.08 1.09 1.16 1.18 1.32 1.33 1.39 1.39 1.42 1.48
1.54 1.55 1.58 1.62 1.66 1.72 1.76 1.77 1.83 1.83 1.90 1.95 1.95 1.98 1.98 2.03
2.07 2.07 2.13 2.15 2.17 2.21 2.25 2.26 2.33 2.33 2.35 2.40 2.42 2.43 2.49 2.50
2.54 2.58 2.60 2.64 2.68 2.71 2.75 2.75 2.82 2.83 2.86 2.89 2.92 2.95 3.02 3.02
3.04 3.14 3.16 3.20 3.21 3.26 3.28 3.31 3.33 3.34 3.37 3.41 3.52 3.54 3.61 3.64
3.67 3.68 3.73 3.75 3.85 3.90 3.91 4.01 4.08 4.09 4.22 4.26 4.30 4.39 4.43 4.48
4.49 4.53 4.59 4.85 4.97 5.00 5.08 5.15 5.19 5.23 5.23 5.34 5.36 5.41 5.47 5.57
5.57 5.62 5.62 5.67 5.72 5.81 5.81 5.95 5.97 6.01 6.07 6.10 6.12 6.19 6.24 6.27
6.34 6.38 6.42 6.52 6.53 6.53 6.54 6.66 6.70 6.72 6.77 6.83 6.88 6.89 6.91 6.99
7.00 7.05 7.16 7.18 7.24 7.27 7.28 7.32 7.38 7.39 7.41 7.48 7.55 7.65 7.66 7.70
7.74 7.77 7.79 7.83 7.85 7.90 7.92 7.93 7.97 7.99 8.05 8.07 8.09 8.22 8.23 8.26
8.33 8.35 8.37 8.51 8.51 8.57 8.60 8.66 8.76 8.80 8.86 8.92 9.05 9.14 9.15 9.24
9.25 9.43 9.47 9.50 9.77 10.01 10.09 10.15 10.29 10.61 10.62 10.63 10.69 10.84 10.84 10.95
11.01 11.13 11.17 11.34 11.38 11.58 11.62 12.01 12.09 12.11 12.12 12.83 12.83 13.33 13.36 13.46
13.56 13.62 13.62 13.78 13.80 13.88 13.93 13.95 14.11 14.28 14.42 14.45 14.47 15.08 15.25 16.03
16.10 16.19 16.23 16.45 16.48 16.52 16.56 16.59 16.61 16.64 16.74 16.75 16.85 16.86 16.87 16.93
16.97 17.00 17.06 17.15 17.16 17.30 17.36 17.38 17.38 17.39 17.44 17.46 17.53 17.68 17.73 17.79
17.88 17.99 17.99 18.34 18.43 18.95 19.00 19.63 19.76 19.92 19.97 20.38 21.39 21.68 21.72 22.89
22.94 26.26 26.27 34.02 34.20 35.28 35.31 36.24 36.29
```

A mode of angular frequency ω has the mean square amplitude σ² = (ħ/2ω) coth(ħω/2kT), in coordinates weighted by the square root of the mass. Summed over the modes, that gives each element's root mean square displacement along one axis, in pm:

| T (K) | C | F | Na | Si | Mn | Se | Pt | Pb |
| --- | --- | --- | --- | --- | --- | --- | --- | --- |
| 0 | 6.1 | 7.0 | 7.8 | 4.5 | 4.2 | 4.0 | 3.1 | 3.6 |
| 75 | 8.5 | 9.2 | 11.3 | 5.4 | 6.6 | 5.5 | 4.5 | 5.9 |
| 150 | 11.2 | 11.9 | 15.1 | 6.8 | 8.9 | 7.2 | 6.1 | 8.2 |
| 300 | 15.4 | 16.3 | 21.0 | 9.1 | 12.4 | 10.0 | 8.5 | 11.5 |
| 600 | 21.5 | 22.9 | 29.5 | 12.6 | 17.4 | 14.1 | 11.9 | 16.2 |

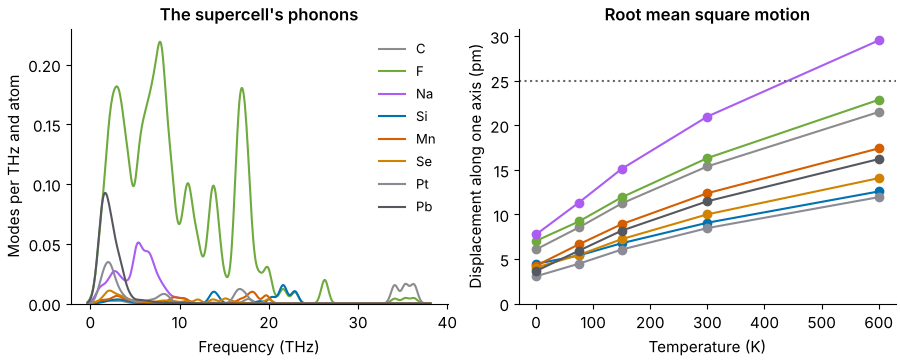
The phonons from which the supercell of 100 atoms is displaced, divided among the elements by their shares of each mode's kinetic energy (left), and each element's harmonic motion (right). Temperatures at which any element passes the dotted line aren't used.

Harmonic motion is taken as a guide only up to 25 pm, and the supercells are displaced as at 0, 150 and 300 K.

### The main supercell, of 100 atoms

At rest its 818 electrons fill 412 and 406 bands in the two spins. VASP's settings, its cycles and its levels round the gap were:

```
ENCUT = 500
EDIFF = 2.9999999999999997e-05
NBANDS = 502
ISMEAR = 0
SIGMA = 0.02
ISPIN = 2
NUPDOWN = 6
LDAU = True
LDAUL = -1 -1 -1 -1 2 -1 -1 -1
LDAUU = 0.0 0.0 0.0 0.0 2.5 0.0 0.0 0.0
METAGGA = R2SCAN
LUSE_VDW = True
BPARAM = 11.95
CPARAM = 0.0093
ISYM = -1
```

```
       N       E                     dE             d eps       ncg     rms          rms(c)
DAV:   1     0.207316132471E+05    0.20732E+05   -0.34143E+05  4275   0.219E+03
DAV:   2     0.424292462051E+04   -0.16489E+05   -0.15416E+05  4770   0.979E+02
DAV:   3    -0.527031248835E+03   -0.47700E+04   -0.43841E+04  5805   0.564E+02
DAV:   4    -0.153063246291E+04   -0.10036E+04   -0.96977E+03  7920   0.343E+02
DAV:   5    -0.159925348110E+04   -0.68621E+02   -0.65962E+02  7740   0.846E+01
DAV:   6    -0.160421794524E+04   -0.49645E+01   -0.48143E+01  7395   0.210E+01    0.125E+02
DAV:   7    -0.123434592308E+04    0.36987E+03   -0.27426E+02  6660   0.564E+01    0.869E+01
DAV:   8    -0.122506971016E+04    0.92762E+01   -0.13930E+02  7665   0.606E+01    0.130E+02
DAV:   9    -0.121828885597E+04    0.67809E+01   -0.22246E+01  7470   0.143E+01    0.113E+02
DAV:  10    -0.121173173462E+04    0.65571E+01   -0.63491E+01  7515   0.226E+01    0.688E+01
DAV:  11    -0.121711228690E+04   -0.53806E+01   -0.30768E+00  7110   0.129E+01    0.527E+01
DAV:  12    -0.121852715220E+04   -0.14149E+01   -0.61395E+00  7530   0.210E+01    0.330E+01
DAV:  13    -0.121857214563E+04   -0.44993E-01   -0.37124E+00  7365   0.818E+00    0.208E+01
DAV:  14    -0.121818783953E+04    0.38431E+00   -0.92616E-01  7170   0.874E+00    0.860E+00
DAV:  15    -0.121779799098E+04    0.38985E+00   -0.55038E-01  7860   0.531E+00    0.704E+00
DAV:  16    -0.121760874857E+04    0.18924E+00   -0.18831E-01  7710   0.374E+00    0.621E+00
DAV:  17    -0.121755480974E+04    0.53939E-01   -0.49568E-02  7995   0.142E+00    0.523E+00
DAV:  18    -0.121751068303E+04    0.44127E-01   -0.10668E-02  7815   0.118E+00    0.415E+00
DAV:  19    -0.121737842433E+04    0.13226E+00   -0.79897E-02  7665   0.485E+00    0.104E+00
DAV:  20    -0.121737101420E+04    0.74101E-02   -0.17643E-01  7740   0.215E+00    0.422E-01
DAV:  21    -0.121737177870E+04   -0.76450E-03   -0.25365E-02  6990   0.628E-01    0.478E-01
DAV:  22    -0.121737102406E+04    0.75464E-03   -0.36043E-03  7215   0.354E-01    0.325E-01
DAV:  23    -0.121736939280E+04    0.16313E-02   -0.16552E-03  6765   0.389E-01    0.156E-01
DAV:  24    -0.121736814941E+04    0.12434E-02   -0.26213E-03  7425   0.753E-01    0.229E-01
DAV:  25    -0.121736829509E+04   -0.14568E-03   -0.25801E-03  6915   0.137E-01    0.136E-01
DAV:  26    -0.121736830146E+04   -0.63661E-05   -0.66593E-05  3975   0.442E-02
   1 F= -.12173683E+04 E0= -.12173683E+04  d E =-.975965E-53  mag=     6.0001
       N       E                     dE             d eps       ncg     rms          rms(c)
DAV:   1    -0.121736877597E+04   -0.12174E+04   -0.14212E-03  6285   0.576E-01    0.179E-01
DAV:   2    -0.121736827607E+04    0.49990E-03   -0.65503E-04  5400   0.391E-01    0.382E-02
DAV:   3    -0.121736824321E+04    0.32859E-04   -0.11400E-04  4170   0.939E-02    0.167E-02
DAV:   4    -0.121736822898E+04    0.14236E-04   -0.17916E-05  2670   0.353E-02    0.772E-03
DAV:   5    -0.121736822010E+04    0.88770E-05   -0.11316E-05  2580   0.286E-02    0.565E-03
DAV:   6    -0.121736821446E+04    0.56423E-05   -0.13990E-05  2565   0.212E-02    0.309E-03
DAV:   7    -0.121736821103E+04    0.34243E-05   -0.82822E-06  2430   0.224E-02    0.251E-03
DAV:   8    -0.121736821059E+04    0.44245E-06   -0.65653E-06  2400   0.162E-02    0.231E-03
DAV:   9    -0.121736821123E+04   -0.64408E-06   -0.48661E-06  2400   0.152E-02    0.157E-03
DAV:  10    -0.121736821248E+04   -0.12453E-05   -0.35942E-06  2400   0.120E-02    0.124E-03
DAV:  11    -0.121736821317E+04   -0.69394E-06   -0.28603E-06  2400   0.118E-02    0.788E-04
DAV:  12    -0.121736821376E+04   -0.59101E-06   -0.21072E-06  2370   0.908E-03
   1 F= -.12173682E+04 E0= -.12173682E+04  d E =-.179949E-34  mag=     6.0000
```

```
 spin component 1
 k-point     2 :       0.0833    0.0833    0.3334
  band No.  band energies     occupation
    407      -0.1173      1.00000
    408      -0.1078      1.00000
    409       0.0332      1.00000
    410       0.0335      1.00000
    411       0.0878      1.00000
    412       0.0963      1.00000
    413       2.5455      0.00000
    414       2.5497      0.00000
    415       2.7302      0.00000
    416       2.7311      0.00000
    417       3.0987      0.00000
    418       3.1052      0.00000
```

In the supercell's zone the valence edge lies at (0.083, 0.083, 0.333) in spin 1 (the other spin's is within 10 meV), and the conduction edge at (0.083, 0.083, 0.333) in spin 1. The gap at rest is 2.5455 − 0.0963 = 2.4492 eV, the energy is −1217.3682 eV, and the root mean square force 0.025 eV/Å.

Vibrations mix levels that are closer than a phonon's energy, which here reaches 150 meV. So each edge is followed as the mean of a group of levels, cut off at the widest spacing that starts within 100 meV of the edge and ends beyond 35 meV. That is the mean of 4 levels within 0.063 eV for the valence edge, at 0.0627 eV, and the mean of 2 levels within 0.004 eV for the conduction edge, at 2.5476 eV. Their separation at rest is 2.4849 eV, and its change is taken as the gap's shift.

Of this supercell's 19 runs that are shown, 7 met the energy's test with the density's residual, rms(c), still above 0.01, and were started once more from the orbitals reached. A second start is kept if it converges to an energy no more than 1 meV above the first's, as 7 did. Its results are then the ones shown, with both starts' cycles counted. The run at rest is one of those, so its cycles are in two parts.

#### Main supercell at 0 K

Pattern 1, forward: 31 cycles, last rms(c) 0.0046, energy −1214.5200 eV, root mean square force 0.715 eV/Å.

```
 spin component 1
 k-point     2 :       0.0833    0.0833    0.3334
  band No.  band energies     occupation
    407      -0.1278      1.00000
    408      -0.1061      1.00000
    409      -0.0718      1.00000
    410      -0.0346      1.00000
    411       0.0063      1.00000
    412       0.1127      1.00000
    413       2.6541      0.00000
    414       2.6989      0.00000
    415       2.7485      0.00000
    416       2.8983      0.00000
    417       2.9634      0.00000
    418       3.0586      0.00000
```

Pattern 1, reversed: 39 cycles, last rms(c) 0.0002, energy −1214.4624 eV, root mean square force 0.780 eV/Å.

```
 spin component 1
 k-point     2 :       0.0833    0.0833    0.3334
  band No.  band energies     occupation
    407      -0.2005      1.00000
    408       0.0346      1.00000
    409       0.0847      1.00000
    410       0.1489      1.00000
    411       0.1749      1.00000
    412       0.3267      1.00000
    413       2.3167      0.00000
    414       2.3626      0.00000
    415       2.5485      0.00000
    416       2.6771      0.00000
    417       2.7966      0.00000
    418       2.8208      0.00000
```

Pattern 2, forward: 40 cycles, last rms(c) 0.0001, energy −1214.5152 eV, root mean square force 0.722 eV/Å.

```
 spin component 1
 k-point     2 :       0.0833    0.0833    0.3334
  band No.  band energies     occupation
    407      -0.0678      1.00000
    408       0.0532      1.00000
    409       0.1061      1.00000
    410       0.1420      1.00000
    411       0.2223      1.00000
    412       0.2596      1.00000
    413       2.1953      0.00000
    414       2.2453      0.00000
    415       2.6214      0.00000
    416       2.6980      0.00000
    417       2.9231      0.00000
    418       3.0668      0.00000
```

Pattern 2, reversed: 49 cycles, last rms(c) 0.0002, energy −1214.4089 eV, root mean square force 0.719 eV/Å.

```
 spin component 1
 k-point     2 :       0.0833    0.0833    0.3334
  band No.  band energies     occupation
    407      -0.2210      1.00000
    408      -0.1438      1.00000
    409      -0.1164      1.00000
    410      -0.1064      1.00000
    411      -0.0358      1.00000
    412       0.0938      1.00000
    413       2.6654      0.00000
    414       2.7730      0.00000
    415       2.8748      0.00000
    416       2.9097      0.00000
    417       2.9547      0.00000
    418       3.0650      0.00000
```

Pattern 3, forward: 39 cycles, last rms(c) 0.0002, energy −1214.4199 eV, root mean square force 0.749 eV/Å.

```
 spin component 1
 k-point     2 :       0.0833    0.0833    0.3334
  band No.  band energies     occupation
    407       0.0547      1.00000
    408       0.0802      1.00000
    409       0.1113      1.00000
    410       0.1206      1.00000
    411       0.1856      1.00000
    412       0.2547      1.00000
    413       2.2219      0.00000
    414       2.4227      0.00000
    415       2.4619      0.00000
    416       2.6370      0.00000
    417       2.8079      0.00000
    418       3.2268      0.00000
```

Pattern 3, reversed: 30 cycles, last rms(c) 0.0038, energy −1214.4372 eV, root mean square force 0.746 eV/Å.

```
 spin component 1
 k-point     2 :       0.0833    0.0833    0.3334
  band No.  band energies     occupation
    407      -0.0842      1.00000
    408      -0.0388      1.00000
    409      -0.0105      1.00000
    410       0.0365      1.00000
    411       0.0960      1.00000
    412       0.1450      1.00000
    413       2.3444      0.00000
    414       2.3762      0.00000
    415       2.5433      0.00000
    416       2.7026      0.00000
    417       2.7934      0.00000
    418       2.9216      0.00000
```

| Pattern | Separation, forward (eV) | Reversed (eV) | Their mean (eV) | Less that at rest (meV) | Valence edge's shift (meV) | Conduction edge's shift (meV) |
| --- | --- | --- | --- | --- | --- | --- |
| 1 | 2.6733 | 2.1558 | 2.4146 | −70.3 | +30.8 | −39.5 |
| 2 | 2.0378 | 2.7604 | 2.3991 | −85.8 | +7.9 | −77.9 |
| 3 | 2.1543 | 2.2935 | 2.2239 | −261.0 | +54.7 | −206.3 |

The mean shift of the gap is −139.0 meV, with a standard error of 61.1 meV over the 3 patterns.

#### Main supercell at 150 K

Pattern 1, forward: 39 cycles, last rms(c) 0.0043, energy −1213.6108 eV, root mean square force 0.734 eV/Å.

```
 spin component 1
 k-point     2 :       0.0833    0.0833    0.3334
  band No.  band energies     occupation
    407      -0.1163      1.00000
    408      -0.0863      1.00000
    409      -0.0576      1.00000
    410      -0.0352      1.00000
    411       0.0008      1.00000
    412       0.0877      1.00000
    413       2.5838      0.00000
    414       2.6822      0.00000
    415       2.6957      0.00000
    416       2.8787      0.00000
    417       2.8949      0.00000
    418       2.9654      0.00000
```

Pattern 1, reversed: 29 cycles, last rms(c) 0.0080, energy −1213.7019 eV, root mean square force 0.780 eV/Å.

```
 spin component 1
 k-point     2 :       0.0833    0.0833    0.3334
  band No.  band energies     occupation
    407      -0.1910      1.00000
    408      -0.0037      1.00000
    409       0.0714      1.00000
    410       0.1043      1.00000
    411       0.1864      1.00000
    412       0.3023      1.00000
    413       2.2485      0.00000
    414       2.3254      0.00000
    415       2.5243      0.00000
    416       2.6343      0.00000
    417       2.7085      0.00000
    418       2.7403      0.00000
```

Pattern 2, forward: 31 cycles, last rms(c) 0.0024, energy −1213.7266 eV, root mean square force 0.704 eV/Å.

```
 spin component 1
 k-point     2 :       0.0833    0.0833    0.3334
  band No.  band energies     occupation
    407      -0.0315      1.00000
    408      -0.0095      1.00000
    409       0.0185      1.00000
    410       0.1617      1.00000
    411       0.1864      1.00000
    412       0.2742      1.00000
    413       1.9745      0.00000
    414       2.3645      0.00000
    415       2.4255      0.00000
    416       2.8104      0.00000
    417       2.9244      0.00000
    418       2.9743      0.00000
```

Pattern 2, reversed: 31 cycles, last rms(c) 0.0035, energy −1213.2598 eV, root mean square force 0.762 eV/Å.

```
 spin component 1
 k-point     2 :       0.0833    0.0833    0.3334
  band No.  band energies     occupation
    407      -0.2152      1.00000
    408      -0.1642      1.00000
    409      -0.1406      1.00000
    410      -0.1236      1.00000
    411      -0.0363      1.00000
    412       0.0867      1.00000
    413       2.6442      0.00000
    414       2.6628      0.00000
    415       2.8078      0.00000
    416       2.8399      0.00000
    417       2.9347      0.00000
    418       2.9973      0.00000
```

Pattern 3, forward: 28 cycles, last rms(c) 0.0071, energy −1213.6279 eV, root mean square force 0.767 eV/Å.

```
 spin component 1
 k-point     2 :       0.0833    0.0833    0.3334
  band No.  band energies     occupation
    407       0.0285      1.00000
    408       0.0571      1.00000
    409       0.0976      1.00000
    410       0.1309      1.00000
    411       0.1733      1.00000
    412       0.2344      1.00000
    413       2.0086      0.00000
    414       2.2680      0.00000
    415       2.3654      0.00000
    416       2.6206      0.00000
    417       2.8299      0.00000
    418       3.1645      0.00000
```

Pattern 3, reversed: 27 cycles, last rms(c) 0.0081, energy −1213.7317 eV, root mean square force 0.744 eV/Å.

```
 spin component 1
 k-point     2 :       0.0833    0.0833    0.3334
  band No.  band energies     occupation
    407      -0.1003      1.00000
    408      -0.0647      1.00000
    409      -0.0376      1.00000
    410       0.0621      1.00000
    411       0.1295      1.00000
    412       0.1981      1.00000
    413       2.1553      0.00000
    414       2.3830      0.00000
    415       2.5275      0.00000
    416       2.5866      0.00000
    417       2.7665      0.00000
    418       2.9167      0.00000
```

| Pattern | Separation, forward (eV) | Reversed (eV) | Their mean (eV) | Less that at rest (meV) | Valence edge's shift (meV) | Conduction edge's shift (meV) |
| --- | --- | --- | --- | --- | --- | --- |
| 1 | 2.6341 | 2.1208 | 2.3775 | −107.4 | +19.8 | −87.6 |
| 2 | 2.0093 | 2.7069 | 2.3581 | −126.8 | −9.3 | −136.1 |
| 3 | 1.9793 | 2.1811 | 2.0802 | −404.7 | +60.8 | −343.9 |

The mean shift of the gap is −213.0 meV, with a standard error of 96.0 meV over the 3 patterns.

#### Main supercell at 300 K

Pattern 1, forward: 37 cycles, last rms(c) 0.0074, energy −1211.5224 eV, root mean square force 0.819 eV/Å.

```
 spin component 1
 k-point     2 :       0.0833    0.0833    0.3334
  band No.  band energies     occupation
    407      -0.1057      1.00000
    408      -0.0595      1.00000
    409      -0.0546      1.00000
    410      -0.0189      1.00000
    411       0.0253      1.00000
    412       0.0778      1.00000
    413       2.5141      0.00000
    414       2.5967      0.00000
    415       2.6644      0.00000
    416       2.7218      0.00000
    417       2.7934      0.00000
    418       2.9078      0.00000
```

Pattern 1, reversed: 31 cycles, last rms(c) 0.0054, energy −1211.7979 eV, root mean square force 0.855 eV/Å.

```
 spin component 1
 k-point     2 :       0.0833    0.0833    0.3334
  band No.  band energies     occupation
    407      -0.1609      1.00000
    408      -0.0423      1.00000
    409       0.0273      1.00000
    410       0.0984      1.00000
    411       0.1929      1.00000
    412       0.3041      1.00000
    413       2.1773      0.00000
    414       2.2064      0.00000
    415       2.5113      0.00000
    416       2.5190      0.00000
    417       2.5660      0.00000
    418       2.5799      0.00000
```

Pattern 2, forward: 29 cycles, last rms(c) 0.0055, energy −1211.6328 eV, root mean square force 0.786 eV/Å.

```
 spin component 1
 k-point     2 :       0.0833    0.0833    0.3334
  band No.  band energies     occupation
    407      -0.0785      1.00000
    408      -0.0500      1.00000
    409       0.0269      1.00000
    410       0.1464      1.00000
    411       0.1911      1.00000
    412       0.3059      1.00000
    413       1.7124      0.00000
    414       2.2357      0.00000
    415       2.4411      0.00000
    416       2.7999      0.00000
    417       2.9168      0.00000
    418       2.9355      0.00000
```

Pattern 2, reversed: 35 cycles, last rms(c) 0.0004, energy −1210.7137 eV, root mean square force 0.899 eV/Å.

```
 spin component 1
 k-point     2 :       0.0833    0.0833    0.3334
  band No.  band energies     occupation
    407      -0.2231      1.00000
    408      -0.1943      1.00000
    409      -0.1627      1.00000
    410      -0.1341      1.00000
    411      -0.0358      1.00000
    412       0.0969      1.00000
    413       2.5705      0.00000
    414       2.5851      0.00000
    415       2.6684      0.00000
    416       2.7814      0.00000
    417       2.8708      0.00000
    418       2.9279      0.00000
```

Pattern 3, forward: 38 cycles, last rms(c) 0.0002, energy −1211.8055 eV, root mean square force 0.840 eV/Å.

```
 spin component 1
 k-point     2 :       0.0833    0.0833    0.3334
  band No.  band energies     occupation
    407       0.0264      1.00000
    408       0.0499      1.00000
    409       0.0823      1.00000
    410       0.1329      1.00000
    411       0.1789      1.00000
    412       0.2350      1.00000
    413       1.7621      0.00000
    414       2.0423      0.00000
    415       2.2341      0.00000
    416       2.6005      0.00000
    417       2.8658      0.00000
    418       3.0495      0.00000
```

Pattern 3, reversed: 29 cycles, last rms(c) 0.0024, energy −1211.9714 eV, root mean square force 0.802 eV/Å.

```
 spin component 1
 k-point     2 :       0.0833    0.0833    0.3334
  band No.  band energies     occupation
    407      -0.0859      1.00000
    408      -0.0620      1.00000
    409      -0.0515      1.00000
    410       0.0919      1.00000
    411       0.1775      1.00000
    412       0.2983      1.00000
    413       1.9535      0.00000
    414       2.3205      0.00000
    415       2.3841      0.00000
    416       2.5548      0.00000
    417       2.7052      0.00000
    418       2.8054      0.00000
```

| Pattern | Separation, forward (eV) | Reversed (eV) | Their mean (eV) | Less that at rest (meV) | Valence edge's shift (meV) | Conduction edge's shift (meV) |
| --- | --- | --- | --- | --- | --- | --- |
| 1 | 2.5480 | 2.0362 | 2.2921 | −192.8 | +18.8 | −174.0 |
| 2 | 1.8065 | 2.6367 | 2.2216 | −263.3 | −8.4 | −271.7 |
| 3 | 1.7449 | 2.0080 | 1.8764 | −608.5 | +80.5 | −528.0 |

The mean shift of the gap is −354.9 meV, with a standard error of 128.4 meV over the 3 patterns.

### The small supercell, of 50 atoms

At rest its 409 electrons fill 206 and 203 bands in the two spins. VASP's settings, its cycles and its levels round the gap were:

```
ENCUT = 500
EDIFF = 1.4999999999999999e-05
NBANDS = 251
ISMEAR = 0
SIGMA = 0.02
ISPIN = 2
NUPDOWN = 3
LDAU = True
LDAUL = -1 -1 -1 -1 2 -1 -1 -1
LDAUU = 0.0 0.0 0.0 0.0 2.5 0.0 0.0 0.0
METAGGA = R2SCAN
LUSE_VDW = True
BPARAM = 11.95
CPARAM = 0.0093
ISYM = -1
```

```
       N       E                     dE             d eps       ncg     rms          rms(c)
DAV:   1     0.923239156290E+04    0.92324E+04   -0.18567E+05  2520   0.218E+03
DAV:   2     0.162739633629E+04   -0.76050E+04   -0.70342E+04  2580   0.104E+03
DAV:   3    -0.450916958671E+03   -0.20783E+04   -0.19683E+04  3135   0.527E+02
DAV:   4    -0.787411118317E+03   -0.33649E+03   -0.32958E+03  3840   0.256E+02
DAV:   5    -0.801211580846E+03   -0.13800E+02   -0.13532E+02  3585   0.531E+01
DAV:   6    -0.802334444692E+03   -0.11229E+01   -0.11157E+01  3705   0.146E+01    0.880E+01
DAV:   7    -0.617216175752E+03    0.18512E+03   -0.11760E+02  3240   0.543E+01    0.617E+01
DAV:   8    -0.607869807496E+03    0.93464E+01   -0.48395E+01  3870   0.377E+01    0.471E+01
DAV:   9    -0.608641130556E+03   -0.77132E+00   -0.65628E+00  3600   0.134E+01    0.426E+01
DAV:  10    -0.610214905727E+03   -0.15738E+01   -0.69107E+00  3780   0.172E+01    0.125E+01
DAV:  11    -0.608671650101E+03    0.15433E+01   -0.46371E+00  3855   0.161E+01    0.571E+00
DAV:  12    -0.608715778744E+03   -0.44129E-01   -0.67452E-01  2955   0.271E+00    0.379E+00
DAV:  13    -0.608690013357E+03    0.25765E-01   -0.11615E-01  3900   0.220E+00    0.242E+00
DAV:  14    -0.608677950611E+03    0.12063E-01   -0.38742E-02  3570   0.926E-01    0.207E+00
DAV:  15    -0.608677718170E+03    0.23244E-03   -0.42586E-03  3855   0.499E-01    0.157E+00
DAV:  16    -0.608675464145E+03    0.22540E-02   -0.29371E-03  3690   0.385E-01    0.104E+00
DAV:  17    -0.608674484454E+03    0.97969E-03   -0.19742E-03  3675   0.287E-01    0.751E-01
DAV:  18    -0.608673790598E+03    0.69386E-03   -0.61239E-04  3870   0.195E-01    0.495E-01
DAV:  19    -0.608673370352E+03    0.42025E-03   -0.68808E-04  3555   0.155E-01    0.312E-01
DAV:  20    -0.608673121694E+03    0.24866E-03   -0.32250E-04  3585   0.108E-01    0.152E-01
DAV:  21    -0.608673043129E+03    0.78566E-04   -0.43293E-05  1950   0.474E-02    0.775E-02
DAV:  22    -0.608673024697E+03    0.18432E-04   -0.48117E-05  1860   0.363E-02    0.390E-02
DAV:  23    -0.608673005725E+03    0.18972E-04   -0.12844E-05  1380   0.280E-02    0.244E-02
DAV:  24    -0.608673003339E+03    0.23861E-05   -0.11780E-05  1380   0.284E-02
   1 F= -.60867300E+03 E0= -.60867300E+03  d E =-.114286E-37  mag=     3.0000
```

```
 spin component 1
 k-point     2 :      -0.2500    0.3333    0.3333
  band No.  band energies     occupation
    201      -0.3640      1.00000
    202      -0.2909      1.00000
    203      -0.2207      1.00000
    204      -0.1098      1.00000
    205       0.0328      1.00000
    206       0.0947      1.00000
    207       2.5470      0.00000
    208       2.7312      0.00000
    209       3.1059      0.00000
    210       3.2108      0.00000
    211       3.3429      0.00000
    212       3.4991      0.00000
```

In the supercell's zone the valence edge lies at (−0.25, 0.333, 0.333) in spin 1 (the other spin's is within 10 meV), and the conduction edge at (−0.25, 0.333, 0.333) in spin 1. The gap at rest is 2.5470 − 0.0947 = 2.4523 eV, the energy is −608.6730 eV, and the root mean square force 0.024 eV/Å.

Vibrations mix levels that are closer than a phonon's energy, which here reaches 150 meV. So each edge is followed as the mean of a group of levels, cut off at the widest spacing that starts within 100 meV of the edge and ends beyond 35 meV. That is the mean of 2 levels within 0.062 eV for the valence edge, at 0.0638 eV, and one level for the conduction edge, at 2.5470 eV. Their separation at rest is 2.4832 eV, and its change is taken as the gap's shift.

#### Small supercell at 300 K

Pattern 1, forward: 24 cycles, last rms(c) 0.0019, energy −605.9473 eV, root mean square force 0.822 eV/Å.

```
 spin component 1
 k-point     2 :      -0.2500    0.3333    0.3333
  band No.  band energies     occupation
    201      -0.4415      1.00000
    202      -0.3323      1.00000
    203      -0.2784      1.00000
    204      -0.1810      1.00000
    205       0.1637      1.00000
    206       0.1940      1.00000
    207       2.3267      0.00000
    208       2.5482      0.00000
    209       2.7608      0.00000
    210       3.0097      0.00000
    211       3.4543      0.00000
    212       3.6829      0.00000
```

Pattern 1, reversed: 21 cycles, last rms(c) 0.0029, energy −606.0916 eV, root mean square force 0.779 eV/Å.

```
 spin component 1
 k-point     2 :      -0.2500    0.3333    0.3333
  band No.  band energies     occupation
    201      -0.4487      1.00000
    202      -0.2923      1.00000
    203      -0.2761      1.00000
    204      -0.1949      1.00000
    205      -0.1442      1.00000
    206       0.0144      1.00000
    207       2.4762      0.00000
    208       2.6001      0.00000
    209       2.8109      0.00000
    210       3.0198      0.00000
    211       3.1806      0.00000
    212       3.2825      0.00000
```

Pattern 2, forward: 28 cycles, last rms(c) 0.0031, energy −606.0530 eV, root mean square force 0.800 eV/Å.

```
 spin component 1
 k-point     2 :      -0.2500    0.3333    0.3333
  band No.  band energies     occupation
    201      -0.6028      1.00000
    202      -0.5312      1.00000
    203      -0.4965      1.00000
    204      -0.3447      1.00000
    205       0.0036      1.00000
    206       0.0555      1.00000
    207       1.7819      0.00000
    208       2.0220      0.00000
    209       2.3865      0.00000
    210       2.5923      0.00000
    211       2.6944      0.00000
    212       3.6358      0.00000
```

Pattern 2, reversed: 24 cycles, last rms(c) 0.0038, energy −606.2255 eV, root mean square force 0.770 eV/Å.

```
 spin component 1
 k-point     2 :      -0.2500    0.3333    0.3333
  band No.  band energies     occupation
    201      -0.1945      1.00000
    202      -0.1254      1.00000
    203      -0.0707      1.00000
    204      -0.0217      1.00000
    205       0.1064      1.00000
    206       0.2564      1.00000
    207       2.9528      0.00000
    208       3.1704      0.00000
    209       3.2232      0.00000
    210       3.2931      0.00000
    211       3.4965      0.00000
    212       3.7956      0.00000
```

| Pattern | Separation, forward (eV) | Reversed (eV) | Their mean (eV) | Less that at rest (meV) | Valence edge's shift (meV) | Conduction edge's shift (meV) |
| --- | --- | --- | --- | --- | --- | --- |
| 1 | 2.1479 | 2.5411 | 2.3445 | −138.8 | −6.8 | −145.6 |
| 2 | 1.7524 | 2.7714 | 2.2619 | −221.4 | +41.7 | −179.7 |

The mean shift of the gap is −180.1 meV, with a standard error of 41.3 meV over the 2 patterns.

### Wider groups of levels

Displacements also make the edge's levels repel those a little further out. That narrows the gap in the real crystal too, but a supercell holds only a few of those levels, and one that happens to lie close can push far too hard. In a flat band the outermost level is also just that of the site which the displacements favour most. The mean of a wider group, cut off at the widest spacing between 0.15 and 0.35 eV from the edge, has none of these effects among its own levels, real or not, though it keeps those with deeper ones, and may take in other bands that move differently. Its difference from the edge's own shift is counted as an error. In the main supercell the wide groups have 4 and 4 of the valence and conduction levels, whose means lie 2.5764 eV apart at rest. In the small supercell the wide groups have 2 and 2 of the valence and conduction levels, whose means lie 2.5753 eV apart at rest.

| Supercell | T (K) | Pattern | Separation, forward (eV) | Reversed (eV) | Their mean less that at rest (meV) |
| --- | --- | --- | --- | --- | --- |
| Main | 0 | 1 | 2.7468 | 2.2924 | −56.8 |
| Main | 0 | 2 | 2.2575 | 2.8469 | −24.2 |
| Main | 0 | 3 | 2.2678 | 2.4249 | −230.1 |
| Main | 150 | 1 | 2.7112 | 2.2670 | −87.3 |
| Main | 150 | 2 | 2.2335 | 2.7921 | −63.6 |
| Main | 150 | 3 | 2.1566 | 2.3251 | −335.6 |
| Main | 300 | 1 | 2.6168 | 2.1978 | −169.1 |
| Main | 300 | 2 | 2.1297 | 2.7103 | −156.4 |
| Main | 300 | 3 | 2.0025 | 2.1742 | −488.1 |
| Small | 300 | 1 | 2.2586 | 2.6031 | −144.5 |
| Small | 300 | 2 | 1.8724 | 2.8802 | −199.1 |

### The amplitudes against DFT's forces

The displaced supercells also test the amplitudes. DFT's forces F do the work W = −F·u against the displacements u, which for harmonic motion is twice the energy E above rest. So 2E − W/2 is the quadratic part of DFT's energy, which should equal the potential's harmonic energy, and W/2 − E is the quartic part.

| T (K) | Pattern | Potential's harmonic energy (eV) | E, mean of the pair (eV) | W, mean of the pair (eV) | Quadratic part (eV) | Quartic part (eV) |
| --- | --- | --- | --- | --- | --- | --- |
| 0 | 1 | 2.734 | 2.877 | 5.829 | 2.840 | 0.037 |
| 0 | 2 | 2.734 | 2.906 | 5.886 | 2.869 | 0.037 |
| 0 | 3 | 2.734 | 2.940 | 5.952 | 2.903 | 0.036 |
| 150 | 1 | 3.345 | 3.712 | 7.770 | 3.539 | 0.173 |
| 150 | 2 | 3.345 | 3.875 | 8.269 | 3.615 | 0.260 |
| 150 | 3 | 3.345 | 3.688 | 7.610 | 3.572 | 0.117 |
| 300 | 1 | 4.737 | 5.708 | 12.697 | 5.068 | 0.640 |
| 300 | 2 | 4.737 | 6.195 | 14.193 | 5.294 | 0.901 |
| 300 | 3 | 4.737 | 5.480 | 11.877 | 5.021 | 0.459 |

The mean work over twice the potential's mean harmonic energy is r = 1.077 at 0 K, r = 1.178 at 150 K and r = 1.364 at 300 K. A ratio above 1, from either part, means that DFT's own amplitudes would be smaller. Their squares, and with them the shift, go as 1/√r at 0 K and nearer to 1/r when warm.

### Along molecular dynamics at 300 K

Harmonic displacements can strain bonds that real motion would keep, both because they run in straight lines and because the potential's modes are laid on DFT's positions, which aren't quite its own. As a check, the main supercell was also run by classical Langevin dynamics in PET-OMat at the static lattice, in steps of 3 fs. Its 11.4 ps took 639 s of wall time on 16 virtual x86-64 CPUs (AMD EPYC), loading included. Every atom was given a mass of 30 u, which leaves classical averages over positions unchanged. This has the potential's full anharmonicity, and no zero-point motion. The shifts are measured from the potential's own structure at rest, which cancels part of its error in the structure. In DFT that structure lies +0.368 eV from the one used above, with a root mean square force of 0.251 eV/Å, and its levels were:

```
 spin component 1
 k-point     2 :       0.0833    0.0833    0.3334
  band No.  band energies     occupation
    407      -0.2073      1.00000
    408      -0.1950      1.00000
    409      -0.1044      1.00000
    410      -0.1033      1.00000
    411      -0.0113      1.00000
    412      -0.0018      1.00000
    413       2.1357      0.00000
    414       2.1386      0.00000
    415       2.3680      0.00000
    416       2.3689      0.00000
    417       2.8365      0.00000
    418       2.8394      0.00000
```

Its gap is 2.1375 eV, −311.7 meV from that of DFT's structure. As above, the valence edge is the mean of 4 and the conduction edge of 2 of its levels, and their separation is 2.1372 − (−0.0552) = 2.1924 eV.

Snapshot 1, at 3 ps:

```
 spin component 1
 k-point     2 :       0.0833    0.0833    0.3334
  band No.  band energies     occupation
    407      -0.3102      1.00000
    408      -0.2160      1.00000
    409      -0.1670      1.00000
    410      -0.1394      1.00000
    411      -0.0831      1.00000
    412      -0.0260      1.00000
    413       1.6173      0.00000
    414       1.9520      0.00000
    415       2.1306      0.00000
    416       2.3401      0.00000
    417       2.4496      0.00000
    418       2.5854      0.00000
```

Snapshot 2, at 4.2 ps:

```
 spin component 1
 k-point     2 :       0.0833    0.0833    0.3334
  band No.  band energies     occupation
    407      -0.0368      1.00000
    408      -0.0222      1.00000
    409       0.0024      1.00000
    410       0.0238      1.00000
    411       0.0674      1.00000
    412       0.2183      1.00000
    413       1.9051      0.00000
    414       1.9744      0.00000
    415       2.0596      0.00000
    416       2.3468      0.00000
    417       2.6167      0.00000
    418       2.9990      0.00000
```

Snapshot 3, at 5.4 ps:

```
 spin component 1
 k-point     2 :       0.0833    0.0833    0.3334
  band No.  band energies     occupation
    407      -0.1732      1.00000
    408      -0.1474      1.00000
    409      -0.0357      1.00000
    410       0.0216      1.00000
    411       0.1051      1.00000
    412       0.1438      1.00000
    413       1.5858      0.00000
    414       2.0536      0.00000
    415       2.4159      0.00000
    416       2.5688      0.00000
    417       2.7167      0.00000
    418       2.8406      0.00000
```

Snapshot 4, at 6.6 ps:

```
 spin component 1
 k-point     2 :       0.0833    0.0833    0.3334
  band No.  band energies     occupation
    407      -0.1466      1.00000
    408      -0.1055      1.00000
    409       0.0688      1.00000
    410       0.1634      1.00000
    411       0.2168      1.00000
    412       0.3263      1.00000
    413       2.1904      0.00000
    414       2.2146      0.00000
    415       2.3799      0.00000
    416       2.6489      0.00000
    417       2.6686      0.00000
    418       2.7040      0.00000
```

Snapshot 5, at 7.8 ps:

```
 spin component 1
 k-point     2 :       0.0833    0.0833    0.3334
  band No.  band energies     occupation
    407      -0.0629      1.00000
    408      -0.0395      1.00000
    409       0.0040      1.00000
    410       0.0611      1.00000
    411       0.0904      1.00000
    412       0.1869      1.00000
    413       2.0057      0.00000
    414       2.0215      0.00000
    415       2.4013      0.00000
    416       2.4400      0.00000
    417       2.6509      0.00000
    418       2.7927      0.00000
```

Snapshot 6, at 9 ps:

```
 spin component 1
 k-point     2 :       0.0833    0.0833    0.3334
  band No.  band energies     occupation
    407      -0.1836      1.00000
    408      -0.1607      1.00000
    409      -0.1374      1.00000
    410      -0.0838      1.00000
    411      -0.0239      1.00000
    412       0.0440      1.00000
    413       2.3521      0.00000
    414       2.3805      0.00000
    415       2.6170      0.00000
    416       2.6428      0.00000
    417       2.6809      0.00000
    418       2.7067      0.00000
```

Snapshot 7, at 10.2 ps:

```
 spin component 1
 k-point     2 :       0.0833    0.0833    0.3334
  band No.  band energies     occupation
    407      -0.2060      1.00000
    408      -0.1142      1.00000
    409      -0.0803      1.00000
    410       0.0857      1.00000
    411       0.1089      1.00000
    412       0.2081      1.00000
    413       2.0983      0.00000
    414       2.1484      0.00000
    415       2.2835      0.00000
    416       2.6046      0.00000
    417       2.7580      0.00000
    418       2.8118      0.00000
```

Snapshot 8, at 11.4 ps:

```
 spin component 1
 k-point     2 :       0.0833    0.0833    0.3334
  band No.  band energies     occupation
    407      -0.3115      1.00000
    408      -0.2368      1.00000
    409      -0.0248      1.00000
    410      -0.0122      1.00000
    411       0.0647      1.00000
    412       0.1006      1.00000
    413       1.6733      0.00000
    414       1.8382      0.00000
    415       1.8974      0.00000
    416       2.3581      0.00000
    417       2.4029      0.00000
    418       2.4547      0.00000
```

| Snapshot | Potential's energy above rest (eV) | DFT's (eV) | Valence edge (eV) | Conduction edge (eV) | Shift of their separation (meV) | The same by the wide groups (meV) |
| --- | --- | --- | --- | --- | --- | --- |
| 1 | 4.252 | 4.556 | −0.1039 | 1.7847 | −303.8 | −194.1 |
| 2 | 3.995 | 4.299 | 0.0780 | 1.9398 | −330.6 | −314.5 |
| 3 | 3.457 | 3.631 | 0.0587 | 1.8197 | −431.4 | −210.7 |
| 4 | 4.045 | 4.251 | 0.1938 | 2.2025 | −183.7 | −143.4 |
| 5 | 3.884 | 3.932 | 0.0856 | 2.0136 | −264.3 | −176.5 |
| 6 | 3.868 | 3.819 | −0.0503 | 2.3663 | +224.2 | +240.4 |
| 7 | 3.845 | 3.786 | 0.0806 | 2.1234 | −149.6 | −104.9 |
| 8 | 3.391 | 3.686 | 0.0321 | 1.7557 | −468.7 | −398.3 |

The mean shift is −238.5 meV, with a standard error of 76.6 meV over the 8 snapshots. The wide groups, of 4 and 4 levels, give −162.8 meV, and that difference, the standard error and the difference between the two gaps at rest make an error bar of 329.8 meV in quadrature. DFT's mean energy above rest is 1.04 times the potential's. In the snapshots the root mean square displacements along one axis are 12.2 pm for C, 15.3 pm for F, 17.5 pm for Na, 9.2 pm for Si, 9.2 pm for Mn, 10.7 pm for Se, 7.1 pm for Pt and 11.8 pm for Pb, and the farthest that any atom lies from its site is 0.77 Å.

### Polar waves longer than the supercell

A periodic supercell holds no wave longer than itself, and so misses the long-range field of those longitudinal optical phonons, which binds a free electron and a free hole. That part is added by Fröhlich's model, to lowest order, over a sphere of wave vectors with the volume of the supercell's zone. Its radius is q = (6π²/1335)^(1/3) = 0.3540 Å⁻¹. A phonon of energy ħω and strength s moves an edge of mass m into the gap by s (e²k/π) [(n + 1) arctan(q/k) + (n/2) ln|(q − k)/(q + k)|], where k = √(2mω/ħ), n is its Bose occupation and e² = 14.400 eV Å. The second term, for absorption, works against the first, so this part need not grow on warming. Its singularity at q = k is rounded off over a tenth of k.

The phonons and strengths are the poles of the inverse of the direction-averaged permittivity, from this polymorph's Born charges, modes at Γ and electronic permittivity, ε∞ = 2.494. Those three are taken from the calculation of the permittivity and Born charges, by perturbation theory and finite displacements. Poles with strengths under 0.0001 are left out. The rest add up to 0.3092, and all together would give 1/ε∞ less the inverse of the static permittivity. The bands' curvatures are second differences of VASP's r²SCAN+rVV10+U levels in the relaxed structure, at each edge and 0.05 Å⁻¹ to either side of it:

| Inverse mass (1/mₑ) | Along x | Along y | Along z |
| --- | --- | --- | --- |
| Holes | 0.047 | 0.047 | 0.079 |
| Electrons | 0.021 | 0.026 | 0.079 |

The masses are the inverses of these, and are capped at 50 electron masses. An inverse mass under 0.1 means that the level moves by under 1 meV over that step, or the wrong way, so it shows little more than that the band is flat there. The formula is averaged over 400 directions d, along each of which the inverse mass is the sum of d²/m over x, y and z. Those masses are from another run of this cell with the same U and spins, which adds a band path to the mesh. It ended with a net moment of 3.00 μB and a gap of 2.487 eV, from (−0.25, 0.333, 0.333) to (−0.25, 0.333, 0.333). The permittivity is of this cell as our DFT code relaxed it, by that calculation's own methods.

| Phonon (meV) | Strength s | Hole at 0 K (meV) | Electron at 0 K (meV) | Hole at 150 K (meV) | Electron at 150 K (meV) | Hole at 300 K (meV) | Electron at 300 K (meV) |
| --- | --- | --- | --- | --- | --- | --- | --- |
| 3.33 | 0.0060 | 4.2 | 4.9 | 14.3 | 14.4 | 25.7 | 25.3 |
| 4.22 | 0.0002 | 0.1 | 0.2 | 0.4 | 0.4 | 0.6 | 0.6 |
| 4.64 | 0.0006 | 0.5 | 0.5 | 1.2 | 1.1 | 2.0 | 1.8 |
| 4.89 | 0.0005 | 0.4 | 0.4 | 0.9 | 0.9 | 1.5 | 1.4 |
| 5.65 | 0.0022 | 1.8 | 2.1 | 3.7 | 3.4 | 6.1 | 5.1 |
| 5.81 | 0.0037 | 3.1 | 3.5 | 6.2 | 5.7 | 10.1 | 8.4 |
| 6.18 | 0.0009 | 0.8 | 0.9 | 1.5 | 1.3 | 2.4 | 1.9 |
| 6.55 | 0.0002 | 0.2 | 0.2 | 0.3 | 0.3 | 0.4 | 0.3 |
| 7.16 | 0.0003 | 0.3 | 0.3 | 0.4 | 0.4 | 0.7 | 0.5 |
| 7.27 | 0.0002 | 0.2 | 0.2 | 0.3 | 0.2 | 0.4 | 0.3 |
| 7.66 | 0.0010 | 0.9 | 1.0 | 1.5 | 1.2 | 2.1 | 1.5 |
| 7.84 | 0.0012 | 1.2 | 1.3 | 1.8 | 1.5 | 2.6 | 1.7 |
| 8.10 | 0.0024 | 2.3 | 2.5 | 3.3 | 2.8 | 4.8 | 3.1 |
| 8.29 | 0.0001 | 0.1 | 0.1 | 0.2 | 0.1 | 0.3 | 0.2 |
| 8.57 | 0.0051 | 4.9 | 5.5 | 7.0 | 5.7 | 9.9 | 6.0 |
| 8.98 | 0.0056 | 5.5 | 6.1 | 7.5 | 6.0 | 10.4 | 5.9 |
| 9.18 | 0.0002 | 0.2 | 0.2 | 0.2 | 0.2 | 0.3 | 0.2 |
| 9.22 | 0.0014 | 1.4 | 1.5 | 1.9 | 1.5 | 2.5 | 1.4 |
| 9.48 | 0.0012 | 1.1 | 1.3 | 1.5 | 1.2 | 2.0 | 1.1 |
| 9.79 | 0.0009 | 0.9 | 1.0 | 1.2 | 0.9 | 1.5 | 0.8 |
| 9.96 | 0.0007 | 0.7 | 0.8 | 0.9 | 0.7 | 1.2 | 0.6 |
| 10.08 | 0.0014 | 1.5 | 1.6 | 1.8 | 1.4 | 2.4 | 1.1 |
| 10.66 | 0.0023 | 2.3 | 2.5 | 2.8 | 2.1 | 3.5 | 1.5 |
| 11.11 | 0.0005 | 0.5 | 0.6 | 0.6 | 0.5 | 0.8 | 0.3 |
| 11.23 | 0.0039 | 4.1 | 4.5 | 4.8 | 3.6 | 5.8 | 2.3 |
| 11.68 | 0.0005 | 0.6 | 0.6 | 0.6 | 0.5 | 0.8 | 0.3 |
| 11.81 | 0.0007 | 0.8 | 0.8 | 0.9 | 0.7 | 1.0 | 0.4 |
| 11.96 | 0.0005 | 0.6 | 0.6 | 0.6 | 0.5 | 0.8 | 0.3 |
| 12.18 | 0.0002 | 0.2 | 0.2 | 0.2 | 0.2 | 0.3 | 0.1 |
| 12.46 | 0.0028 | 3.0 | 3.3 | 3.2 | 2.5 | 3.7 | 1.3 |
| 12.79 | 0.0055 | 6.0 | 6.5 | 6.4 | 5.0 | 7.1 | 2.6 |
| 13.02 | 0.0019 | 2.1 | 2.2 | 2.2 | 1.7 | 2.4 | 0.9 |
| 13.21 | 0.0072 | 7.9 | 8.6 | 8.3 | 6.6 | 9.0 | 3.4 |
| 13.60 | 0.0015 | 1.6 | 1.8 | 1.7 | 1.4 | 1.8 | 0.7 |
| 13.78 | 0.0014 | 1.6 | 1.7 | 1.6 | 1.3 | 1.7 | 0.7 |
| 14.07 | 0.0034 | 3.7 | 4.0 | 3.8 | 3.1 | 3.9 | 1.6 |
| 14.55 | 0.0011 | 1.2 | 1.3 | 1.2 | 1.0 | 1.2 | 0.5 |
| 14.78 | 0.0002 | 0.3 | 0.3 | 0.3 | 0.2 | 0.2 | 0.1 |
| 15.07 | 0.0031 | 3.5 | 3.8 | 3.4 | 3.0 | 3.3 | 1.5 |
| 15.31 | 0.0077 | 8.7 | 9.4 | 8.5 | 7.4 | 8.1 | 3.8 |
| 15.88 | 0.0041 | 4.7 | 5.1 | 4.5 | 4.1 | 4.2 | 2.1 |
| 16.14 | 0.0002 | 0.3 | 0.3 | 0.2 | 0.2 | 0.2 | 0.1 |
| 16.47 | 0.0068 | 7.8 | 8.5 | 7.4 | 6.8 | 6.5 | 3.7 |
| 17.59 | 0.0002 | 0.2 | 0.2 | 0.2 | 0.2 | 0.1 | 0.1 |
| 18.18 | 0.0001 | 0.1 | 0.2 | 0.1 | 0.1 | 0.1 | 0.1 |
| 18.50 | 0.0004 | 0.5 | 0.5 | 0.4 | 0.4 | 0.3 | 0.3 |
| 18.76 | 0.0029 | 3.4 | 3.7 | 3.0 | 3.1 | 2.3 | 1.8 |
| 20.37 | 0.0038 | 4.6 | 4.9 | 4.0 | 4.2 | 2.8 | 2.7 |
| 20.69 | 0.0026 | 3.2 | 3.4 | 2.8 | 2.9 | 1.9 | 1.9 |
| 21.34 | 0.0051 | 6.2 | 6.7 | 5.4 | 5.8 | 3.6 | 3.8 |
| 22.06 | 0.0027 | 3.3 | 3.6 | 2.9 | 3.1 | 1.9 | 2.1 |
| 22.23 | 0.0028 | 3.4 | 3.7 | 3.0 | 3.2 | 1.9 | 2.2 |
| 22.89 | 0.0010 | 1.2 | 1.3 | 1.1 | 1.2 | 0.7 | 0.8 |
| 23.07 | 0.0008 | 1.0 | 1.1 | 0.9 | 1.0 | 0.6 | 0.7 |
| 23.41 | 0.0040 | 5.0 | 5.3 | 4.3 | 4.7 | 2.7 | 3.3 |
| 23.98 | 0.0008 | 1.0 | 1.1 | 0.9 | 1.0 | 0.6 | 0.7 |
| 24.59 | 0.0057 | 7.2 | 7.6 | 6.2 | 6.9 | 3.9 | 5.0 |
| 25.04 | 0.0034 | 4.3 | 4.6 | 3.8 | 4.1 | 2.4 | 3.0 |
| 25.43 | 0.0011 | 1.4 | 1.5 | 1.2 | 1.3 | 0.8 | 1.0 |
| 25.74 | 0.0026 | 3.3 | 3.5 | 2.9 | 3.2 | 1.8 | 2.4 |
| 26.21 | 0.0029 | 3.7 | 3.9 | 3.2 | 3.6 | 2.1 | 2.7 |
| 26.41 | 0.0002 | 0.3 | 0.3 | 0.3 | 0.3 | 0.2 | 0.2 |
| 26.97 | 0.0008 | 1.0 | 1.0 | 0.9 | 1.0 | 0.6 | 0.7 |
| 27.24 | 0.0002 | 0.3 | 0.3 | 0.3 | 0.3 | 0.2 | 0.2 |
| 27.50 | 0.0024 | 3.0 | 3.2 | 2.7 | 2.9 | 1.8 | 2.3 |
| 28.05 | 0.0033 | 4.3 | 4.5 | 3.8 | 4.2 | 2.6 | 3.3 |
| 28.41 | 0.0001 | 0.2 | 0.2 | 0.1 | 0.2 | 0.1 | 0.1 |
| 29.17 | 0.0004 | 0.5 | 0.5 | 0.5 | 0.5 | 0.3 | 0.4 |
| 29.25 | 0.0020 | 2.6 | 2.7 | 2.4 | 2.6 | 1.6 | 2.1 |
| 29.83 | 0.0010 | 1.3 | 1.3 | 1.2 | 1.3 | 0.8 | 1.0 |
| 30.19 | 0.0002 | 0.2 | 0.2 | 0.2 | 0.2 | 0.1 | 0.2 |
| 30.29 | 0.0013 | 1.7 | 1.8 | 1.6 | 1.7 | 1.1 | 1.4 |
| 30.68 | 0.0002 | 0.3 | 0.3 | 0.2 | 0.3 | 0.2 | 0.2 |
| 30.94 | 0.0014 | 1.8 | 1.9 | 1.7 | 1.8 | 1.2 | 1.5 |
| 31.55 | 0.0006 | 0.8 | 0.9 | 0.8 | 0.8 | 0.6 | 0.7 |
| 31.92 | 0.0007 | 0.9 | 1.0 | 0.8 | 0.9 | 0.6 | 0.8 |
| 32.25 | 0.0019 | 2.5 | 2.7 | 2.4 | 2.6 | 1.8 | 2.1 |
| 32.52 | 0.0014 | 1.8 | 1.9 | 1.7 | 1.8 | 1.3 | 1.5 |
| 33.10 | 0.0007 | 0.9 | 0.9 | 0.8 | 0.9 | 0.6 | 0.7 |
| 33.52 | 0.0002 | 0.3 | 0.3 | 0.3 | 0.3 | 0.2 | 0.3 |
| 33.64 | 0.0003 | 0.4 | 0.4 | 0.3 | 0.4 | 0.3 | 0.3 |
| 33.78 | 0.0004 | 0.6 | 0.6 | 0.6 | 0.6 | 0.4 | 0.5 |
| 34.01 | 0.0017 | 2.2 | 2.3 | 2.1 | 2.2 | 1.6 | 1.9 |
| 34.53 | 0.0021 | 2.8 | 2.9 | 2.6 | 2.8 | 2.1 | 2.4 |
| 34.84 | 0.0017 | 2.3 | 2.4 | 2.2 | 2.3 | 1.7 | 2.0 |
| 35.36 | 0.0011 | 1.5 | 1.5 | 1.4 | 1.5 | 1.1 | 1.3 |
| 35.84 | 0.0001 | 0.1 | 0.1 | 0.1 | 0.1 | 0.1 | 0.1 |
| 36.16 | 0.0016 | 2.1 | 2.2 | 2.0 | 2.1 | 1.6 | 1.9 |
| 36.81 | 0.0072 | 9.6 | 10.1 | 9.2 | 9.8 | 7.6 | 8.6 |
| 37.21 | 0.0007 | 1.0 | 1.0 | 0.9 | 1.0 | 0.8 | 0.9 |
| 38.19 | 0.0015 | 2.0 | 2.1 | 2.0 | 2.1 | 1.6 | 1.9 |
| 38.84 | 0.0066 | 8.9 | 9.4 | 8.6 | 9.2 | 7.3 | 8.2 |
| 39.22 | 0.0025 | 3.4 | 3.6 | 3.3 | 3.5 | 2.8 | 3.2 |
| 40.78 | 0.0035 | 4.8 | 5.0 | 4.6 | 4.9 | 4.0 | 4.5 |
| 42.29 | 0.0071 | 9.7 | 10.1 | 9.5 | 9.9 | 8.4 | 9.2 |
| 42.70 | 0.0005 | 0.7 | 0.8 | 0.7 | 0.8 | 0.6 | 0.7 |
| 44.84 | 0.0005 | 0.8 | 0.8 | 0.7 | 0.8 | 0.7 | 0.7 |
| 46.08 | 0.0023 | 3.2 | 3.4 | 3.2 | 3.3 | 2.9 | 3.1 |
| 46.97 | 0.0033 | 4.6 | 4.8 | 4.6 | 4.8 | 4.2 | 4.5 |
| 47.62 | 0.0008 | 1.1 | 1.1 | 1.1 | 1.1 | 1.0 | 1.1 |
| 48.52 | 0.0008 | 1.1 | 1.2 | 1.1 | 1.2 | 1.0 | 1.1 |
| 48.72 | 0.0004 | 0.6 | 0.6 | 0.6 | 0.6 | 0.5 | 0.6 |
| 49.42 | 0.0066 | 9.2 | 9.6 | 9.1 | 9.5 | 8.5 | 9.1 |
| 49.93 | 0.0007 | 0.9 | 1.0 | 0.9 | 1.0 | 0.9 | 0.9 |
| 58.43 | 0.0004 | 0.5 | 0.5 | 0.5 | 0.5 | 0.5 | 0.5 |
| 59.06 | 0.0006 | 0.9 | 0.9 | 0.9 | 0.9 | 0.9 | 0.9 |
| 59.44 | 0.0006 | 0.9 | 0.9 | 0.9 | 0.9 | 0.8 | 0.9 |
| 60.21 | 0.0003 | 0.4 | 0.4 | 0.4 | 0.4 | 0.4 | 0.4 |
| 60.66 | 0.0010 | 1.4 | 1.5 | 1.4 | 1.5 | 1.4 | 1.4 |
| 61.12 | 0.0003 | 0.4 | 0.4 | 0.4 | 0.4 | 0.4 | 0.4 |
| 61.95 | 0.0013 | 1.9 | 2.0 | 1.9 | 1.9 | 1.8 | 1.9 |
| 63.03 | 0.0127 | 18.2 | 18.7 | 18.1 | 18.7 | 17.6 | 18.4 |
| 68.46 | 0.0019 | 2.7 | 2.8 | 2.7 | 2.8 | 2.7 | 2.8 |
| 69.74 | 0.0008 | 1.2 | 1.2 | 1.2 | 1.2 | 1.2 | 1.2 |
| 70.52 | 0.0002 | 0.2 | 0.2 | 0.2 | 0.2 | 0.2 | 0.2 |
| 70.89 | 0.0007 | 1.0 | 1.1 | 1.0 | 1.1 | 1.0 | 1.0 |
| 72.31 | 0.0066 | 9.6 | 9.8 | 9.6 | 9.8 | 9.4 | 9.7 |
| 72.71 | 0.0031 | 4.6 | 4.7 | 4.6 | 4.7 | 4.5 | 4.6 |
| 73.17 | 0.0008 | 1.1 | 1.1 | 1.1 | 1.1 | 1.1 | 1.1 |
| 73.80 | 0.0014 | 2.0 | 2.1 | 2.0 | 2.1 | 2.0 | 2.1 |
| 74.47 | 0.0013 | 2.0 | 2.0 | 2.0 | 2.0 | 1.9 | 2.0 |
| 74.85 | 0.0009 | 1.3 | 1.4 | 1.3 | 1.4 | 1.3 | 1.3 |
| 75.88 | 0.0013 | 1.9 | 2.0 | 1.9 | 2.0 | 1.9 | 1.9 |
| 76.35 | 0.0052 | 7.7 | 7.9 | 7.7 | 7.9 | 7.6 | 7.8 |
| 77.13 | 0.0003 | 0.5 | 0.5 | 0.5 | 0.5 | 0.5 | 0.5 |
| 78.03 | 0.0002 | 0.4 | 0.4 | 0.4 | 0.4 | 0.4 | 0.4 |
| 78.69 | 0.0060 | 8.8 | 9.0 | 8.8 | 9.0 | 8.7 | 8.9 |
| 81.21 | 0.0031 | 4.6 | 4.7 | 4.6 | 4.7 | 4.6 | 4.7 |
| 82.56 | 0.0064 | 9.4 | 9.7 | 9.4 | 9.7 | 9.4 | 9.6 |
| 85.82 | 0.0063 | 9.3 | 9.5 | 9.3 | 9.5 | 9.2 | 9.5 |
| 87.23 | 0.0136 | 20.2 | 20.7 | 20.2 | 20.7 | 20.0 | 20.6 |
| 93.45 | 0.0079 | 11.7 | 11.9 | 11.7 | 11.9 | 11.6 | 11.9 |
| 98.23 | 0.0091 | 13.6 | 13.9 | 13.6 | 13.9 | 13.6 | 13.9 |
| 146.52 | 0.0015 | 2.3 | 2.3 | 2.3 | 2.3 | 2.3 | 2.3 |
| 150.93 | 0.0021 | 3.2 | 3.3 | 3.2 | 3.3 | 3.2 | 3.3 |
| 154.78 | 0.0032 | 4.9 | 5.0 | 4.9 | 5.0 | 4.9 | 5.0 |
| Sum | 0.3092 | 393.6 | 414.7 | 410.2 | 406.2 | 410.8 | 371.2 |

Both edges move into the gap, so its shift is minus their sum. A band isn't parabolic over the whole sphere, so the sum is repeated with every mass halved and doubled, and the larger change is its error bar.

| T (K) | Shift of the gap (meV) | With the masses halved | Doubled | Error bar |
| --- | --- | --- | --- | --- |
| 0 | −808.3 | −716.4 | −879.8 | 91.9 |
| 150 | −816.4 | −785.0 | −809.3 | 31.4 |
| 300 | −782.0 | −859.8 | −671.8 | 110.2 |

Fröhlich's coupling constant, the sum of s e²k/2ħω averaged over directions, is 30.11 for holes and 36.97 for electrons with these masses. Thermally averaged masses and one effective phonon would give other constants.

### Thermal expansion

The supercells keep the static lattice. In the calculation of compression and biaxial strain, VASP's relaxations under pressure changed this polymorph's gap by dE/d ln V = −2.28 eV. The calculation of thermal expansion and heat capacity works to first order in the phonons' Grüneisen tensors, in the structure search's learned potential, which isn't PET-OMat. It gave the volume's expansion coefficient, in 10⁻⁶/K, as 30.3 at 100 K, 44.1 at 200 K and 49.0 at 300 K. That is joined by straight lines from zero at 0 K and integrated. This leaves out the expansion by zero-point motion, and takes the cell to swell in the shape in which it shrinks under pressure.

| T (K) | ΔV/V | Shift of the gap (meV) |
| --- | --- | --- |
| 150 | 0.00320 | −2.28 eV × 0.00320 = −7.3 |
| 300 | 0.00989 | −2.28 eV × 0.00989 = −22.5 |

### Error bars and the sum

The sampling error is the standard error over the patterns. The error from the choice of levels is the difference from the wide groups' mean shifts, of −103.7 meV at 0 K, −162.2 meV at 150 K and −271.2 meV at 300 K. The error from the size is the difference between the two supercells' wide groups at 300 K, |−271.2 − (−171.8)| = 99.4 meV, or that difference's standard error of 111.9 meV if it is more. It includes the smaller supercell's sampling noise and its coarser sum over the electrons' wave vectors, and tests no direction in which the two are equally long. At another temperature it is multiplied by the ratio of the wide groups' shifts, capped at 2. The error from the amplitudes is the shift times |1/√r − 1| at 0 K, and times |1/r − 1| above.

| T (K) | Sampling (meV) | Choice of levels (meV) | Supercell's size, by the wider groups (meV) | Amplitudes (meV) | In quadrature (meV) | DFT's restoring work over the harmonic one |
| --- | --- | --- | --- | --- | --- | --- |
| 0 | 61.1 | 35.3 | 42.8 | 5.1 | 82.7 | 1.08 |
| 150 | 96.0 | 50.8 | 66.9 | 32.2 | 131.6 | 1.18 |
| 300 | 128.4 | 83.7 | 111.9 | 94.7 | 212.1 | 1.36 |

The parts add up as follows, and their bars in quadrature.

| T (K) | In the supercell (meV) | By longer polar waves (meV) | By expansion (meV) | In all (meV) | In all, as a share of the gap at rest (%) |
| --- | --- | --- | --- | --- | --- |
| 0 | −139 ± 83 | −808 ± 92 | 0 | −947 ± 124 | −38.7 ± 5.1 |
| 150 | −213 ± 132 | −816 ± 31 | −7 | −1036 ± 135 | −42.3 ± 5.5 |
| 300 | −355 ± 212 | −782 ± 110 | −23 | −1160 ± 239 | −47.4 ± 9.8 |
| 300, by classical dynamics | −238 ± 330 | −782 ± 110 | −23 | −1043 ± 348 | −42.6 ± 14.2 |

Between 150 and 300 K the slope is (−1160 − (−1036))/150 = −0.827 meV/K. The patterns' own slopes in the supercell are −0.569, −0.910 and −1.358 meV/K, with a standard error of 0.229. The errors from the levels, the size and the amplitudes change between those temperatures by 0.219, 0.300 and 0.416 meV/K, and all four in quadrature give ±0.603 meV/K.

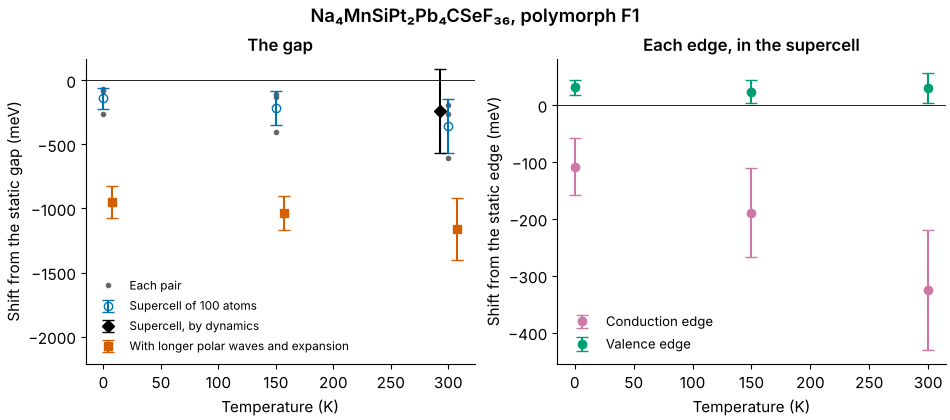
The gap's shift from its value with the atoms at rest, with its error bars (left), and each edge's shift in the main supercell, with its standard error (right). Points of one temperature are set a little apart. The diamond is measured from the potential's own structure at rest.

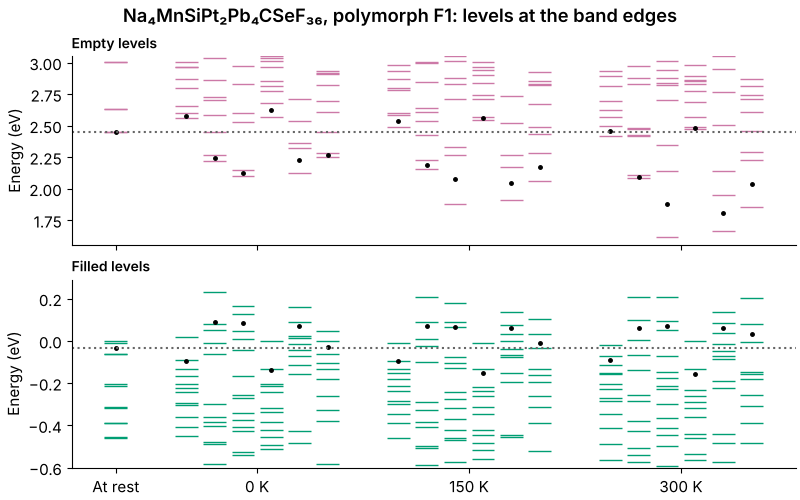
The levels at each band edge's wave vector in the main supercell, at rest and in each displaced arrangement that is used, measured from the highest filled level at rest. Black dots are the means that stand for the edges, and the dotted lines are those at rest.

### Limits

No bar covers the functional's error in the coupling, or the error of the expansion's part. Self-trapping, spin disorder and spin–orbit coupling are left out. Each edge is followed at one wave vector and in one spin, and another may pass it.

With spin–orbit coupling this polymorph's edges, and their masses, may not be those followed here, which no bar covers.

The potential takes no account of this state's spins, on which its structure and stiffness can depend.

The phonons are those of the potential's own structure, whose atoms lie up to 0.13 Å from DFT's.

At 300 K DFT's restoring work is over 1.25 times the harmonic one. The amplitudes' error is then one-sided, towards a smaller shift.

The row by dynamics has 8 snapshots of the potential's anharmonic motion, in which DFT's energy above rest is 1.04 times the potential's and atoms lie up to 0.77 Å from their sites. It is measured from the potential's own structure, whose gap is 2.137 eV and on which DFT's root mean square force is 0.25 eV/Å, so its edges need not be the same states. Its bar covers that gap's difference from DFT's structure's, sampling and the choice of levels. It lacks the supercell's zero-point motion, so it can't be set against the row at 0 K.

Fröhlich's coupling constant is 30.1 for holes and 37.0 for electrons, from the masses near the edges and summed over all polar phonons (thermally averaged masses and one effective phonon would give other values). The longer polar waves are taken only to lowest order, which no bar covers.

The longer polar waves' part is for a free electron and a free hole, and would be smaller for a bound pair. Its bar is from halving and doubling the masses.

The expansion by zero-point motion is left out.

Harmonic motion would pass 25 pm at 600 K, so no harmonic displacements were made above 300 K.

Of the two rows at 300 K the harmonic one is the main result, as it has the zero-point motion, and the one by dynamics is a check on it.

### Wall time and hardware

Phonons by finite displacements in PET-OMat, supercells of 100 and 50 atoms: 63 s of wall time on 16 virtual x86-64 CPUs (Intel(R) Xeon(R) Processor @ 2.80GHz), loading included
VASP, r²SCAN+rVV10+U with spin, self-consistent supercell of 100 atoms: 37 min of wall time in one run, on 60 virtual x86-64 CPUs of shared hosts
VASP, r²SCAN+rVV10+U with spin, self-consistent supercell of 100 atoms: a median of 53.5 min of wall time each (38 to 127 over 18 runs, to the nearest minute), on 16 virtual x86-64 CPUs of shared hosts
VASP, r²SCAN+rVV10+U with spin, self-consistent supercell of 50 atoms: a median of 5 min of wall time each (3 to 7 over 5 runs, to the nearest minute), on 60 virtual x86-64 CPUs of shared hosts
VASP, r²SCAN+rVV10+U with spin, the cell of 50 atoms on a 4×3×3 mesh: 97 min of wall time on 60 virtual x86-64 CPUs
VASP, r²SCAN+rVV10+U with spin, that cell again with a band path and the edges' curvatures: 160 min of wall time on 16 virtual x86-64 CPUs
VASP, r²SCAN+rVV10+U with spin, snapshot of the dynamics in a supercell of 100 atoms: a median of 44 min of wall time each (28 to 89 over 9 runs, to the nearest minute), on 16 virtual x86-64 CPUs of shared hosts
Molecular dynamics in PET-OMat, 100 atoms, 3800 steps: 639 s of wall time on 16 virtual x86-64 CPUs (AMD EPYC), loading included
The supercells ran on VASP 6.6.1 with local patches, in revision r10 of those patches

## Absorption with the atoms in motion, of Na4MnSiPt2Pb4CSeF36 in polymorph F1

Structure: F1-1 (P1), 50 atoms; these results are for that ordering alone
Spins: parallel (Mn↑), as in the relaxation and not from a search of spin orders, held fully ordered at every temperature; U − J: Mn 2.5 eV, from the calculation of the Hubbard U in polymorph F3

Displacing a supercell's atoms lets light drive transitions that the static crystal forbids, by momentum or by symmetry, and it shifts and smears the allowed ones. So the independent-particle spectrum of the main supercell of 100 atoms, from the calculation of the gap against temperature, is compared at rest and as displaced for 300 K. Each is VASP's, in r²SCAN+rVV10+U at the held density, on a 3×2×2 mesh of 6 distinct wave vectors, with Gaussians of 0.1 eV. It is used up to 6.46 eV, within which the empty bands cover every transition. The density comes from one wave vector and the mesh need not have the crystal's symmetry, so directions that should be alike can differ a little.

### At rest

The least gap on the mesh is 2.4555 eV. VASP printed these diagonal components:

```
  frequency dependent IMAGINARY DIELECTRIC FUNCTION (independent particle, no local field effects) density-density
     E(ev)      X         Y         Z
    1.000000    0.000000    0.000000    0.000000
    1.100000    0.000000    0.000000    0.000000
    1.200000    0.000000    0.000000    0.000000
    1.300000    0.000000    0.000000    0.000000
    1.400000    0.000000    0.000000    0.000000
    1.500000    0.000000    0.000000    0.000000
    1.600000    0.000000    0.000000    0.000000
    1.700000    0.000000    0.000000    0.000000
    1.800000    0.000000    0.000000    0.000000
    1.900000    0.000000    0.000000    0.000000
    2.000000    0.000000    0.000000    0.000000
    2.100000    0.000000    0.000000    0.000000
    2.200000    0.000005    0.000002    0.000017
    2.300000    0.000447    0.000204    0.001456
    2.400000    0.006121    0.003595    0.018670
    2.500000    0.013897    0.010889    0.038858
    2.600000    0.009369    0.017691    0.022963
    2.700000    0.014894    0.029869    0.026893
    2.800000    0.037844    0.041599    0.052021
    2.900000    0.067572    0.099054    0.089661
    3.000000    0.079055    0.189854    0.109502
    3.100000    0.056722    0.112905    0.053067
    3.200000    0.071957    0.067294    0.034708
    3.300000    0.164259    0.121234    0.079887
    3.400000    0.328243    0.173261    0.119901
    3.500000    0.238122    0.211450    0.136550
    3.600000    0.131467    0.296359    0.262453
    3.700000    0.195954    0.277537    0.262690
    3.800000    0.211040    0.246695    0.202207
    3.900000    0.201267    0.227172    0.196855
    4.000000    0.187995    0.198813    0.144221
    4.100000    0.316625    0.204981    0.172646
    4.200000    0.591506    0.368540    0.275786
    4.300000    0.460342    0.307518    0.241605
    4.400000    0.422540    0.385921    0.262504
    4.500000    0.330515    0.435782    0.285824
    4.600000    0.276620    0.450900    0.387264
    4.700000    0.284437    0.426371    0.557448
    4.800000    0.267867    0.300420    0.685647
    4.900000    0.335286    0.321740    0.594898
    5.000000    0.434675    0.485357    0.607471
    5.100000    0.433177    0.637988    0.601583
    5.200000    0.452813    0.763050    0.637054
    5.300000    0.611692    0.838729    0.813774
    5.400000    0.912327    0.923261    0.919686
    5.500000    1.173524    1.178539    1.132283
    5.600000    1.267051    1.169715    1.270922
    5.700000    1.393805    1.224855    1.252995
    5.800000    1.637035    1.527459    1.437991
    5.900000    1.937268    1.802651    1.607860
    6.000000    2.178713    1.918606    1.685811
    6.100000    2.235566    2.330821    1.950252
    6.200000    2.178379    2.927006    2.550400
    6.300000    2.210829    2.675930    2.512434
    6.400000    2.443592    2.697478    2.344787
```

### At 300 K, pattern 1, forward

The least gap on the mesh is 2.4165 eV. VASP printed these diagonal components:

```
  frequency dependent IMAGINARY DIELECTRIC FUNCTION (independent particle, no local field effects) density-density
     E(ev)      X         Y         Z
    1.000000    0.000000    0.000000    0.000000
    1.100000    0.000000    0.000000    0.000000
    1.200000    0.000000    0.000000    0.000000
    1.300000    0.000000    0.000000    0.000000
    1.400000    0.000000    0.000000    0.000000
    1.500000    0.000000    0.000000    0.000000
    1.600000    0.000000    0.000000    0.000000
    1.700000    0.000000    0.000000    0.000000
    1.800000    0.000000    0.000000    0.000000
    1.900000    0.000000    0.000000    0.000000
    2.000000    0.000000    0.000000    0.000000
    2.100000    0.000000    0.000000    0.000000
    2.200000    0.000010    0.000029    0.000027
    2.300000    0.000504    0.001345    0.001244
    2.400000    0.006208    0.014289    0.014561
    2.500000    0.024602    0.047120    0.052377
    2.600000    0.044537    0.062747    0.076450
    2.700000    0.061652    0.057436    0.096969
    2.800000    0.065017    0.063529    0.104899
    2.900000    0.071890    0.069100    0.084945
    3.000000    0.090106    0.080508    0.076759
    3.100000    0.083663    0.083037    0.066369
    3.200000    0.080206    0.092519    0.065616
    3.300000    0.109039    0.172101    0.078490
    3.400000    0.205365    0.264329    0.108094
    3.500000    0.308992    0.303429    0.140092
    3.600000    0.291404    0.302165    0.220857
    3.700000    0.306477    0.393033    0.301996
    3.800000    0.310698    0.435742    0.250952
    3.900000    0.306980    0.396545    0.210102
    4.000000    0.315431    0.383532    0.239321
    4.100000    0.286885    0.295693    0.255689
    4.200000    0.350732    0.258538    0.329248
    4.300000    0.409620    0.331943    0.484359
    4.400000    0.510309    0.455678    0.593040
    4.500000    0.638716    0.527128    0.625690
    4.600000    0.567797    0.480379    0.587471
    4.700000    0.492775    0.481414    0.560757
    4.800000    0.556439    0.557806    0.589500
    4.900000    0.582573    0.662555    0.617416
    5.000000    0.627104    0.763523    0.713601
    5.100000    0.751030    0.988005    0.889131
    5.200000    0.906210    1.134926    1.062823
    5.300000    1.028375    1.206572    1.146901
    5.400000    1.327322    1.395879    1.228395
    5.500000    1.526042    1.491538    1.433722
    5.600000    1.516975    1.560160    1.658796
    5.700000    1.600834    1.657767    1.871559
    5.800000    1.752415    1.928112    2.327594
    5.900000    1.836028    2.031435    2.555180
    6.000000    2.003071    2.052780    2.342682
    6.100000    2.219009    2.266334    2.346853
    6.200000    2.685207    2.715115    2.547337
    6.300000    2.835596    3.613133    2.673359
    6.400000    2.826952    4.330239    2.872216
```

### At 300 K, pattern 1, reversed

The least gap on the mesh is 1.8766 eV. VASP printed these diagonal components:

```
  frequency dependent IMAGINARY DIELECTRIC FUNCTION (independent particle, no local field effects) density-density
     E(ev)      X         Y         Z
    1.000000    0.000000    0.000000    0.000000
    1.100000    0.000000    0.000000    0.000000
    1.200000    0.000000    0.000000    0.000000
    1.300000    0.000000    0.000000    0.000000
    1.400000    0.000000    0.000000    0.000000
    1.500000    0.000000    0.000000    0.000000
    1.600000    0.000000    0.000000    0.000001
    1.700000    0.000009    0.000030    0.000083
    1.800000    0.000174    0.000573    0.001447
    1.900000    0.000856    0.002468    0.005100
    2.000000    0.003521    0.004721    0.010672
    2.100000    0.010861    0.011071    0.028260
    2.200000    0.014382    0.037396    0.035976
    2.300000    0.024577    0.099843    0.035338
    2.400000    0.043886    0.114710    0.046167
    2.500000    0.069121    0.093600    0.071281
    2.600000    0.101890    0.126694    0.113545
    2.700000    0.132349    0.225806    0.161329
    2.800000    0.185688    0.287419    0.182820
    2.900000    0.203652    0.337338    0.220884
    3.000000    0.160471    0.239014    0.160658
    3.100000    0.150391    0.199549    0.138236
    3.200000    0.265351    0.362774    0.285105
    3.300000    0.289497    0.363654    0.277131
    3.400000    0.181931    0.180697    0.163173
    3.500000    0.357612    0.192680    0.218687
    3.600000    0.511851    0.329265    0.329197
    3.700000    0.318251    0.337025    0.304994
    3.800000    0.228394    0.293618    0.216045
    3.900000    0.275877    0.273540    0.211968
    4.000000    0.344957    0.282097    0.234092
    4.100000    0.318653    0.341292    0.272598
    4.200000    0.301000    0.325609    0.282442
    4.300000    0.374632    0.319873    0.316272
    4.400000    0.403427    0.454034    0.433028
    4.500000    0.397164    0.468317    0.580989
    4.600000    0.377327    0.513603    0.703515
    4.700000    0.401599    0.507996    0.677689
    4.800000    0.556062    0.498956    0.616665
    4.900000    0.713839    0.553006    0.658516
    5.000000    0.784093    0.609493    0.763377
    5.100000    0.873320    0.751921    0.809490
    5.200000    0.987449    0.978418    1.056547
    5.300000    1.018895    1.047599    1.166659
    5.400000    0.965729    0.969040    1.050977
    5.500000    1.049074    1.010076    1.089959
    5.600000    1.156333    1.214963    1.174861
    5.700000    1.321356    1.487673    1.334188
    5.800000    1.494892    1.791508    1.498179
    5.900000    1.606233    2.225205    1.648319
    6.000000    1.940702    2.770144    1.992569
    6.100000    2.378185    2.784131    2.363227
    6.200000    2.788789    2.804148    2.652809
    6.300000    3.287885    3.091207    3.081721
    6.400000    3.169932    3.066747    3.112732
```

### At 300 K, pattern 2, forward

The least gap on the mesh is 1.4136 eV. VASP printed these diagonal components:

```
  frequency dependent IMAGINARY DIELECTRIC FUNCTION (independent particle, no local field effects) density-density
     E(ev)      X         Y         Z
    1.000000    0.000000    0.000000    0.000000
    1.100000    0.000000    0.000000    0.000000
    1.200000    0.000028    0.000040    0.000048
    1.300000    0.000766    0.001124    0.001379
    1.400000    0.003355    0.004553    0.008174
    1.500000    0.004761    0.004416    0.020889
    1.600000    0.003959    0.003007    0.017295
    1.700000    0.007784    0.004242    0.024737
    1.800000    0.019950    0.010772    0.049938
    1.900000    0.018614    0.026267    0.048283
    2.000000    0.021342    0.043772    0.061162
    2.100000    0.028224    0.023818    0.053881
    2.200000    0.023968    0.012789    0.029722
    2.300000    0.024240    0.011448    0.022350
    2.400000    0.039407    0.017794    0.026161
    2.500000    0.072338    0.042167    0.038979
    2.600000    0.071358    0.058059    0.051045
    2.700000    0.087660    0.063472    0.059637
    2.800000    0.166391    0.119174    0.075983
    2.900000    0.266099    0.219060    0.095918
    3.000000    0.298382    0.254137    0.148227
    3.100000    0.288591    0.208293    0.190812
    3.200000    0.260465    0.181195    0.158888
    3.300000    0.453665    0.137726    0.122165
    3.400000    0.610537    0.140645    0.133991
    3.500000    0.622941    0.186209    0.191782
    3.600000    0.411762    0.217039    0.212523
    3.700000    0.311614    0.225575    0.206310
    3.800000    0.308721    0.257241    0.194126
    3.900000    0.324835    0.323194    0.179468
    4.000000    0.365973    0.328292    0.193996
    4.100000    0.508957    0.314459    0.268752
    4.200000    0.633286    0.330562    0.367138
    4.300000    0.539065    0.299029    0.365500
    4.400000    0.464236    0.363862    0.413466
    4.500000    0.524071    0.497914    0.550517
    4.600000    0.517991    0.545361    0.572716
    4.700000    0.450604    0.538231    0.534747
    4.800000    0.402032    0.543395    0.568959
    4.900000    0.428573    0.689974    0.660849
    5.000000    0.579868    0.850284    0.779406
    5.100000    0.835495    0.951061    0.897427
    5.200000    1.115978    0.933546    0.922839
    5.300000    1.202927    0.914407    0.836543
    5.400000    1.352412    1.124421    0.816507
    5.500000    1.573208    1.420553    1.008271
    5.600000    1.716529    1.733400    1.325656
    5.700000    2.096996    2.019430    1.629313
    5.800000    2.223956    2.311067    1.498805
    5.900000    2.117493    2.452167    1.530624
    6.000000    2.144050    2.804802    1.769482
    6.100000    2.137364    3.406392    2.163025
    6.200000    2.274357    3.495373    2.283657
    6.300000    2.405115    3.260928    2.389435
    6.400000    2.277444    2.898501    2.633179
```

### At 300 K, pattern 2, reversed

The least gap on the mesh is 2.4836 eV. VASP printed these diagonal components:

```
  frequency dependent IMAGINARY DIELECTRIC FUNCTION (independent particle, no local field effects) density-density
     E(ev)      X         Y         Z
    1.000000    0.000000    0.000000    0.000000
    1.100000    0.000000    0.000000    0.000000
    1.200000    0.000000    0.000000    0.000000
    1.300000    0.000000    0.000000    0.000000
    1.400000    0.000000    0.000000    0.000000
    1.500000    0.000000    0.000000    0.000000
    1.600000    0.000000    0.000000    0.000000
    1.700000    0.000000    0.000000    0.000000
    1.800000    0.000000    0.000000    0.000000
    1.900000    0.000000    0.000000    0.000000
    2.000000    0.000000    0.000000    0.000000
    2.100000    0.000000    0.000000    0.000000
    2.200000    0.000001    0.000000    0.000001
    2.300000    0.000073    0.000043    0.000065
    2.400000    0.001373    0.001006    0.001290
    2.500000    0.005946    0.010200    0.008131
    2.600000    0.016781    0.042771    0.026940
    2.700000    0.036186    0.086175    0.049238
    2.800000    0.073534    0.178390    0.099894
    2.900000    0.135644    0.369526    0.214531
    3.000000    0.148761    0.385520    0.242490
    3.100000    0.134873    0.293914    0.208715
    3.200000    0.161474    0.299925    0.189194
    3.300000    0.236026    0.387219    0.198623
    3.400000    0.300218    0.449940    0.249731
    3.500000    0.237445    0.415458    0.286611
    3.600000    0.205423    0.406350    0.277215
    3.700000    0.294729    0.424694    0.254211
    3.800000    0.331802    0.419253    0.292749
    3.900000    0.258202    0.354115    0.341781
    4.000000    0.289793    0.389961    0.421171
    4.100000    0.353292    0.401787    0.458340
    4.200000    0.353458    0.347373    0.464397
    4.300000    0.253157    0.349985    0.445243
    4.400000    0.205525    0.372955    0.480711
    4.500000    0.245761    0.436460    0.659291
    4.600000    0.329298    0.501714    0.775620
    4.700000    0.416452    0.527865    0.771605
    4.800000    0.472349    0.604652    0.777241
    4.900000    0.547694    0.707424    0.825805
    5.000000    0.629290    0.786446    0.843568
    5.100000    0.632010    0.785941    0.808083
    5.200000    0.627781    0.843558    0.820844
    5.300000    0.754962    1.028754    1.059630
    5.400000    1.017816    1.255402    1.325240
    5.500000    1.255221    1.465306    1.336614
    5.600000    1.408629    1.717992    1.504933
    5.700000    1.678433    1.963262    1.615710
    5.800000    2.117158    2.038570    1.872898
    5.900000    2.385241    1.979991    2.011162
    6.000000    2.469048    2.214193    2.169450
    6.100000    2.829268    2.682935    2.607199
    6.200000    3.031016    2.662739    3.029756
    6.300000    2.856312    2.586734    3.155461
    6.400000    2.712567    2.733368    3.044076
```

### The onset and the weight

VASP's data file has the same curves more finely. Averaged over the three directions, over steps of 0.02 eV, and over each pair of arrangements, they are:

```
E (eV), at rest, pattern 1, pattern 2
1.24 0.0000 0.0000 0.0001
1.26 0.0000 0.0000 0.0002
1.28 0.0000 0.0000 0.0003
1.30 0.0000 0.0000 0.0006
1.32 0.0000 0.0000 0.0009
1.34 0.0000 0.0000 0.0012
1.36 0.0000 0.0000 0.0017
1.38 0.0000 0.0000 0.0022
1.40 0.0000 0.0000 0.0027
1.42 0.0000 0.0000 0.0032
1.44 0.0000 0.0000 0.0037
1.46 0.0000 0.0000 0.0042
1.48 0.0000 0.0000 0.0046
1.50 0.0000 0.0000 0.0050
1.52 0.0000 0.0000 0.0052
1.54 0.0000 0.0000 0.0051
1.56 0.0000 0.0000 0.0049
1.58 0.0000 0.0000 0.0045
1.60 0.0000 0.0000 0.0041
1.62 0.0000 0.0000 0.0037
1.64 0.0000 0.0000 0.0037
1.66 0.0000 0.0000 0.0041
1.68 0.0000 0.0000 0.0049
1.70 0.0000 0.0000 0.0061
1.72 0.0000 0.0000 0.0077
1.74 0.0000 0.0001 0.0093
1.76 0.0000 0.0001 0.0109
1.78 0.0000 0.0002 0.0124
1.80 0.0000 0.0004 0.0134
1.82 0.0000 0.0005 0.0141
1.84 0.0000 0.0007 0.0145
1.86 0.0000 0.0010 0.0147
1.88 0.0000 0.0012 0.0150
1.90 0.0000 0.0014 0.0156
1.92 0.0000 0.0017 0.0165
1.94 0.0000 0.0019 0.0177
1.96 0.0000 0.0022 0.0191
1.98 0.0000 0.0026 0.0202
2.00 0.0000 0.0032 0.0210
2.02 0.0000 0.0039 0.0212
2.04 0.0000 0.0047 0.0209
2.06 0.0000 0.0058 0.0201
2.08 0.0000 0.0070 0.0190
2.10 0.0000 0.0084 0.0176
2.12 0.0000 0.0097 0.0162
2.14 0.0000 0.0109 0.0148
2.16 0.0000 0.0121 0.0134
2.18 0.0000 0.0133 0.0122
2.20 0.0000 0.0146 0.0111
2.22 0.0000 0.0163 0.0103
2.24 0.0000 0.0185 0.0098
2.26 0.0001 0.0210 0.0095
2.28 0.0003 0.0240 0.0095
2.30 0.0007 0.0271 0.0097
2.32 0.0014 0.0302 0.0101
2.34 0.0025 0.0329 0.0106
2.36 0.0042 0.0353 0.0115
2.38 0.0065 0.0376 0.0128
2.40 0.0095 0.0400 0.0145
2.42 0.0128 0.0429 0.0169
2.44 0.0160 0.0464 0.0197
2.46 0.0188 0.0504 0.0229
2.48 0.0205 0.0549 0.0263
2.50 0.0212 0.0597 0.0296
2.52 0.0206 0.0646 0.0329
2.54 0.0194 0.0696 0.0359
2.56 0.0180 0.0750 0.0389
2.58 0.0170 0.0810 0.0417
2.60 0.0167 0.0877 0.0445
2.62 0.0172 0.0949 0.0474
2.64 0.0184 0.1025 0.0505
2.66 0.0200 0.1098 0.0541
2.68 0.0218 0.1166 0.0585
2.70 0.0239 0.1225 0.0638
2.72 0.0264 0.1278 0.0706
2.74 0.0295 0.1327 0.0791
2.76 0.0334 0.1376 0.0899
2.78 0.0382 0.1428 0.1032
2.80 0.0439 0.1482 0.1190
2.82 0.0503 0.1535 0.1374
2.84 0.0574 0.1583 0.1574
2.86 0.0656 0.1620 0.1783
2.88 0.0749 0.1642 0.1985
2.90 0.0855 0.1645 0.2166
2.92 0.0970 0.1626 0.2312
2.94 0.1084 0.1583 0.2415
2.96 0.1181 0.1517 0.2470
2.98 0.1244 0.1436 0.2483
3.00 0.1258 0.1346 0.2461
3.02 0.1217 0.1261 0.2418
3.04 0.1128 0.1193 0.2364
3.06 0.1005 0.1156 0.2309
3.08 0.0870 0.1158 0.2257
3.10 0.0744 0.1205 0.2209
3.12 0.0643 0.1297 0.2164
3.14 0.0575 0.1428 0.2123
3.16 0.0544 0.1586 0.2092
3.18 0.0546 0.1756 0.2077
3.20 0.0582 0.1918 0.2087
3.22 0.0648 0.2054 0.2127
3.24 0.0746 0.2149 0.2200
3.26 0.0875 0.2196 0.2301
3.28 0.1034 0.2193 0.2424
3.30 0.1219 0.2148 0.2559
3.32 0.1421 0.2074 0.2698
3.34 0.1625 0.1988 0.2831
3.36 0.1813 0.1909 0.2952
3.38 0.1966 0.1855 0.3057
3.40 0.2068 0.1843 0.3140
3.42 0.2112 0.1882 0.3203
3.44 0.2102 0.1978 0.3245
3.46 0.2055 0.2128 0.3264
3.48 0.1997 0.2319 0.3261
3.50 0.1956 0.2536 0.3232
3.52 0.1953 0.2754 0.3181
3.54 0.1997 0.2952 0.3109
3.56 0.2082 0.3114 0.3028
3.58 0.2190 0.3231 0.2950
3.60 0.2300 0.3306 0.2885
3.62 0.2393 0.3344 0.2841
3.64 0.2455 0.3354 0.2819
3.66 0.2484 0.3343 0.2817
3.68 0.2482 0.3315 0.2833
3.70 0.2453 0.3269 0.2862
3.72 0.2406 0.3207 0.2900
3.74 0.2351 0.3132 0.2941
3.76 0.2295 0.3051 0.2977
3.78 0.2244 0.2969 0.3000
3.80 0.2200 0.2893 0.3005
3.82 0.2165 0.2831 0.2995
3.84 0.2137 0.2787 0.2976
3.86 0.2116 0.2765 0.2959
3.88 0.2100 0.2768 0.2955
3.90 0.2084 0.2793 0.2971
3.92 0.2060 0.2835 0.3008
3.94 0.2019 0.2887 0.3065
3.96 0.1954 0.2936 0.3138
3.98 0.1866 0.2975 0.3223
4.00 0.1771 0.2998 0.3316
4.02 0.1700 0.3004 0.3415
4.04 0.1690 0.2996 0.3519
4.06 0.1778 0.2980 0.3626
4.08 0.1988 0.2964 0.3734
4.10 0.2320 0.2952 0.3842
4.12 0.2746 0.2948 0.3946
4.14 0.3208 0.2957 0.4039
4.16 0.3632 0.2979 0.4111
4.18 0.3948 0.3020 0.4153
4.20 0.4109 0.3081 0.4158
4.22 0.4105 0.3164 0.4124
4.24 0.3967 0.3272 0.4054
4.26 0.3755 0.3403 0.3959
4.28 0.3538 0.3556 0.3853
4.30 0.3370 0.3729 0.3755
4.32 0.3285 0.3918 0.3680
4.34 0.3286 0.4121 0.3644
4.36 0.3355 0.4332 0.3655
4.38 0.3461 0.4544 0.3720
4.40 0.3568 0.4748 0.3838
4.42 0.3646 0.4935 0.4002
4.44 0.3676 0.5097 0.4201
4.46 0.3653 0.5229 0.4421
4.48 0.3588 0.5328 0.4645
4.50 0.3508 0.5395 0.4855
4.52 0.3445 0.5434 0.5037
4.54 0.3426 0.5448 0.5183
4.56 0.3470 0.5443 0.5289
4.58 0.3573 0.5420 0.5361
4.60 0.3717 0.5383 0.5403
4.62 0.3874 0.5336 0.5423
4.64 0.4016 0.5285 0.5426
4.66 0.4125 0.5239 0.5419
4.68 0.4192 0.5209 0.5408
4.70 0.4226 0.5206 0.5400
4.72 0.4238 0.5235 0.5402
4.74 0.4238 0.5297 0.5422
4.76 0.4230 0.5388 0.5462
4.78 0.4211 0.5501 0.5527
4.80 0.4179 0.5626 0.5616
4.82 0.4135 0.5759 0.5731
4.84 0.4093 0.5895 0.5873
4.86 0.4073 0.6032 0.6040
4.88 0.4096 0.6172 0.6230
4.90 0.4177 0.6313 0.6434
4.92 0.4315 0.6458 0.6646
4.94 0.4498 0.6606 0.6858
4.96 0.4703 0.6760 0.7063
4.98 0.4906 0.6924 0.7260
5.00 0.5090 0.7103 0.7447
5.02 0.5243 0.7306 0.7624
5.04 0.5364 0.7537 0.7788
5.06 0.5454 0.7803 0.7935
5.08 0.5521 0.8105 0.8066
5.10 0.5576 0.8440 0.8183
5.12 0.5631 0.8798 0.8292
5.14 0.5706 0.9170 0.8402
5.16 0.5814 0.9539 0.8518
5.18 0.5971 0.9890 0.8642
5.20 0.6179 1.0208 0.8775
5.22 0.6430 1.0479 0.8914
5.24 0.6709 1.0694 0.9061
5.26 0.6995 1.0851 0.9227
5.28 0.7276 1.0955 0.9424
5.30 0.7547 1.1024 0.9665
5.32 0.7815 1.1080 0.9959
5.34 0.8096 1.1146 1.0302
5.36 0.8409 1.1244 1.0682
5.38 0.8770 1.1384 1.1082
5.40 0.9188 1.1564 1.1486
5.42 0.9659 1.1776 1.1883
5.44 1.0169 1.2003 1.2271
5.46 1.0687 1.2232 1.2655
5.48 1.1179 1.2453 1.3040
5.50 1.1609 1.2667 1.3433
5.52 1.1948 1.2878 1.3838
5.54 1.2182 1.3092 1.4260
5.56 1.2313 1.3317 1.4705
5.58 1.2361 1.3553 1.5178
5.60 1.2358 1.3805 1.5680
5.62 1.2346 1.4073 1.6210
5.64 1.2366 1.4364 1.6758
5.66 1.2453 1.4687 1.7306
5.68 1.2632 1.5050 1.7838
5.70 1.2912 1.5459 1.8336
5.72 1.3285 1.5914 1.8789
5.74 1.3737 1.6411 1.9192
5.76 1.4245 1.6935 1.9546
5.78 1.4786 1.7468 1.9849
5.80 1.5342 1.7985 2.0101
5.82 1.5896 1.8463 2.0299
5.84 1.6435 1.8883 2.0449
5.86 1.6945 1.9241 2.0565
5.88 1.7411 1.9550 2.0670
5.90 1.7822 1.9838 2.0798
5.92 1.8174 2.0141 2.0980
5.94 1.8474 2.0488 2.1241
5.96 1.8742 2.0893 2.1598
5.98 1.9002 2.1350 2.2059
6.00 1.9280 2.1836 2.2625
6.02 1.9599 2.2319 2.3291
6.04 1.9982 2.2770 2.4040
6.06 2.0451 2.3179 2.4840
6.08 2.1030 2.3557 2.5637
6.10 2.1729 2.3932 2.6369
6.12 2.2539 2.4348 2.6980
6.14 2.3411 2.4846 2.7435
6.16 2.4262 2.5454 2.7729
6.18 2.4990 2.6176 2.7890
6.20 2.5502 2.6992 2.7958
6.22 2.5741 2.7862 2.7975
6.24 2.5706 2.8736 2.7963
6.26 2.5451 2.9566 2.7928
6.28 2.5069 3.0316 2.7861
6.30 2.4669 3.0964 2.7754
6.32 2.4356 3.1495 2.7613
6.34 2.4204 3.1899 2.7455
6.36 2.4256 3.2167 2.7309
6.38 2.4518 3.2295 2.7208
6.40 2.4961 3.2291 2.7170
6.42 2.5531 3.2174 2.7200
```

Each is summed from zero, a row standing for 0.01 eV on either side, and the table gives the photon energy by which the area reaches each value. Areas are used since the mesh leaves spikes in the curve itself.

| Area under ε₂ from zero (eV) | Reached at rest by (eV) | At 300 K, pattern 1 (eV) | At 300 K, pattern 2 (eV) | Shift (meV) |
| --- | --- | --- | --- | --- |
| 0.01 | 2.818 | 2.458 | 2.280 | −449 ± 89 |
| 0.03 | 3.029 | 2.699 | 2.790 | −284 ± 46 |
| 0.1 | 3.557 | 3.188 | 3.121 | −402 ± 34 |
| 0.3 | 4.336 | 3.948 | 3.837 | −444 ± 55 |
| 1 | 5.558 | 5.238 | 5.201 | −338 ± 19 |

The area in each window, in eV, shows how the motion changes the absorption there.

| Window (eV) | At rest | At 300 K |
| --- | --- | --- |
| 1.0 to 1.5 | 0.0000 | 0.0003 ± 0.0003 |
| 1.5 to 2.0 | 0.0000 | 0.0028 ± 0.0024 |
| 2.0 to 2.5 | 0.0021 | 0.0099 ± 0.0021 |
| 2.5 to 3.0 | 0.0244 | 0.0605 ± 0.0021 |
| 3.0 to 3.5 | 0.0623 | 0.1088 ± 0.0196 |
| 3.5 to 4.0 | 0.1093 | 0.1503 ± 0.0009 |
| 4.0 to 4.5 | 0.1600 | 0.1916 ± 0.0047 |
| 4.5 to 5.0 | 0.2049 | 0.2887 ± 0.0014 |
| 5.0 to 5.5 | 0.3675 | 0.4979 ± 0.0133 |
| 5.5 to 6.0 | 0.7392 | 0.8854 ± 0.0432 |

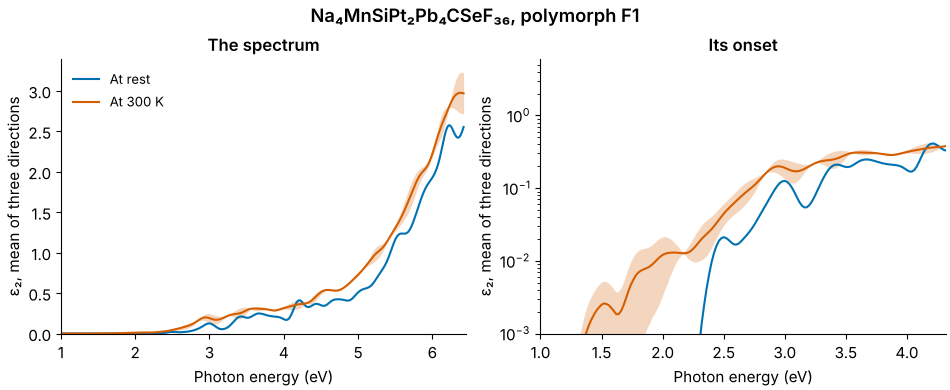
The imaginary part of the permittivity in a supercell of 100 atoms, at rest and displaced as at 300 K, on a linear and a logarithmic scale. The shading spans the two pairs of arrangements. Both curves have the same Gaussian smearing of 0.1 eV.

### Limits

The mesh's least gap at rest is 2.46 eV, against 2.45 eV at the wave vectors that the calculation of the gap against temperature follows, and 2.45 eV in the crystal's own cell, whose run has its own cutoff and wave vectors. A mesh this coarse can leave false peaks in either curve, and no finer one was tried.

The smallest areas can follow the smearing's tail and each arrangement's outermost levels, whose least gaps on the mesh are 2.42, 1.88, 1.41 and 2.48 eV. Those depend on the supercell's size, so these shifts aren't the gap's.

Electrons and holes don't interact, the gap is that of r²SCAN+rVV10+U, and spin–orbit coupling, thermal expansion and polar waves longer than the supercell are left out.

The bars are half the difference between two pairs of arrangements, and at least one in the last digit. They cover sampling alone, and two pairs can agree by chance.

The displacements are those of PET-OMat's harmonic phonons, and DFT's restoring work on them is 1.36 times the harmonic one.

These arrangements are among those used for the gap against temperature, so agreement with its shifts is no independent check.

### Wall time and hardware

VASP, r²SCAN+rVV10+U with spin, self-consistent density and optical spectrum of a supercell of 100 atoms: a median of 57 min of wall time each (44 to 91 over 5 runs, to the nearest minute), on 60 virtual x86-64 CPUs of shared hosts
The supercells ran on VASP 6.6.1 with local patches, in revision r10 of those patches

## Core-level photoemission of Na4MnSiPt2Pb4CSeF36, polymorph F1

A core electron's binding energy is the cost of taking it out, and has two parts. The first is the depth of its level in the ground state, which follows the electrostatic potential at the atom. The second is the energy that the other electrons gain as they screen the hole. The second's change between crystals can outweigh the first's, so both are calculated. What the hole adds to the depth is E(hole) − E(ground) + the level in that supercell + the images' correction, or in a metal less the Fermi level in place of that correction. Softer PAW files move the zero of all levels, so a supercell's level differs from that in the crystal's own cell.

The depths come from the crystal's own cell, in r²SCAN+U at a cutoff of 500 eV, on the structure that r²SCAN+rVV10 relaxed. They are repeated in LAK, a meta-GGA of another design, for an error bar. A level includes exchange and correlation, and feels the potential over its own shell, so its shifts differ from shell to shell, and from those of the electrostatic potential at the core. The holes are made one at a time in supercells, in the same functional at 450 eV with the atoms held, and with softer PAW files for the atoms that only screen. They are made on sites that are picked to differ in depth and in neighbours, and each other site takes the screening of the one that is most like it in both.

Every energy with a hole holds a constant of that atom's PAW file, so the sums below aren't binding energies, and only their differences between crystals or sites have meaning. Each crystal's energies are counted from its own valence top, or from its Fermi level if it has no gap. A spectrometer counts from the Fermi level, whose place in a gap depends on the sample, so a measurement would shift all of one insulator's lines together, and their spacings are the safer test. Spin–orbit partners, multiplets and satellites aren't calculated.

Ordering of polymorph F1: F1-1, P1, 50 atoms, standing for orderings with 100% of the polymorph's weight at 300 K.

F1-1's net moment is held at its relaxation's 3 μB a cell, since an earlier run that left it free had fallen into a higher state. Spins in F1-1 are parallel (ferromagnetic), as relaxed, which need not be the lowest order; in NaMnF4 are parallel (ferromagnetic), as relaxed, which need not be the lowest order. U − J is 2.5 eV on Mn (set by HSE06's moment in polymorph F3), in r²SCAN and LAK alike. The orbitals' filling isn't controlled, so a shell that can be filled in several ways need not be in the lowest, or in the same one in every run.

They made up the lowest mixture of competing phases at 0 K in the learned potential of the structure search. DFT may favour another mixture, so a sample that split could hold other phases, with other spectra.

### Na4MnSiPt2Pb4CSeF36, polymorph F1, ordering F1-1

Within 0.02 Å its space group is P1, and its cell of 50 atoms has these vectors in Å, which fix x, y and z: a₁ = (7.7852, -0.0003, -0.0003); a₂ = (-2.6272, 9.3778, -0.0003); a₃ = (-2.6167, -4.5737, 9.1454). Each atom's number in VASP's tables for this cell (a supercell has its own), its site and its fractional coordinates are:

(This output is printed above, under “Field gradients and hyperfine fields at the nuclei of Na4MnSiPt2Pb4CSeF36, polymorph F1”.)

(This table is printed above, under “Field gradients and hyperfine fields at the nuclei of Na4MnSiPt2Pb4CSeF36, polymorph F1”.)

The ground state in r²SCAN+U, on a 4×3×3 mesh, where the highest filled level is at 0.0903 and the lowest empty one at 2.5425 eV. Its core levels, by atom, are:

```
       N       E                     dE             d eps       ncg     rms          rms(c)
DAV:  24    -0.622595249596E+03   -0.66666E-05   -0.51598E-06 12560   0.234E-02
   1 F= -.62259525E+03 E0= -.62259525E+03  d E =-.179818E-20  mag=     3.0000

the core state eigenenergies are
   1-  1s   -281.0502
   2-  1s   -668.0997
   3-  1s   -668.1583
   4-  1s   -668.6593
   5-  1s   -668.3916
   6-  1s   -667.3970
   7-  1s   -668.1880
   8-  1s   -668.0187
   9-  1s   -670.5716
  10-  1s   -668.4877
  11-  1s   -667.5103
  12-  1s   -668.0064
  13-  1s   -668.3491
  14-  1s   -667.6933
  15-  1s   -668.0958
  16-  1s   -670.7217
  17-  1s   -668.1034
  18-  1s   -667.4834
  19-  1s   -668.8849
  20-  1s   -668.3328
  21-  1s   -669.1692
  22-  1s   -667.4944
  23-  1s   -667.9751
  24-  1s   -668.7536
  25-  1s   -668.5654
  26-  1s   -668.4497
  27-  1s   -668.4229
  28-  1s   -670.6543
  29-  1s   -667.9612
  30-  1s   -668.0568
  31-  1s   -668.1918
  32-  1s   -667.9409
  33-  1s   -667.9160
  34-  1s   -668.4091
  35-  1s   -667.8485
  36-  1s   -668.0755
  37-  1s   -670.6150
  38-  1s  -1043.7832  2s    -52.9832
  39-  1s  -1044.1837  2s    -53.3706
  40-  1s  -1044.3491  2s    -53.5541
  41-  1s  -1044.4464  2s    -53.6128
  42-  1s  -1807.3280  2s   -141.2823  2p    -96.9745
  43-  1s  -6476.3146  2s   -755.7719  2p   -642.8509
  44-  1s -12575.4999  2s  -1629.1752  2p  -1437.1082  3s   -221.0276  3p   -159.7065
       3d    -57.8929
  45-  1s -78609.4078  2s -13851.0538  2p -12012.0922  3s  -3272.2276  3p  -2735.1518
       3d  -2154.5193  4s   -713.8143  4p   -536.6579  4d   -321.1945  4f    -81.3497
  46-  1s -78609.1165  2s -13850.7603  2p -12011.7989  3s  -3271.9316  3p  -2734.8558
       3d  -2154.2236  4s   -713.5140  4p   -536.3571  4d   -320.8932  4f    -81.0474
  47-  1s -88309.3201  2s -15834.5640  2p -13589.3391  3s  -3817.4988  3p  -3172.0590
       3d  -2515.9100  4s   -872.2167  4p   -659.6188  4d   -413.3909  4f   -141.5197
       5p    -86.1156  5p    -86.1156
  48-  1s -88309.3415  2s -15834.5843  2p -13589.3594  3s  -3817.5180  3p  -3172.0782
       3d  -2515.9293  4s   -872.2346  4p   -659.6365  4d   -413.4085  4f   -141.5371
       5p    -86.1298  5p    -86.1298
  49-  1s -88308.9382  2s -15834.1851  2p -13588.9598  3s  -3817.1242  3p  -3171.6845
       3d  -2515.5351  4s   -871.8481  4p   -659.2507  4d   -413.0234  4f   -141.1529
       5p    -85.7590  5p    -85.7590
  50-  1s -88308.9895  2s -15834.2357  2p -13589.0106  3s  -3817.1731  3p  -3171.7333
       3d  -2515.5841  4s   -871.8941  4p   -659.2964  4d   -413.0688  4f   -141.1980
       5p    -85.7972  5p    -85.7972
```

The ground state in LAK+U, on a 4×3×3 mesh, where the highest filled level is at 0.0520 and the lowest empty one at 2.5869 eV. Its core levels, by atom, are:

```
       N       E                     dE             d eps       ncg     rms          rms(c)
DAV:  27     0.147565856183E+03    0.35646E-05   -0.12826E-05 13880   0.270E-02
   1 F= 0.14756586E+03 E0= 0.14756586E+03  d E =-.671178-100  mag=     3.0000

the core state eigenenergies are
   1-  1s   -281.2295
   2-  1s   -669.0332
   3-  1s   -669.0964
   4-  1s   -669.5851
   5-  1s   -669.3658
   6-  1s   -668.2761
   7-  1s   -669.1125
   8-  1s   -668.9570
   9-  1s   -671.5724
  10-  1s   -669.4202
  11-  1s   -668.5006
  12-  1s   -668.9794
  13-  1s   -669.2610
  14-  1s   -668.6750
  15-  1s   -669.0406
  16-  1s   -671.7255
  17-  1s   -669.0584
  18-  1s   -668.3654
  19-  1s   -669.7636
  20-  1s   -669.2510
  21-  1s   -670.1559
  22-  1s   -668.3471
  23-  1s   -668.9290
  24-  1s   -669.6539
  25-  1s   -669.4716
  26-  1s   -669.3583
  27-  1s   -669.3481
  28-  1s   -671.6534
  29-  1s   -668.9282
  30-  1s   -668.9897
  31-  1s   -669.1156
  32-  1s   -668.8723
  33-  1s   -668.8472
  34-  1s   -669.3227
  35-  1s   -668.7918
  36-  1s   -669.0145
  37-  1s   -671.6116
  38-  1s  -1045.3688  2s    -54.5459
  39-  1s  -1045.7426  2s    -54.9222
  40-  1s  -1045.9366  2s    -55.1166
  41-  1s  -1045.9948  2s    -55.1756
  42-  1s  -1810.3408  2s   -143.5052  2p    -98.8337
  43-  1s  -6486.1459  2s   -760.4108  2p   -648.0292
  44-  1s -12589.7937  2s  -1636.5012  2p  -1445.2415  3s   -224.5941  3p   -162.9768
       3d    -60.4087
  45-  1s -78643.7788  2s -13872.5397  2p -12035.7191  3s  -3281.8757  3p  -2745.3567
       3d  -2166.0385  4s   -718.4836  4p   -541.2860  4d   -325.8529  4f    -85.3334
  46-  1s -78643.4889  2s -13872.2473  2p -12035.4269  3s  -3281.5801  3p  -2745.0611
       3d  -2165.7433  4s   -718.1827  4p   -540.9845  4d   -325.5508  4f    -85.0301
  47-  1s -88343.9559  2s -15856.9567  2p -13613.9706  3s  -3827.7055  3p  -3182.8627
       3d  -2528.0500  4s   -877.0563  4p   -664.3920  4d   -418.2765  4f   -145.9249
       5p    -87.6327  5p    -87.6327
  48-  1s -88343.9793  2s -15856.9787  2p -13613.9927  3s  -3827.7266  3p  -3182.8838
       3d  -2528.0711  4s   -877.0761  4p   -664.4116  4d   -418.2959  4f   -145.9442
       5p    -87.6477  5p    -87.6477
  49-  1s -88343.5631  2s -15856.5672  2p -13613.5807  3s  -3827.3223  3p  -3182.4796
       3d  -2527.6662  4s   -876.6819  4p   -664.0185  4d   -417.9037  4f   -145.5533
       5p    -87.2811  5p    -87.2811
  50-  1s -88343.6181  2s -15856.6211  2p -13613.6348  3s  -3827.3742  3p  -3182.5316
       3d  -2527.7184  4s   -876.7308  4p   -664.0670  4d   -417.9519  4f   -145.6012
       5p    -87.3207  5p    -87.3207
```

A level's depth is the highest filled level less its own energy:

| Site | Shell | Depth in r²SCAN (eV) | Depth in LAK (eV) |
| --- | --- | --- | --- |
| C1 | 1s | 281.141 | 281.281 |
| F1 | 1s | 668.190 | 669.085 |
| F2 | 1s | 668.249 | 669.148 |
| F3 | 1s | 668.750 | 669.637 |
| F4 | 1s | 668.482 | 669.418 |
| F5 | 1s | 667.487 | 668.328 |
| F6 | 1s | 668.278 | 669.164 |
| F7 | 1s | 668.109 | 669.009 |
| F8 | 1s | 670.662 | 671.624 |
| F9 | 1s | 668.578 | 669.472 |
| F10 | 1s | 667.601 | 668.553 |
| F11 | 1s | 668.097 | 669.031 |
| F12 | 1s | 668.439 | 669.313 |
| F13 | 1s | 667.784 | 668.727 |
| F14 | 1s | 668.186 | 669.093 |
| F15 | 1s | 670.812 | 671.778 |
| F16 | 1s | 668.194 | 669.110 |
| F17 | 1s | 667.574 | 668.417 |
| F18 | 1s | 668.975 | 669.816 |
| F19 | 1s | 668.423 | 669.303 |
| F20 | 1s | 669.260 | 670.208 |
| F21 | 1s | 667.585 | 668.399 |
| F22 | 1s | 668.065 | 668.981 |
| F23 | 1s | 668.844 | 669.706 |
| F24 | 1s | 668.656 | 669.524 |
| F25 | 1s | 668.540 | 669.410 |
| F26 | 1s | 668.513 | 669.400 |
| F27 | 1s | 670.745 | 671.705 |
| F28 | 1s | 668.051 | 668.980 |
| F29 | 1s | 668.147 | 669.042 |
| F30 | 1s | 668.282 | 669.168 |
| F31 | 1s | 668.031 | 668.924 |
| F32 | 1s | 668.006 | 668.899 |
| F33 | 1s | 668.499 | 669.375 |
| F34 | 1s | 667.939 | 668.844 |
| F35 | 1s | 668.166 | 669.067 |
| F36 | 1s | 670.705 | 671.664 |
| Na1 | 1s | 1043.874 | 1045.421 |
| Na2 | 1s | 1044.274 | 1045.795 |
| Na3 | 1s | 1044.439 | 1045.989 |
| Na4 | 1s | 1044.537 | 1046.047 |
| Si1 | 2p | 97.065 | 98.886 |
| Mn1 | 2p | 642.941 | 648.081 |
| Se1 | 3d | 57.983 | 60.461 |
| Pt1 | 4f | 81.440 | 85.385 |
| Pt2 | 4f | 81.138 | 85.082 |
| Pb1 | 4f | 141.610 | 145.977 |
| Pb2 | 4f | 141.627 | 145.996 |
| Pb3 | 4f | 141.243 | 145.605 |
| Pb4 | 4f | 141.288 | 145.653 |

Its holes are made in a supercell of 100 atoms, in which a hole's images lie at least 10.7 Å away. The electron leaves the cell, whose charge a uniform background cancels.

The charge's images are screened by the electrons' permittivity, which r²SCAN gives, for independent particles, at zero frequency and on a 4×4×3 mesh, as:

```
  frequency dependent      REAL DIELECTRIC FUNCTION (independent particle, no local field effects) density-density
     E(ev)        X           Y           Z          XY          YZ          ZX
  --------------------------------------------------------------------------------------------------------------
    0.000000    2.817563    2.793598    2.747963    0.013457   -0.027851    0.028818
```

With it, Ewald's sum for a point charge in this supercell gives 0.670 eV, which the images have taken off the hole's energy and is added back.

A hole in C1's 1s shell, on a 2×2×2 mesh, with a net moment of 6 μB before it. The net moment is held, since making a hole flips no spin. The settings with the hole are below, and then the last cycles without it and with it.

```
ENCUT = 450
LREAL = Auto
NBANDS = 339
ISMEAR = 0
SIGMA = 0.03
ISPIN = 2
LDAU = True
LDAUL = -1 -1 -1 -1 -1 2 -1 -1 -1
LDAUU = 0.0 0.0 0.0 0.0 0.0 2.5 0.0 0.0 0.0
METAGGA = R2SCAN
ICORELEVEL = 2
NUPDOWN = 6
CLNT = 1
CLN = 1
CLL = 0
CLZ = 1
NELECT = 642.0

       N       E                     dE             d eps       ncg     rms          rms(c)
DAV:  19    -0.124722587609E+04    0.31693E-03   -0.42033E-04  9840   0.113E-01    0.708E-02
DAV:  20    -0.124722583156E+04    0.44533E-04   -0.73013E-04 13155   0.112E-01
   1 F= -.12472258E+04 E0= -.12472258E+04  d E =-.809228E-73  mag=     6.0000
the core state eigenenergies are
   1-  1s   -281.3813

       N       E                     dE             d eps       ncg     rms          rms(c)
DAV:  13    -0.128576573513E+04    0.27046E-03   -0.15686E-03 14715   0.127E-01    0.106E-01
DAV:  14    -0.128576571091E+04    0.24217E-04   -0.65416E-04 12525   0.791E-02
   1 F= -.12857657E+04 E0= -.12857657E+04  d E =-.235683E-20  mag=     6.0000
```

VASP's list of core levels for the supercell without the hole has it at -281.3813 eV. So the hole adds (-1285.766) − (-1247.226) + (-281.381) + 0.670 = -319.252 eV to the level's depth.

A hole in F1's 1s shell, on a 2×2×2 mesh, with a net moment of 6 μB before it. The net moment is held, since making a hole flips no spin. The settings with the hole are below, and then the last cycles without it and with it.

```
ENCUT = 450
LREAL = Auto
NBANDS = 339
ISMEAR = 0
SIGMA = 0.03
ISPIN = 2
LDAU = True
LDAUL = -1 -1 -1 -1 -1 2 -1 -1 -1
LDAUU = 0.0 0.0 0.0 0.0 0.0 2.5 0.0 0.0 0.0
METAGGA = R2SCAN
ICORELEVEL = 2
NUPDOWN = 6
CLNT = 2
CLN = 1
CLL = 0
CLZ = 1
NELECT = 642.0

       N       E                     dE             d eps       ncg     rms          rms(c)
DAV:  19    -0.124715227652E+04    0.25798E-03   -0.55930E-04 11190   0.112E-01    0.646E-02
DAV:  20    -0.124715219979E+04    0.76726E-04   -0.46603E-04 10755   0.948E-02
   1 F= -.12471522E+04 E0= -.12471522E+04  d E =-.888465E-71  mag=     6.0000
the core state eigenenergies are
   3-  1s   -668.6123

       N       E                     dE             d eps       ncg     rms          rms(c)
DAV:  12    -0.142456882059E+04    0.33413E-03   -0.26119E-03 14700   0.162E-01    0.152E-01
DAV:  13    -0.142456875144E+04    0.69158E-04   -0.29291E-04  9375   0.622E-02
   1 F= -.14245688E+04 E0= -.14245688E+04  d E =-.452737E-11  mag=     6.0000
```

VASP's list of core levels for the supercell without the hole has it at -668.6123 eV. So the hole adds (-1424.569) − (-1247.152) + (-668.612) + 0.670 = -845.359 eV to the level's depth.

A hole in F2's 1s shell, on a 2×2×2 mesh, with a net moment of 6 μB before it. The net moment is held, since making a hole flips no spin. The settings with the hole are below, and then the last cycles without it and with it.

```
ENCUT = 450
LREAL = Auto
NBANDS = 339
ISMEAR = 0
SIGMA = 0.03
ISPIN = 2
LDAU = True
LDAUL = -1 -1 -1 -1 -1 2 -1 -1 -1
LDAUU = 0.0 0.0 0.0 0.0 0.0 2.5 0.0 0.0 0.0
METAGGA = R2SCAN
ICORELEVEL = 2
NUPDOWN = 6
CLNT = 2
CLN = 1
CLL = 0
CLZ = 1
NELECT = 642.0

       N       E                     dE             d eps       ncg     rms          rms(c)
DAV:  19    -0.124715425338E+04    0.23694E-03   -0.30193E-04  8445   0.123E-01    0.635E-02
DAV:  20    -0.124715422536E+04    0.28014E-04   -0.75652E-04 12885   0.106E-01
   1 F= -.12471542E+04 E0= -.12471542E+04  d E =-.557047E-11  mag=     6.0000
the core state eigenenergies are
   3-  1s   -668.6599

       N       E                     dE             d eps       ncg     rms          rms(c)
DAV:  13    -0.142381549746E+04    0.45905E-04   -0.98120E-03 13365   0.273E-01    0.260E-01
DAV:  14    -0.142381557160E+04   -0.74134E-04   -0.94328E-04 15855   0.116E-01
   1 F= -.14238156E+04 E0= -.14238156E+04  d E =-.429729E-14  mag=     6.0000
```

VASP's list of core levels for the supercell without the hole has it at -668.6599 eV. So the hole adds (-1423.816) − (-1247.154) + (-668.660) + 0.670 = -844.652 eV to the level's depth.

A hole in F4's 1s shell, on a 2×2×2 mesh, with a net moment of 6 μB before it. The net moment is held, since making a hole flips no spin. The settings with the hole are below, and then the last cycles without it and with it.

```
ENCUT = 450
LREAL = Auto
NBANDS = 339
ISMEAR = 0
SIGMA = 0.03
ISPIN = 2
LDAU = True
LDAUL = -1 -1 -1 -1 -1 2 -1 -1 -1
LDAUU = 0.0 0.0 0.0 0.0 0.0 2.5 0.0 0.0 0.0
METAGGA = R2SCAN
ICORELEVEL = 2
NUPDOWN = 6
CLNT = 2
CLN = 1
CLL = 0
CLZ = 1
NELECT = 642.0

       N       E                     dE             d eps       ncg     rms          rms(c)
DAV:  19    -0.124716077381E+04    0.30703E-03   -0.35876E-04  9180   0.112E-01    0.709E-02
DAV:  20    -0.124716074085E+04    0.32962E-04   -0.78517E-04 13440   0.114E-01
   1 F= -.12471607E+04 E0= -.12471607E+04  d E =-.264537E-73  mag=     6.0000
the core state eigenenergies are
   3-  1s   -668.8942

       N       E                     dE             d eps       ncg     rms          rms(c)
DAV:  15    -0.142434287503E+04    0.62921E-04   -0.14531E-03 15795   0.118E-01    0.937E-02
DAV:  16    -0.142434277831E+04    0.96716E-04   -0.18122E-04  7530   0.650E-02
   1 F= -.14243428E+04 E0= -.14243428E+04  d E =-.289430E-22  mag=     6.0000
```

VASP's list of core levels for the supercell without the hole has it at -668.8942 eV. So the hole adds (-1424.343) − (-1247.161) + (-668.894) + 0.670 = -845.407 eV to the level's depth.

A hole in F5's 1s shell, on a 2×2×2 mesh, with a net moment of 6 μB before it. The net moment is held, since making a hole flips no spin. The settings with the hole are below, and then the last cycles without it and with it.

```
ENCUT = 450
LREAL = Auto
NBANDS = 339
ISMEAR = 0
SIGMA = 0.03
ISPIN = 2
LDAU = True
LDAUL = -1 -1 -1 -1 -1 2 -1 -1 -1
LDAUU = 0.0 0.0 0.0 0.0 0.0 2.5 0.0 0.0 0.0
METAGGA = R2SCAN
ICORELEVEL = 2
NUPDOWN = 6
CLNT = 2
CLN = 1
CLL = 0
CLZ = 1
NELECT = 642.0

       N       E                     dE             d eps       ncg     rms          rms(c)
DAV:  19    -0.124714304420E+04    0.25135E-03   -0.37892E-04  9195   0.109E-01    0.692E-02
DAV:  20    -0.124714297325E+04    0.70952E-04   -0.62239E-04 12465   0.107E-01
   1 F= -.12471430E+04 E0= -.12471430E+04  d E =-.583584E-71  mag=     6.0000
the core state eigenenergies are
   3-  1s   -667.8544

       N       E                     dE             d eps       ncg     rms          rms(c)
DAV:  18    -0.142532685702E+04    0.78822E-04   -0.17090E-03 14340   0.117E-01    0.455E-02
DAV:  19    -0.142532684138E+04    0.15640E-04   -0.90739E-05  6555   0.374E-02
   1 F= -.14253268E+04 E0= -.14253268E+04  d E =-.135334E-18  mag=     6.0000
```

VASP's list of core levels for the supercell without the hole has it at -667.8544 eV. So the hole adds (-1425.327) − (-1247.143) + (-667.854) + 0.670 = -845.369 eV to the level's depth.

A hole in F7's 1s shell, on a 2×2×2 mesh, with a net moment of 6 μB before it. The net moment is held, since making a hole flips no spin. The hole pulls an empty level down to the valence top or below it, and the gap, which is negative if an empty level of one spin lies under a filled one of the other, goes from 2.44 to 0.06 eV. Electrons flow into that level, and the charge may spread. The settings with the hole are below, and then the last cycles without it and with it.

```
ENCUT = 450
LREAL = Auto
NBANDS = 339
ISMEAR = 0
SIGMA = 0.03
ISPIN = 2
LDAU = True
LDAUL = -1 -1 -1 -1 -1 2 -1 -1 -1
LDAUU = 0.0 0.0 0.0 0.0 0.0 2.5 0.0 0.0 0.0
METAGGA = R2SCAN
ICORELEVEL = 2
NUPDOWN = 6
CLNT = 2
CLN = 1
CLL = 0
CLZ = 1
NELECT = 642.0

       N       E                     dE             d eps       ncg     rms          rms(c)
DAV:  19    -0.124715158648E+04    0.28493E-03   -0.34909E-04  9090   0.116E-01    0.673E-02
DAV:  20    -0.124715155798E+04    0.28495E-04   -0.78331E-04 13575   0.110E-01
   1 F= -.12471516E+04 E0= -.12471516E+04  d E =-.164092E-73  mag=     6.0000
the core state eigenenergies are
   3-  1s   -668.5167

       N       E                     dE             d eps       ncg     rms          rms(c)
DAV:  22    -0.142444232264E+04    0.35412E-03   -0.59255E-04 10155   0.202E-01    0.171E-01
DAV:  23    -0.142444238827E+04   -0.65626E-04   -0.52095E-04 12630   0.720E-02
   1 F= -.14244424E+04 E0= -.14244407E+04  d E =-.328230E-02  mag=     6.0000
```

VASP's list of core levels for the supercell without the hole has it at -668.5167 eV. So the hole adds (-1424.441) − (-1247.152) + (-668.517) + 0.670 = -845.136 eV to the level's depth.

A hole in F8's 1s shell, on a 2×2×2 mesh, with a net moment of 6 μB before it. The net moment is held, since making a hole flips no spin. The settings with the hole are below, and then the last cycles without it and with it.

```
ENCUT = 450
LREAL = Auto
NBANDS = 339
ISMEAR = 0
SIGMA = 0.03
ISPIN = 2
LDAU = True
LDAUL = -1 -1 -1 -1 -1 2 -1 -1 -1
LDAUU = 0.0 0.0 0.0 0.0 0.0 2.5 0.0 0.0 0.0
METAGGA = R2SCAN
ICORELEVEL = 2
NUPDOWN = 6
CLNT = 2
CLN = 1
CLL = 0
CLZ = 1
NELECT = 642.0

       N       E                     dE             d eps       ncg     rms          rms(c)
DAV:  19    -0.124723489180E+04    0.31685E-03   -0.45803E-04 10230   0.113E-01    0.709E-02
DAV:  20    -0.124723483152E+04    0.60278E-04   -0.65996E-04 12585   0.112E-01
   1 F= -.12472348E+04 E0= -.12472348E+04  d E =-.229933E-69  mag=     6.0000
the core state eigenenergies are
   3-  1s   -671.1022

       N       E                     dE             d eps       ncg     rms          rms(c)
DAV:  16    -0.142083083298E+04    0.42158E-03   -0.76487E-04 13590   0.105E-01    0.974E-02
DAV:  17    -0.142083075840E+04    0.74579E-04   -0.14771E-04  6870   0.492E-02
   1 F= -.14208308E+04 E0= -.14208308E+04  d E =-.324461E-13  mag=     6.0000
```

VASP's list of core levels for the supercell without the hole has it at -671.1022 eV. So the hole adds (-1420.831) − (-1247.235) + (-671.102) + 0.670 = -844.029 eV to the level's depth.

A hole in F10's 1s shell, on a 2×2×2 mesh, with a net moment of 6 μB before it. The net moment is held, since making a hole flips no spin. The settings with the hole are below, and then the last cycles without it and with it.

```
ENCUT = 450
LREAL = Auto
NBANDS = 339
ISMEAR = 0
SIGMA = 0.03
ISPIN = 2
LDAU = True
LDAUL = -1 -1 -1 -1 -1 2 -1 -1 -1
LDAUU = 0.0 0.0 0.0 0.0 0.0 2.5 0.0 0.0 0.0
METAGGA = R2SCAN
ICORELEVEL = 2
NUPDOWN = 6
CLNT = 2
CLN = 1
CLL = 0
CLZ = 1
NELECT = 642.0

       N       E                     dE             d eps       ncg     rms          rms(c)
DAV:  19    -0.124717158468E+04    0.26612E-03   -0.30565E-04  8640   0.121E-01    0.667E-02
DAV:  20    -0.124717156518E+04    0.19498E-04   -0.78668E-04 13485   0.107E-01
   1 F= -.12471716E+04 E0= -.12471716E+04  d E =-.356690E-73  mag=     6.0000
the core state eigenenergies are
   3-  1s   -668.0044

       N       E                     dE             d eps       ncg     rms          rms(c)
DAV:  13    -0.142392997187E+04   -0.50273E-04   -0.45575E-03 14310   0.169E-01    0.131E-01
DAV:  14    -0.142392990021E+04    0.71665E-04   -0.79041E-04 14175   0.102E-01
   1 F= -.14239299E+04 E0= -.14239299E+04  d E =-.596225E-23  mag=     6.0000
```

VASP's list of core levels for the supercell without the hole has it at -668.0044 eV. So the hole adds (-1423.930) − (-1247.172) + (-668.004) + 0.670 = -844.093 eV to the level's depth.

A hole in F15's 1s shell, on a 2×2×2 mesh, with a net moment of 6 μB before it. The net moment is held, since making a hole flips no spin. The settings with the hole are below, and then the last cycles without it and with it.

```
ENCUT = 450
LREAL = Auto
NBANDS = 339
ISMEAR = 0
SIGMA = 0.03
ISPIN = 2
LDAU = True
LDAUL = -1 -1 -1 -1 -1 2 -1 -1 -1
LDAUU = 0.0 0.0 0.0 0.0 0.0 2.5 0.0 0.0 0.0
METAGGA = R2SCAN
ICORELEVEL = 2
NUPDOWN = 6
CLNT = 2
CLN = 1
CLL = 0
CLZ = 1
NELECT = 642.0

       N       E                     dE             d eps       ncg     rms          rms(c)
DAV:  19    -0.124722487710E+04    0.34105E-03   -0.51804E-04 10890   0.122E-01    0.709E-02
DAV:  20    -0.124722481118E+04    0.65923E-04   -0.61777E-04 12060   0.105E-01
   1 F= -.12472248E+04 E0= -.12472248E+04  d E =-.274768E-71  mag=     6.0000
the core state eigenenergies are
   3-  1s   -671.2499

       N       E                     dE             d eps       ncg     rms          rms(c)
DAV:  19    -0.142068010264E+04    0.50173E-03   -0.73176E-04 11715   0.132E-01    0.552E-02
DAV:  20    -0.142068009212E+04    0.10518E-04   -0.36126E-04  9255   0.650E-02
   1 F= -.14206801E+04 E0= -.14206801E+04  d E =-.118637E-20  mag=     6.0000
```

VASP's list of core levels for the supercell without the hole has it at -671.2499 eV. So the hole adds (-1420.680) − (-1247.225) + (-671.250) + 0.670 = -844.036 eV to the level's depth.

A hole in F16's 1s shell, on a 2×2×2 mesh, with a net moment of 6 μB before it. The net moment is held, since making a hole flips no spin. The settings with the hole are below, and then the last cycles without it and with it.

```
ENCUT = 450
LREAL = Auto
NBANDS = 339
ISMEAR = 0
SIGMA = 0.03
ISPIN = 2
LDAU = True
LDAUL = -1 -1 -1 -1 -1 2 -1 -1 -1
LDAUU = 0.0 0.0 0.0 0.0 0.0 2.5 0.0 0.0 0.0
METAGGA = R2SCAN
ICORELEVEL = 2
NUPDOWN = 6
CLNT = 2
CLN = 1
CLL = 0
CLZ = 1
NELECT = 642.0

       N       E                     dE             d eps       ncg     rms          rms(c)
DAV:  19    -0.124715226352E+04    0.27682E-03   -0.42006E-04  9765   0.111E-01    0.687E-02
DAV:  20    -0.124715220801E+04    0.55513E-04   -0.66008E-04 12525   0.109E-01
   1 F= -.12471522E+04 E0= -.12471522E+04  d E =-.239637E-11  mag=     6.0000
the core state eigenenergies are
   3-  1s   -668.6134

       N       E                     dE             d eps       ncg     rms          rms(c)
DAV:  25    -0.142445967347E+04   -0.19444E-04   -0.11458E-03 13845   0.860E-02    0.145E-01
DAV:  26    -0.142445958925E+04    0.84219E-04   -0.52589E-05  6825   0.516E-02
   1 F= -.14244596E+04 E0= -.14244596E+04  d E =-.218410E-14  mag=     6.0000
```

VASP's list of core levels for the supercell without the hole has it at -668.6134 eV. So the hole adds (-1424.460) − (-1247.152) + (-668.613) + 0.670 = -845.251 eV to the level's depth.

A hole in F17's 1s shell, on a 2×2×2 mesh, with a net moment of 6 μB before it. The net moment is held, since making a hole flips no spin. The settings with the hole are below, and then the last cycles without it and with it.

```
ENCUT = 450
LREAL = Auto
NBANDS = 339
ISMEAR = 0
SIGMA = 0.03
ISPIN = 2
LDAU = True
LDAUL = -1 -1 -1 -1 -1 2 -1 -1 -1
LDAUU = 0.0 0.0 0.0 0.0 0.0 2.5 0.0 0.0 0.0
METAGGA = R2SCAN
ICORELEVEL = 2
NUPDOWN = 6
CLNT = 2
CLN = 1
CLL = 0
CLZ = 1
NELECT = 642.0

       N       E                     dE             d eps       ncg     rms          rms(c)
DAV:  19    -0.124713781305E+04    0.31347E-03   -0.45611E-04  9930   0.113E-01    0.748E-02
DAV:  20    -0.124713772876E+04    0.84292E-04   -0.68492E-04 13035   0.121E-01
   1 F= -.12471377E+04 E0= -.12471377E+04  d E =-.795953E-71  mag=     6.0000
the core state eigenenergies are
   3-  1s   -667.9532

       N       E                     dE             d eps       ncg     rms          rms(c)
DAV:  17    -0.142541254058E+04    0.36885E-03   -0.29460E-03 14265   0.169E-01    0.252E-01
DAV:  18    -0.142541256318E+04   -0.22597E-04   -0.24820E-04  8715   0.451E-02
   1 F= -.14254126E+04 E0= -.14254126E+04  d E =-.389482E-24  mag=     6.0000
```

VASP's list of core levels for the supercell without the hole has it at -667.9532 eV. So the hole adds (-1425.413) − (-1247.138) + (-667.953) + 0.670 = -845.559 eV to the level's depth.

A hole in F18's 1s shell, on a 2×2×2 mesh, with a net moment of 6 μB before it. The net moment is held, since making a hole flips no spin. The settings with the hole are below, and then the last cycles without it and with it.

```
ENCUT = 450
LREAL = Auto
NBANDS = 339
ISMEAR = 0
SIGMA = 0.03
ISPIN = 2
LDAU = True
LDAUL = -1 -1 -1 -1 -1 2 -1 -1 -1
LDAUU = 0.0 0.0 0.0 0.0 0.0 2.5 0.0 0.0 0.0
METAGGA = R2SCAN
ICORELEVEL = 2
NUPDOWN = 6
CLNT = 2
CLN = 1
CLL = 0
CLZ = 1
NELECT = 642.0

       N       E                     dE             d eps       ncg     rms          rms(c)
DAV:  19    -0.124715029616E+04    0.26753E-03   -0.46071E-04 10290   0.112E-01    0.652E-02
DAV:  20    -0.124715023484E+04    0.61315E-04   -0.57677E-04 11835   0.103E-01
   1 F= -.12471502E+04 E0= -.12471502E+04  d E =-.730142E-11  mag=     6.0000
the core state eigenenergies are
   3-  1s   -669.3993

       N       E                     dE             d eps       ncg     rms          rms(c)
DAV:  13    -0.142409054461E+04    0.10486E-02   -0.80400E-03 15240   0.246E-01    0.400E-01
DAV:  14    -0.142409053973E+04    0.48802E-05   -0.60189E-04 12540   0.587E-02
   1 F= -.14240905E+04 E0= -.14240905E+04  d E =-.304322E-34  mag=     6.0000
```

VASP's list of core levels for the supercell without the hole has it at -669.3993 eV. So the hole adds (-1424.091) − (-1247.150) + (-669.399) + 0.670 = -845.670 eV to the level's depth.

A hole in F19's 1s shell, on a 2×2×2 mesh, with a net moment of 6 μB before it. The net moment is held, since making a hole flips no spin. The settings with the hole are below, and then the last cycles without it and with it.

```
ENCUT = 450
LREAL = Auto
NBANDS = 339
ISMEAR = 0
SIGMA = 0.03
ISPIN = 2
LDAU = True
LDAUL = -1 -1 -1 -1 -1 2 -1 -1 -1
LDAUU = 0.0 0.0 0.0 0.0 0.0 2.5 0.0 0.0 0.0
METAGGA = R2SCAN
ICORELEVEL = 2
NUPDOWN = 6
CLNT = 2
CLN = 1
CLL = 0
CLZ = 1
NELECT = 642.0

       N       E                     dE             d eps       ncg     rms          rms(c)
DAV:  19    -0.124714358409E+04    0.25123E-03   -0.52886E-04 10815   0.115E-01    0.640E-02
DAV:  20    -0.124714351755E+04    0.66542E-04   -0.50632E-04 11265   0.970E-02
   1 F= -.12471435E+04 E0= -.12471435E+04  d E =-.893958E-71  mag=     6.0000
the core state eigenenergies are
   3-  1s   -668.8324

       N       E                     dE             d eps       ncg     rms          rms(c)
DAV:  23    -0.142442300440E+04    0.10685E-03   -0.62410E-04 12480   0.114E-01    0.902E-02
DAV:  24    -0.142442295236E+04    0.52041E-04   -0.93435E-05  6480   0.740E-02
   1 F= -.14244230E+04 E0= -.14244227E+04  d E =-.540071E-03  mag=     6.0000
```

VASP's list of core levels for the supercell without the hole has it at -668.8324 eV. So the hole adds (-1424.423) − (-1247.144) + (-668.832) + 0.670 = -845.442 eV to the level's depth.

A hole in F20's 1s shell, on a 2×2×2 mesh, with a net moment of 6 μB before it. The net moment is held, since making a hole flips no spin. The settings with the hole are below, and then the last cycles without it and with it.

```
ENCUT = 450
LREAL = Auto
NBANDS = 339
ISMEAR = 0
SIGMA = 0.03
ISPIN = 2
LDAU = True
LDAUL = -1 -1 -1 -1 -1 2 -1 -1 -1
LDAUU = 0.0 0.0 0.0 0.0 0.0 2.5 0.0 0.0 0.0
METAGGA = R2SCAN
ICORELEVEL = 2
NUPDOWN = 6
CLNT = 2
CLN = 1
CLL = 0
CLZ = 1
NELECT = 642.0

       N       E                     dE             d eps       ncg     rms          rms(c)
DAV:  19    -0.124719015054E+04    0.30098E-03   -0.41084E-04  9645   0.112E-01    0.705E-02
DAV:  20    -0.124719010238E+04    0.48158E-04   -0.70736E-04 12945   0.113E-01
   1 F= -.12471901E+04 E0= -.12471901E+04  d E =-.150625E-69  mag=     6.0000
the core state eigenenergies are
   3-  1s   -669.6656

       N       E                     dE             d eps       ncg     rms          rms(c)
DAV:  15    -0.142323896375E+04    0.87860E-05   -0.14611E-03 16335   0.159E-01    0.791E-02
DAV:  16    -0.142323898933E+04   -0.25583E-04   -0.14745E-04  7125   0.395E-02
   1 F= -.14232390E+04 E0= -.14232390E+04  d E =-.843062E-18  mag=     6.0000
```

VASP's list of core levels for the supercell without the hole has it at -669.6656 eV. So the hole adds (-1423.239) − (-1247.190) + (-669.666) + 0.670 = -845.045 eV to the level's depth.

A hole in F21's 1s shell, on a 2×2×2 mesh, with a net moment of 6 μB before it. The net moment is held, since making a hole flips no spin. The settings with the hole are below, and then the last cycles without it and with it.

```
ENCUT = 450
LREAL = Auto
NBANDS = 339
ISMEAR = 0
SIGMA = 0.03
ISPIN = 2
LDAU = True
LDAUL = -1 -1 -1 -1 -1 2 -1 -1 -1
LDAUU = 0.0 0.0 0.0 0.0 0.0 2.5 0.0 0.0 0.0
METAGGA = R2SCAN
ICORELEVEL = 2
NUPDOWN = 6
CLNT = 2
CLN = 1
CLL = 0
CLZ = 1
NELECT = 642.0

       N       E                     dE             d eps       ncg     rms          rms(c)
DAV:  19    -0.124714000062E+04    0.24853E-03   -0.34793E-04  9135   0.104E-01    0.711E-02
DAV:  20    -0.124713992688E+04    0.73733E-04   -0.63931E-04 12645   0.107E-01
   1 F= -.12471399E+04 E0= -.12471399E+04  d E =-.253435E-73  mag=     6.0000
the core state eigenenergies are
   3-  1s   -667.9642

       N       E                     dE             d eps       ncg     rms          rms(c)
DAV:  14    -0.142541174265E+04    0.10591E-03   -0.68914E-04 13650   0.133E-01    0.320E-01
DAV:  15    -0.142541180906E+04   -0.66406E-04   -0.85556E-04 14775   0.156E-01
   1 F= -.14254118E+04 E0= -.14254118E+04  d E =-.459916E-40  mag=     6.0000
```

VASP's list of core levels for the supercell without the hole has it at -667.9642 eV. So the hole adds (-1425.412) − (-1247.140) + (-667.964) + 0.670 = -845.567 eV to the level's depth.

A hole in F24's 1s shell, on a 2×2×2 mesh, with a net moment of 6 μB before it. The net moment is held, since making a hole flips no spin. The settings with the hole are below, and then the last cycles without it and with it.

```
ENCUT = 450
LREAL = Auto
NBANDS = 339
ISMEAR = 0
SIGMA = 0.03
ISPIN = 2
LDAU = True
LDAUL = -1 -1 -1 -1 -1 2 -1 -1 -1
LDAUU = 0.0 0.0 0.0 0.0 0.0 2.5 0.0 0.0 0.0
METAGGA = R2SCAN
ICORELEVEL = 2
NUPDOWN = 6
CLNT = 2
CLN = 1
CLL = 0
CLZ = 1
NELECT = 642.0

       N       E                     dE             d eps       ncg     rms          rms(c)
DAV:  19    -0.124715213927E+04    0.26092E-03   -0.55744E-04 11115   0.112E-01    0.627E-02
DAV:  20    -0.124715205242E+04    0.86855E-04   -0.45548E-04 10500   0.932E-02
   1 F= -.12471521E+04 E0= -.12471521E+04  d E =-.671343E-11  mag=     6.0000
the core state eigenenergies are
   3-  1s   -669.0745

       N       E                     dE             d eps       ncg     rms          rms(c)
DAV:  21    -0.142419867640E+04    0.60933E-03   -0.76608E-04 12720   0.798E-02    0.730E-01
DAV:  22    -0.142419859223E+04    0.84167E-04   -0.74677E-05  6465   0.326E-02
   1 F= -.14241986E+04 E0= -.14241986E+04  d E =-.254474E-29  mag=     6.0000
```

VASP's list of core levels for the supercell without the hole has it at -669.0745 eV. So the hole adds (-1424.199) − (-1247.152) + (-669.074) + 0.670 = -845.452 eV to the level's depth.

A hole in F29's 1s shell, on a 2×2×2 mesh, with a net moment of 6 μB before it. The net moment is held, since making a hole flips no spin. The settings with the hole are below, and then the last cycles without it and with it.

```
ENCUT = 450
LREAL = Auto
NBANDS = 339
ISMEAR = 0
SIGMA = 0.03
ISPIN = 2
LDAU = True
LDAUL = -1 -1 -1 -1 -1 2 -1 -1 -1
LDAUU = 0.0 0.0 0.0 0.0 0.0 2.5 0.0 0.0 0.0
METAGGA = R2SCAN
ICORELEVEL = 2
NUPDOWN = 6
CLNT = 2
CLN = 1
CLL = 0
CLZ = 1
NELECT = 642.0

       N       E                     dE             d eps       ncg     rms          rms(c)
DAV:  19    -0.124715690345E+04    0.20926E-03   -0.25341E-04  8160   0.133E-01    0.605E-02
DAV:  20    -0.124715687240E+04    0.31049E-04   -0.75676E-04 12465   0.101E-01
   1 F= -.12471569E+04 E0= -.12471569E+04  d E =-.292016E-72  mag=     6.0000
the core state eigenenergies are
   3-  1s   -668.5666

       N       E                     dE             d eps       ncg     rms          rms(c)
DAV:  14    -0.142391899721E+04   -0.10016E-03   -0.44879E-04 11415   0.765E-02    0.142E-01
DAV:  15    -0.142391902242E+04   -0.25218E-04   -0.57807E-04 12135   0.801E-02
   1 F= -.14239190E+04 E0= -.14239190E+04  d E =-.640274E-15  mag=     6.0000
```

VASP's list of core levels for the supercell without the hole has it at -668.5666 eV. So the hole adds (-1423.919) − (-1247.157) + (-668.567) + 0.670 = -844.659 eV to the level's depth.

A hole in F30's 1s shell, on a 2×2×2 mesh, with a net moment of 6 μB before it. The net moment is held, since making a hole flips no spin. The settings with the hole are below, and then the last cycles without it and with it.

```
ENCUT = 450
LREAL = Auto
NBANDS = 339
ISMEAR = 0
SIGMA = 0.03
ISPIN = 2
LDAU = True
LDAUL = -1 -1 -1 -1 -1 2 -1 -1 -1
LDAUU = 0.0 0.0 0.0 0.0 0.0 2.5 0.0 0.0 0.0
METAGGA = R2SCAN
ICORELEVEL = 2
NUPDOWN = 6
CLNT = 2
CLN = 1
CLL = 0
CLZ = 1
NELECT = 642.0

       N       E                     dE             d eps       ncg     rms          rms(c)
DAV:  19    -0.124715369532E+04    0.28539E-03   -0.47528E-04 10335   0.116E-01    0.647E-02
DAV:  20    -0.124715363476E+04    0.60559E-04   -0.56473E-04 11880   0.962E-02
   1 F= -.12471536E+04 E0= -.12471536E+04  d E =-.330456E-71  mag=     6.0000
the core state eigenenergies are
   3-  1s   -668.6824

       N       E                     dE             d eps       ncg     rms          rms(c)
DAV:  17    -0.142456817393E+04    0.18577E-03   -0.93931E-04 14415   0.150E-01    0.145E-01
DAV:  18    -0.142456810026E+04    0.73663E-04   -0.63083E-04 12660   0.100E-01
   1 F= -.14245681E+04 E0= -.14245679E+04  d E =-.423270E-03  mag=     6.0000
```

VASP's list of core levels for the supercell without the hole has it at -668.6824 eV. So the hole adds (-1424.568) − (-1247.154) + (-668.682) + 0.670 = -845.427 eV to the level's depth.

A hole in F31's 1s shell, on a 2×2×2 mesh, with a net moment of 6 μB before it. The net moment is held, since making a hole flips no spin. The settings with the hole are below, and then the last cycles without it and with it.

```
ENCUT = 450
LREAL = Auto
NBANDS = 339
ISMEAR = 0
SIGMA = 0.03
ISPIN = 2
LDAU = True
LDAUL = -1 -1 -1 -1 -1 2 -1 -1 -1
LDAUU = 0.0 0.0 0.0 0.0 0.0 2.5 0.0 0.0 0.0
METAGGA = R2SCAN
ICORELEVEL = 2
NUPDOWN = 6
CLNT = 2
CLN = 1
CLL = 0
CLZ = 1
NELECT = 642.0

       N       E                     dE             d eps       ncg     rms          rms(c)
DAV:  19    -0.124714238251E+04    0.30898E-03   -0.33661E-04  8910   0.112E-01    0.694E-02
DAV:  20    -0.124714234704E+04    0.35470E-04   -0.77736E-04 13380   0.111E-01
   1 F= -.12471423E+04 E0= -.12471423E+04  d E =-.102127E-73  mag=     6.0000
the core state eigenenergies are
   3-  1s   -668.4434

       N       E                     dE             d eps       ncg     rms          rms(c)
DAV:  15    -0.142491996266E+04    0.24005E-03   -0.12779E-03 14175   0.140E-01    0.292E-01
DAV:  16    -0.142491996946E+04   -0.68074E-05   -0.65781E-04 11220   0.879E-02
   1 F= -.14249200E+04 E0= -.14249200E+04  d E =-.557216E-24  mag=     6.0000
```

VASP's list of core levels for the supercell without the hole has it at -668.4434 eV. So the hole adds (-1424.920) − (-1247.142) + (-668.443) + 0.670 = -845.552 eV to the level's depth.

A hole in F32's 1s shell, on a 2×2×2 mesh, with a net moment of 6 μB before it. The net moment is held, since making a hole flips no spin. The settings with the hole are below, and then the last cycles without it and with it.

```
ENCUT = 450
LREAL = Auto
NBANDS = 339
ISMEAR = 0
SIGMA = 0.03
ISPIN = 2
LDAU = True
LDAUL = -1 -1 -1 -1 -1 2 -1 -1 -1
LDAUU = 0.0 0.0 0.0 0.0 0.0 2.5 0.0 0.0 0.0
METAGGA = R2SCAN
ICORELEVEL = 2
NUPDOWN = 6
CLNT = 2
CLN = 1
CLL = 0
CLZ = 1
NELECT = 642.0

       N       E                     dE             d eps       ncg     rms          rms(c)
DAV:  19    -0.124715342819E+04    0.27651E-03   -0.44753E-04 10125   0.115E-01    0.674E-02
DAV:  20    -0.124715336598E+04    0.62207E-04   -0.60612E-04 12270   0.104E-01
   1 F= -.12471534E+04 E0= -.12471534E+04  d E =-.144735E-69  mag=     6.0000
the core state eigenenergies are
   3-  1s   -668.4322

       N       E                     dE             d eps       ncg     rms          rms(c)
DAV:  12    -0.142487409554E+04    0.63655E-03   -0.25614E-03 16995   0.215E-01    0.197E-01
DAV:  13    -0.142487400037E+04    0.95173E-04   -0.61571E-04 11955   0.785E-02
   1 F= -.14248740E+04 E0= -.14248740E+04  d E =-.545524E-12  mag=     6.0000
```

VASP's list of core levels for the supercell without the hole has it at -668.4322 eV. So the hole adds (-1424.874) − (-1247.153) + (-668.432) + 0.670 = -845.483 eV to the level's depth.

A hole in F34's 1s shell, on a 2×2×2 mesh, with a net moment of 6 μB before it. The net moment is held, since making a hole flips no spin. The hole pulls an empty level down to the valence top or below it, and the gap, which is negative if an empty level of one spin lies under a filled one of the other, goes from 2.44 to 0.06 eV. Electrons flow into that level, and the charge may spread. The settings with the hole are below, and then the last cycles without it and with it.

```
ENCUT = 450
LREAL = Auto
NBANDS = 339
ISMEAR = 0
SIGMA = 0.03
ISPIN = 2
LDAU = True
LDAUL = -1 -1 -1 -1 -1 2 -1 -1 -1
LDAUU = 0.0 0.0 0.0 0.0 0.0 2.5 0.0 0.0 0.0
METAGGA = R2SCAN
ICORELEVEL = 2
NUPDOWN = 6
CLNT = 2
CLN = 1
CLL = 0
CLZ = 1
NELECT = 642.0

       N       E                     dE             d eps       ncg     rms          rms(c)
DAV:  19    -0.124715419483E+04    0.29450E-03   -0.43250E-04  9900   0.118E-01    0.691E-02
DAV:  20    -0.124715415091E+04    0.43917E-04   -0.70496E-04 13035   0.106E-01
   1 F= -.12471542E+04 E0= -.12471542E+04  d E =-.579845E-73  mag=     6.0000
the core state eigenenergies are
   3-  1s   -668.3466

       N       E                     dE             d eps       ncg     rms          rms(c)
DAV:  21    -0.142480397954E+04   -0.41828E-03   -0.16823E-03 16140   0.176E-01    0.280E-01
DAV:  22    -0.142480395735E+04    0.22190E-04   -0.98081E-04 13815   0.208E-01
   1 F= -.14248040E+04 E0= -.14248022E+04  d E =-.359682E-02  mag=     6.0000
```

VASP's list of core levels for the supercell without the hole has it at -668.3466 eV. So the hole adds (-1424.802) − (-1247.154) + (-668.347) + 0.670 = -845.325 eV to the level's depth.

A hole in F35's 1s shell, on a 2×2×2 mesh, with a net moment of 6 μB before it. The net moment is held, since making a hole flips no spin. The settings with the hole are below, and then the last cycles without it and with it.

```
ENCUT = 450
LREAL = Auto
NBANDS = 339
ISMEAR = 0
SIGMA = 0.03
ISPIN = 2
LDAU = True
LDAUL = -1 -1 -1 -1 -1 2 -1 -1 -1
LDAUU = 0.0 0.0 0.0 0.0 0.0 2.5 0.0 0.0 0.0
METAGGA = R2SCAN
ICORELEVEL = 2
NUPDOWN = 6
CLNT = 2
CLN = 1
CLL = 0
CLZ = 1
NELECT = 642.0

       N       E                     dE             d eps       ncg     rms          rms(c)
DAV:  19    -0.124716089095E+04    0.26015E-03   -0.32897E-04  8715   0.114E-01    0.654E-02
DAV:  20    -0.124716084589E+04    0.45062E-04   -0.79609E-04 13680   0.115E-01
   1 F= -.12471608E+04 E0= -.12471608E+04  d E =-.189237E-70  mag=     6.0000
the core state eigenenergies are
   3-  1s   -668.5595

       N       E                     dE             d eps       ncg     rms          rms(c)
DAV:  14    -0.142379351369E+04    0.21878E-03   -0.16959E-03 16680   0.171E-01    0.138E-01
DAV:  15    -0.142379354194E+04   -0.28241E-04   -0.83515E-04 13995   0.132E-01
   1 F= -.14237935E+04 E0= -.14237935E+04  d E =-.308771E-11  mag=     6.0000
```

VASP's list of core levels for the supercell without the hole has it at -668.5595 eV. So the hole adds (-1423.794) − (-1247.161) + (-668.559) + 0.670 = -844.523 eV to the level's depth.

A hole in Na2's 1s shell, on a 2×2×2 mesh, with a net moment of 6 μB before it. The net moment is held, since making a hole flips no spin. The settings with the hole are below, and then the last cycles without it and with it.

```
ENCUT = 450
LREAL = Auto
NBANDS = 342
ISMEAR = 0
SIGMA = 0.03
ISPIN = 2
LDAU = True
LDAUL = -1 -1 -1 -1 -1 2 -1 -1 -1
LDAUU = 0.0 0.0 0.0 0.0 0.0 2.5 0.0 0.0 0.0
NELECT = 648.0
METAGGA = R2SCAN
ICORELEVEL = 2
NUPDOWN = 6
CLNT = 3
CLN = 1
CLL = 0
CLZ = 1

       N       E                     dE             d eps       ncg     rms          rms(c)
DAV:  19    -0.124708243487E+04    0.32243E-03   -0.30471E-04  8715   0.115E-01    0.566E-02
DAV:  20    -0.124708239101E+04    0.43862E-04   -0.66847E-04 12300   0.994E-02
   1 F= -.12470824E+04 E0= -.12470824E+04  d E =-.326577E-22  mag=     6.0000
the core state eigenenergies are
  75-  1s  -1044.3839  2s    -53.5675

       N       E                     dE             d eps       ncg     rms          rms(c)
DAV:  13    -0.143077169162E+04    0.18025E-03   -0.58186E-04 11610   0.907E-02    0.112E-01
DAV:  14    -0.143077165639E+04    0.35223E-04   -0.24099E-04  7860   0.779E-02
   1 F= -.14307717E+04 E0= -.14307717E+04  d E =-.194735E-16  mag=     6.0000
```

VASP's list of core levels for the supercell without the hole has it at -1044.3839 eV. So the hole adds (-1430.772) − (-1247.082) + (-1044.384) + 0.670 = -1227.404 eV to the level's depth.

A hole in Na3's 1s shell, on a 2×2×2 mesh, with a net moment of 6 μB before it. The net moment is held, since making a hole flips no spin. The settings with the hole are below, and then the last cycles without it and with it.

```
ENCUT = 450
LREAL = Auto
NBANDS = 342
ISMEAR = 0
SIGMA = 0.03
ISPIN = 2
LDAU = True
LDAUL = -1 -1 -1 -1 -1 2 -1 -1 -1
LDAUU = 0.0 0.0 0.0 0.0 0.0 2.5 0.0 0.0 0.0
NELECT = 648.0
METAGGA = R2SCAN
ICORELEVEL = 2
NUPDOWN = 6
CLNT = 3
CLN = 1
CLL = 0
CLZ = 1

       N       E                     dE             d eps       ncg     rms          rms(c)
DAV:  19    -0.124706416971E+04    0.31160E-03   -0.27077E-04  8370   0.114E-01    0.587E-02
DAV:  20    -0.124706413150E+04    0.38208E-04   -0.72632E-04 12900   0.103E-01
   1 F= -.12470641E+04 E0= -.12470641E+04  d E =-.225550E-13  mag=     6.0000
the core state eigenenergies are
  75-  1s  -1044.5541  2s    -53.7549

       N       E                     dE             d eps       ncg     rms          rms(c)
DAV:  13    -0.143055696551E+04    0.15527E-03   -0.34021E-04  8250   0.785E-02    0.692E-02
DAV:  14    -0.143055694993E+04    0.15576E-04   -0.13769E-04  6540   0.730E-02
   1 F= -.14305569E+04 E0= -.14305569E+04  d E =-.828353E-21  mag=     6.0000
```

VASP's list of core levels for the supercell without the hole has it at -1044.5541 eV. So the hole adds (-1430.557) − (-1247.064) + (-1044.554) + 0.670 = -1227.377 eV to the level's depth.

A hole in Si1's 2p shell, on a 2×2×2 mesh, with a net moment of 6 μB before it. The net moment is held, since making a hole flips no spin. The settings with the hole are below, and then the last cycles without it and with it.

```
ENCUT = 450
LREAL = Auto
NBANDS = 339
ISMEAR = 0
SIGMA = 0.03
ISPIN = 2
LDAU = True
LDAUL = -1 -1 -1 -1 -1 2 -1 -1 -1
LDAUU = 0.0 0.0 0.0 0.0 0.0 2.5 0.0 0.0 0.0
METAGGA = R2SCAN
ICORELEVEL = 2
NUPDOWN = 6
CLNT = 4
CLN = 2
CLL = 1
CLZ = 1
NELECT = 642.0

       N       E                     dE             d eps       ncg     rms          rms(c)
DAV:  20    -0.124717671944E+04    0.12346E-03   -0.35340E-04  8584   0.100E-01    0.720E-02
DAV:  21    -0.124717674244E+04   -0.23001E-04   -0.96426E-05  6216   0.781E-02
   1 F= -.12471767E+04 E0= -.12471767E+04  d E =-.109696E-40  mag=     6.0000
the core state eigenenergies are
  83-  1s  -1807.6139  2s   -141.5784  2p    -97.2702

       N       E                     dE             d eps       ncg     rms          rms(c)
DAV:  16    -0.126266721117E+04    0.15275E-03   -0.48744E-04  9400   0.857E-02    0.510E-02
DAV:  17    -0.126266717380E+04    0.37370E-04   -0.19879E-04  6832   0.918E-02
   1 F= -.12626672E+04 E0= -.12626672E+04  d E =-.763126E-35  mag=     6.0000
```

VASP's list of core levels for the supercell without the hole has it at -97.2702 eV. So the hole adds (-1262.667) − (-1247.177) + (-97.270) + 0.670 = -112.091 eV to the level's depth.

A hole in Mn1's 2p shell, on a 2×2×2 mesh, with a net moment of 6 μB before it. The atom's own moment goes from 2.48 to 2.14 μB. The net moment is held, since making a hole flips no spin. The hole pulls an empty level down to the valence top or below it, and the gap, which is negative if an empty level of one spin lies under a filled one of the other, goes from 2.43 to 0.07 eV. Electrons flow into that level, and the charge may spread. The settings with the hole are below, and then the last cycles without it and with it.

```
ENCUT = 450
LREAL = Auto
NBANDS = 339
ISMEAR = 0
SIGMA = 0.1
ISPIN = 2
LDAU = True
LDAUL = -1 -1 -1 -1 2 2 -1 -1 -1
LDAUU = 0.0 0.0 0.0 0.0 2.5 2.5 0.0 0.0 0.0
METAGGA = R2SCAN
ICORELEVEL = 2
NUPDOWN = 6
CLNT = 5
CLN = 2
CLL = 1
CLZ = 1
NELECT = 642.0

       N       E                     dE             d eps       ncg     rms          rms(c)
DAV:  20    -0.124716894817E+04    0.17115E-03   -0.55152E-04 10400   0.106E-01    0.784E-02
DAV:  21    -0.124716895706E+04   -0.88864E-05   -0.98447E-05  6024   0.706E-02
   1 F= -.12471690E+04 E0= -.12471690E+04  d E =-.661377E-13  mag=     6.0000
the core state eigenenergies are
  85-  1s  -6476.4913  2s   -755.9657  2p   -643.0420

       N       E                     dE             d eps       ncg     rms          rms(c)
DAV:  73    -0.163207511076E+04   -0.60668E-02   -0.79005E-03 14896   0.264E-01    0.195E+00
DAV:  74    -0.163207516504E+04   -0.54286E-04   -0.97173E-04 11132   0.117E-01
   1 F= -.16320752E+04 E0= -.16320122E+04  d E =-.125866E+00  mag=     6.0000
```

VASP's list of core levels for the supercell without the hole has it at -643.0420 eV. So the hole adds (-1632.012) − (-1247.169) + (-643.042) + 0.670 = -1027.216 eV to the level's depth.

A hole in Se1's 3d shell, on a 2×2×2 mesh, with a net moment of 6 μB before it. The net moment is held, since making a hole flips no spin. The settings with the hole are below, and then the last cycles without it and with it.

```
ENCUT = 450
LREAL = Auto
NBANDS = 339
ISMEAR = 0
SIGMA = 0.03
ISPIN = 2
LDAU = True
LDAUL = -1 -1 -1 -1 2 -1 -1 -1 -1
LDAUU = 0.0 0.0 0.0 0.0 2.5 0.0 0.0 0.0 0.0
METAGGA = R2SCAN
ICORELEVEL = 2
NUPDOWN = 6
CLNT = 6
CLN = 3
CLL = 2
CLZ = 1
NELECT = 642.0

       N       E                     dE             d eps       ncg     rms          rms(c)
DAV:  20    -0.124719574056E+04    0.15282E-03   -0.32961E-04  8368   0.978E-02    0.772E-02
DAV:  21    -0.124719576113E+04   -0.20567E-04   -0.87808E-05  5856   0.764E-02
   1 F= -.12471958E+04 E0= -.12471958E+04  d E =-.564162E-19  mag=     6.0000
the core state eigenenergies are
  87-  1s -12575.7279  2s  -1629.4070  2p  -1437.3395  3s   -221.2669  3p   -159.9460
       3d    -58.1335

       N       E                     dE             d eps       ncg     rms          rms(c)
DAV:  16    -0.128879387855E+04    0.13554E-03   -0.52517E-04 10056   0.107E-01    0.426E-02
DAV:  17    -0.128879384697E+04    0.31580E-04   -0.14330E-04  6596   0.870E-02
   1 F= -.12887938E+04 E0= -.12887938E+04  d E =-.281342E-23  mag=     6.0000
```

VASP's list of core levels for the supercell without the hole has it at -58.1335 eV. So the hole adds (-1288.794) − (-1247.196) + (-58.133) + 0.670 = -99.062 eV to the level's depth.

The hole in Pt1 gave nothing, since the electrons didn't settle.

A hole in Pt2's 4f shell, on a 2×2×2 mesh, with a net moment of 6 μB before it. The net moment is held, since making a hole flips no spin. The hole pulls an empty level down to the valence top or below it, and the gap, which is negative if an empty level of one spin lies under a filled one of the other, goes from 2.43 to 0.07 eV. Electrons flow into that level, and the charge may spread. The settings with the hole are below, and then the last cycles without it and with it.

```
ENCUT = 450
LREAL = Auto
NBANDS = 343
ISMEAR = 0
SIGMA = 0.03
ISPIN = 2
LDAU = True
LDAUL = -1 -1 -1 -1 2 -1 -1 -1 -1
LDAUU = 0.0 0.0 0.0 0.0 2.5 0.0 0.0 0.0 0.0
NELECT = 650.0
METAGGA = R2SCAN
ICORELEVEL = 2
NUPDOWN = 6
CLNT = 7
CLN = 4
CLL = 3
CLZ = 1

       N       E                     dE             d eps       ncg     rms          rms(c)
DAV:  18    -0.124726948928E+04    0.35472E-03   -0.41418E-04  9584   0.124E-01    0.830E-02
DAV:  19    -0.124726939130E+04    0.97981E-04   -0.25389E-04  6856   0.118E-01
   1 F= -.12472694E+04 E0= -.12472694E+04  d E =-.109099E-43  mag=     6.0000
the core state eigenenergies are
  89-  1s -78609.4095  2s -13851.0506  2p -12012.0896  3s  -3272.2144  3p  -2735.1385
       3d  -2154.5073  4s   -713.7853  4p   -536.6272  4d   -321.1620  4f    -81.3136

       N       E                     dE             d eps       ncg     rms          rms(c)
DAV: 120    -0.157837575539E+04    0.20173E-02   -0.10837E-03 10248   0.144E-01    0.116E+00
DAV: 121    -0.157837571914E+04    0.36249E-04   -0.56809E-04  9296   0.945E-02
   1 F= -.15783757E+04 E0= -.15783725E+04  d E =-.641482E-02  mag=     6.0000
```

VASP's list of core levels for the supercell without the hole has it at -81.3136 eV. So the hole adds (-1578.373) − (-1247.269) + (-81.314) + 0.670 = -411.747 eV to the level's depth.

A hole in Pb1's 4f shell, on a 2×2×2 mesh, with a net moment of 6 μB before it. The net moment is held, since making a hole flips no spin. The settings with the hole are below, and then the last cycles without it and with it.

```
ENCUT = 450
LREAL = Auto
NBANDS = 345
ISMEAR = 0
SIGMA = 0.03
ISPIN = 2
LDAU = True
LDAUL = -1 -1 -1 -1 2 -1 -1 -1 -1
LDAUU = 0.0 0.0 0.0 0.0 2.5 0.0 0.0 0.0 0.0
NELECT = 654.0
METAGGA = R2SCAN
ICORELEVEL = 2
NUPDOWN = 6
CLNT = 8
CLN = 4
CLL = 3
CLZ = 1

       N       E                     dE             d eps       ncg     rms          rms(c)
DAV:  20    -0.124674922867E+04    0.14031E-03   -0.27924E-04  7880   0.117E-01    0.448E-02
DAV:  21    -0.124674919666E+04    0.32010E-04   -0.17650E-04  6752   0.117E-01
   1 F= -.12467492E+04 E0= -.12467492E+04  d E =-.175704E-50  mag=     6.0000
the core state eigenenergies are
  93-  1s -88309.5372  2s -15834.7833  2p -13589.5582  3s  -3817.7212  3p  -3172.2815
       3d  -2516.1321  4s   -872.4439  4p   -659.8465  4d   -413.6191  4f   -141.7482
       5p    -86.3505  5p    -86.3505

       N       E                     dE             d eps       ncg     rms          rms(c)
DAV:  14    -0.151602812967E+04    0.12660E-03   -0.73751E-04 12440   0.111E-01    0.954E-02
DAV:  15    -0.151602810983E+04    0.19846E-04   -0.14420E-04  6816   0.725E-02
   1 F= -.15160281E+04 E0= -.15160281E+04  d E =-.159970E-68  mag=     6.0000
```

VASP's list of core levels for the supercell without the hole has it at -141.7482 eV. So the hole adds (-1516.028) − (-1246.749) + (-141.748) + 0.670 = -410.358 eV to the level's depth.

A hole in Pb4's 4f shell, on a 2×2×2 mesh, with a net moment of 6 μB before it. The net moment is held, since making a hole flips no spin. The settings with the hole are below, and then the last cycles without it and with it.

```
ENCUT = 450
LREAL = Auto
NBANDS = 345
ISMEAR = 0
SIGMA = 0.03
ISPIN = 2
LDAU = True
LDAUL = -1 -1 -1 -1 2 -1 -1 -1 -1
LDAUU = 0.0 0.0 0.0 0.0 2.5 0.0 0.0 0.0 0.0
NELECT = 654.0
METAGGA = R2SCAN
ICORELEVEL = 2
NUPDOWN = 6
CLNT = 8
CLN = 4
CLL = 3
CLZ = 1

       N       E                     dE             d eps       ncg     rms          rms(c)
DAV:  20    -0.124674009668E+04    0.10022E-03   -0.17268E-04  6992   0.878E-02    0.411E-02
DAV:  21    -0.124674005155E+04    0.45131E-04   -0.19466E-04  7128   0.114E-01
   1 F= -.12467401E+04 E0= -.12467401E+04  d E =-.219531E-37  mag=     6.0000
the core state eigenenergies are
  93-  1s -88309.1996  2s -15834.4481  2p -13589.2228  3s  -3817.3887  3p  -3171.9490
       3d  -2515.7995  4s   -872.1147  4p   -659.5176  4d   -413.2904  4f   -141.4200
       5p    -86.0259  5p    -86.0259

       N       E                     dE             d eps       ncg     rms          rms(c)
DAV:  14    -0.151634312615E+04    0.15150E-04   -0.13574E-03 14328   0.128E-01    0.625E-02
DAV:  15    -0.151634312679E+04   -0.63299E-06   -0.84249E-05  6808   0.685E-02
   1 F= -.15163431E+04 E0= -.15163431E+04  d E =-.393316E-75  mag=     6.0000
```

VASP's list of core levels for the supercell without the hole has it at -141.4200 eV. So the hole adds (-1516.343) − (-1246.740) + (-141.420) + 0.670 = -410.354 eV to the level's depth.

| Site | Depth (eV) | Hole taken from | What it adds (eV) | Sum (eV) |
| --- | --- | --- | --- | --- |
| C1 | 281.141 | C1 | -319.252 | -38.111 |
| F1 | 668.190 | F1 | -845.359 | -177.169 |
| F2 | 668.249 | F2 | -844.652 | -176.403 |
| F3 | 668.750 | F24 | -845.452 | -176.702 |
| F4 | 668.482 | F4 | -845.407 | -176.925 |
| F5 | 667.487 | F5 | -845.369 | -177.881 |
| F6 | 668.278 | F30 | -845.427 | -177.149 |
| F7 | 668.109 | F7 | -845.136 | -177.027 |
| F8 | 670.662 | F8 | -844.029 | -173.367 |
| F9 | 668.578 | F1 | -845.359 | -176.781 |
| F10 | 667.601 | F10 | -844.093 | -176.493 |
| F11 | 668.097 | F4 | -845.407 | -177.310 |
| F12 | 668.439 | F32 | -845.483 | -177.044 |
| F13 | 667.784 | F10 | -844.093 | -176.310 |
| F14 | 668.186 | F7 | -845.136 | -176.950 |
| F15 | 670.812 | F15 | -844.036 | -173.224 |
| F16 | 668.194 | F16 | -845.251 | -177.058 |
| F17 | 667.574 | F17 | -845.559 | -177.985 |
| F18 | 668.975 | F18 | -845.670 | -176.695 |
| F19 | 668.423 | F19 | -845.442 | -177.019 |
| F20 | 669.260 | F20 | -845.045 | -175.785 |
| F21 | 667.585 | F21 | -845.567 | -177.982 |
| F22 | 668.065 | F29 | -844.659 | -176.594 |
| F23 | 668.844 | F18 | -845.670 | -176.826 |
| F24 | 668.656 | F24 | -845.452 | -176.796 |
| F25 | 668.540 | F18 | -845.670 | -177.130 |
| F26 | 668.513 | F1 | -845.359 | -176.846 |
| F27 | 670.745 | F8 | -844.029 | -173.284 |
| F28 | 668.051 | F4 | -845.407 | -177.355 |
| F29 | 668.147 | F29 | -844.659 | -176.512 |
| F30 | 668.282 | F30 | -845.427 | -177.145 |
| F31 | 668.031 | F31 | -845.552 | -177.520 |
| F32 | 668.006 | F32 | -845.483 | -177.477 |
| F33 | 668.499 | F18 | -845.670 | -177.171 |
| F34 | 667.939 | F34 | -845.325 | -177.386 |
| F35 | 668.166 | F35 | -844.523 | -176.357 |
| F36 | 670.705 | F8 | -844.029 | -173.323 |
| Na1 | 1043.874 | Na3 | -1227.377 | -183.504 |
| Na2 | 1044.274 | Na2 | -1227.404 | -183.130 |
| Na3 | 1044.439 | Na3 | -1227.377 | -182.938 |
| Na4 | 1044.537 | Na2 | -1227.404 | -182.867 |
| Si1 | 97.065 | Si1 | -112.091 | -15.026 |
| Mn1 | 642.941 | Mn1 | -1027.216 | -384.275 |
| Se1 | 57.983 | Se1 | -99.062 | -41.079 |
| Pt1 | 81.440 | Pt2 | -411.747 | -330.307 |
| Pt2 | 81.138 | Pt2 | -411.747 | -330.610 |
| Pb1 | 141.610 | Pb1 | -410.358 | -268.748 |
| Pb2 | 141.627 | Pb1 | -410.358 | -268.730 |
| Pb3 | 141.243 | Pb4 | -410.354 | -269.110 |
| Pb4 | 141.288 | Pb4 | -410.354 | -269.065 |

### PtPbF6, a competing phase

Within 0.02 Å its space group is R-3, and its cell of 8 atoms has these vectors in Å, which fix x, y and z: a₁ = (3.5564, 2.0533, 2.3373); a₂ = (-3.5564, 2.0533, 2.3373); a₃ = (0.0000, -4.1066, 2.3373). Each atom's number in VASP's tables for this cell (a supercell has its own), its site and its fractional coordinates are:

```
  1 F1    0.35132 0.94189 0.23523
  2 F1    0.64868 0.05811 0.76477
  3 F1    0.23523 0.35132 0.94189
  4 F1    0.76477 0.64868 0.05811
  5 F1    0.94189 0.23523 0.35132
  6 F1    0.05811 0.76477 0.64868
  7 Pt1   0.00000 0.00000 0.00000
  8 Pb1   0.50000 0.50000 0.50000
```

(This table is printed above, under “Field gradients and hyperfine fields at the nuclei of Na4MnSiPt2Pb4CSeF36, polymorph F1”.)

The ground state in r²SCAN, on a 5×5×5 mesh, where the highest filled level is at 1.4650 and the lowest empty one at 4.1600 eV. Its core levels, by atom, are:

```
       N       E                     dE             d eps       ncg     rms          rms(c)
DAV:   8    -0.142056088625E+03   -0.53170E-06   -0.15337E-06  1460   0.122E-02
   1 F= -.14205609E+03 E0= -.14205609E+03  d E =-.119809-101

the core state eigenenergies are
   1-  1s   -667.1577
   2-  1s   -667.1577
   3-  1s   -667.1577
   4-  1s   -667.1577
   5-  1s   -667.1577
   6-  1s   -667.1577
   7-  1s -78607.9734  2s -13849.6190  2p -12010.6574  3s  -3270.7915  3p  -2733.7156
       3d  -2153.0833  4s   -712.3761  4p   -535.2195  4d   -319.7560  4f    -79.9109
   8-  1s -88308.1030  2s -15833.3434  2p -13588.1189  3s  -3816.2727  3p  -3170.8328
       3d  -2514.6844  4s   -870.9832  4p   -658.3845  4d   -412.1559  4f   -140.2839
       5p    -84.8652  5p    -84.8652
```

The ground state in LAK, on a 5×5×5 mesh, where the highest filled level is at 1.4852 and the lowest empty one at 4.3544 eV. Its core levels, by atom, are:

```
       N       E                     dE             d eps       ncg     rms          rms(c)
DAV:  10     0.824446814024E+02   -0.28656E-06   -0.44268E-07  1472   0.871E-03
   1 F= 0.82444681E+02 E0= 0.82444681E+02  d E =-.130202-142

the core state eigenenergies are
   1-  1s   -667.9914
   2-  1s   -667.9914
   3-  1s   -667.9914
   4-  1s   -667.9914
   5-  1s   -667.9914
   6-  1s   -667.9914
   7-  1s -78642.2785  2s -13871.0388  2p -12034.2182  3s  -3280.3738  3p  -2743.8548
       3d  -2164.5367  4s   -716.9802  4p   -539.7824  4d   -324.3492  4f    -83.8292
   8-  1s -88342.6907  2s -15855.6887  2p -13612.7031  3s  -3826.4308  3p  -3181.5880
       3d  -2526.7760  4s   -875.7723  4p   -663.1072  4d   -416.9909  4f   -144.6381
       5p    -86.3216  5p    -86.3216
```

A level's depth is the highest filled level less its own energy:

| Site | Shell | Depth in r²SCAN (eV) | Depth in LAK (eV) |
| --- | --- | --- | --- |
| F1 | 1s | 668.623 | 669.477 |
| Pt1 | 4f | 81.376 | 85.314 |
| Pb1 | 4f | 141.749 | 146.123 |

Its holes are made in a supercell of 48 atoms, in which a hole's images lie at least 8.5 Å away. The electron leaves the cell, whose charge a uniform background cancels.

The charge's images are screened by the electrons' permittivity, which r²SCAN gives, for independent particles, at zero frequency and on a 6×6×6 mesh, as:

```
  frequency dependent      REAL DIELECTRIC FUNCTION (independent particle, no local field effects) density-density
     E(ev)        X           Y           Z          XY          YZ          ZX
  --------------------------------------------------------------------------------------------------------------
    0.000000    3.591275    3.591275    3.937179    0.001893    0.000000    0.000000
```

With it, Ewald's sum for a point charge in this supercell gives 0.654 eV, which the images have taken off the hole's energy and is added back.

A hole in F1's 1s shell, on a 3×2×2 mesh. The settings with the hole are below, and then the last cycles without it and with it.

```
ENCUT = 450
LREAL = Auto
NBANDS = 176
ISMEAR = 0
SIGMA = 0.03
METAGGA = R2SCAN
ICORELEVEL = 2
CLNT = 1
CLN = 1
CLL = 0
CLZ = 1
NELECT = 336.0

       N       E                     dE             d eps       ncg     rms          rms(c)
DAV:   6    -0.853865083113E+03    0.92682E-04   -0.67232E-04  3120   0.972E-02    0.144E-01
DAV:   7    -0.853865072884E+03    0.10230E-04   -0.30361E-04  2992   0.867E-02
   1 F= -.85386507E+03 E0= -.85386507E+03  d E =-.357468E-22
the core state eigenenergies are
   1-  1s   -667.5737

       N       E                     dE             d eps       ncg     rms          rms(c)
DAV:  12    -0.103282976218E+04   -0.26210E-03   -0.91601E-04  2880   0.105E-01    0.256E-01
DAV:  13    -0.103282977339E+04   -0.11208E-04   -0.10546E-04  1800   0.473E-02
   1 F= -.10328298E+04 E0= -.10328298E+04  d E =-.182894E-24
```

VASP's list of core levels for the supercell without the hole has it at -667.5737 eV. So the hole adds (-1032.830) − (-853.865) + (-667.574) + 0.654 = -845.884 eV to the level's depth.

A hole in Pt1's 4f shell, on a 3×2×2 mesh. The settings with the hole are below, and then the last cycles without it and with it.

```
ENCUT = 450
LREAL = Auto
NBANDS = 180
ISMEAR = 0
SIGMA = 0.03
NELECT = 344.0
METAGGA = R2SCAN
ICORELEVEL = 2
CLNT = 2
CLN = 4
CLL = 3
CLZ = 1

       N       E                     dE             d eps       ncg     rms          rms(c)
DAV:   6    -0.853986456393E+03    0.31199E-04   -0.12905E-03  3200   0.114E-01    0.974E-02
DAV:   7    -0.853986427218E+03    0.29175E-04   -0.16645E-04  2440   0.412E-02
   1 F= -.85398643E+03 E0= -.85398643E+03  d E =-.900200E-23
the core state eigenenergies are
  37-  1s -78608.1846  2s -13849.8269  2p -12010.8659  3s  -3270.9908  3p  -2733.9149
       3d  -2153.2837  4s   -712.5624  4p   -535.4044  4d   -319.9394  4f    -80.0913

       N       E                     dE             d eps       ncg     rms          rms(c)
DAV:  40    -0.118657304977E+04    0.47005E-03   -0.11752E-03  2968   0.152E-01    0.268E-01
DAV:  41    -0.118657300570E+04    0.44072E-04   -0.21336E-04  2612   0.577E-02
   1 F= -.11865730E+04 E0= -.11865730E+04  d E =-.512392E-04
```

VASP's list of core levels for the supercell without the hole has it at -80.0913 eV. So the hole adds (-1186.573) − (-853.986) + (-80.091) + 0.654 = -412.024 eV to the level's depth.

A hole in Pb1's 4f shell, on a 3×2×2 mesh. The settings with the hole are below, and then the last cycles without it and with it.

```
ENCUT = 450
LREAL = Auto
NBANDS = 182
ISMEAR = 0
SIGMA = 0.03
NELECT = 348.0
METAGGA = R2SCAN
ICORELEVEL = 2
CLNT = 3
CLN = 4
CLL = 3
CLZ = 1

       N       E                     dE             d eps       ncg     rms          rms(c)
DAV:   6    -0.853458757514E+03    0.12242E-03   -0.12356E-03  3996   0.115E-01    0.737E-02
DAV:   7    -0.853458741207E+03    0.16307E-04   -0.12035E-04  2102   0.382E-02
   1 F= -.85345874E+03 E0= -.85345874E+03  d E =-.638503E-14
the core state eigenenergies are
  43-  1s -88308.2488  2s -15833.4915  2p -13588.2668  3s  -3816.4240  3p  -3170.9841
       3d  -2514.8353  4s   -871.1394  4p   -658.5412  4d   -412.3131  4f   -140.4414
       5p    -85.0295  5p    -85.0295

       N       E                     dE             d eps       ncg     rms          rms(c)
DAV:  11    -0.112426297437E+04    0.12357E-03   -0.34333E-04  3044   0.952E-02    0.200E-01
DAV:  12    -0.112426296135E+04    0.13019E-04   -0.18906E-04  2276   0.749E-02
   1 F= -.11242630E+04 E0= -.11242630E+04  d E =-.859669E-26
```

VASP's list of core levels for the supercell without the hole has it at -140.4414 eV. So the hole adds (-1124.263) − (-853.459) + (-140.441) + 0.654 = -410.592 eV to the level's depth.

| Site | Depth (eV) | Hole taken from | What it adds (eV) | Sum (eV) |
| --- | --- | --- | --- | --- |
| F1 | 668.623 | F1 | -845.884 | -177.262 |
| Pt1 | 81.376 | Pt1 | -412.024 | -330.648 |
| Pb1 | 141.749 | Pb1 | -410.592 | -268.843 |

### PbF2, a competing phase

Within 0.02 Å its space group is Pnma, and its cell of 12 atoms has these vectors in Å, which fix x, y and z: a₁ = (0.0000, -3.8641, 0.0000); a₂ = (-6.3575, 0.0000, 0.0000); a₃ = (0.0000, 0.0000, -7.6176). Each atom's number in VASP's tables for this cell (a supercell has its own), its site and its fractional coordinates are:

(This output is printed above, under “Field gradients and hyperfine fields at the nuclei of Na4MnSiPt2Pb4CSeF36, polymorph F1”.)

(This table is printed above, under “Field gradients and hyperfine fields at the nuclei of Na4MnSiPt2Pb4CSeF36, polymorph F1”.)

The ground state in r²SCAN, on a 6×4×3 mesh, where the highest filled level is at 0.6796 and the lowest empty one at 5.3892 eV. Its core levels, by atom, are:

```
       N       E                     dE             d eps       ncg     rms          rms(c)
DAV:   9    -0.279741908893E+03    0.24489E-06   -0.15374E-06  2454   0.154E-02
   1 F= -.27974191E+03 E0= -.27974191E+03  d E =-.593568E-19

the core state eigenenergies are
   1-  1s   -666.8317
   2-  1s   -666.8317
   3-  1s   -666.8317
   4-  1s   -666.8317
   5-  1s   -667.1109
   6-  1s   -667.1109
   7-  1s   -667.1109
   8-  1s   -667.1109
   9-  1s -88308.2291  2s -15833.4793  2p -13588.2541  3s  -3816.4175  3p  -3170.9777
       3d  -2514.8286  4s   -871.1404  4p   -658.5432  4d   -412.3160  4f   -140.4453
       5p    -85.0505  5p    -85.0505
  10-  1s -88308.2291  2s -15833.4793  2p -13588.2541  3s  -3816.4175  3p  -3170.9777
       3d  -2514.8286  4s   -871.1404  4p   -658.5432  4d   -412.3160  4f   -140.4453
       5p    -85.0505  5p    -85.0505
  11-  1s -88308.2291  2s -15833.4793  2p -13588.2541  3s  -3816.4175  3p  -3170.9777
       3d  -2514.8286  4s   -871.1404  4p   -658.5432  4d   -412.3160  4f   -140.4453
       5p    -85.0505  5p    -85.0505
  12-  1s -88308.2291  2s -15833.4793  2p -13588.2541  3s  -3816.4175  3p  -3170.9777
       3d  -2514.8286  4s   -871.1404  4p   -658.5432  4d   -412.3160  4f   -140.4453
       5p    -85.0505  5p    -85.0505
```

The ground state in LAK, on a 6×4×3 mesh, where the highest filled level is at 0.8033 and the lowest empty one at 5.6513 eV. Its core levels, by atom, are:

```
       N       E                     dE             d eps       ncg     rms          rms(c)
DAV:  10     0.173424397914E+03    0.16809E-06   -0.10289E-06  2327   0.144E-02
   1 F= 0.17342440E+03 E0= 0.17342440E+03  d E =-.991327E-20

the core state eigenenergies are
   1-  1s   -667.6180
   2-  1s   -667.6180
   3-  1s   -667.6180
   4-  1s   -667.6180
   5-  1s   -667.8642
   6-  1s   -667.8642
   7-  1s   -667.8642
   8-  1s   -667.8642
   9-  1s -88342.8066  2s -15855.8153  2p -13612.8289  3s  -3826.5674  3p  -3181.7247
       3d  -2526.9119  4s   -875.9234  4p   -663.2600  4d   -417.1453  4f   -144.7943
       5p    -86.5146  5p    -86.5146
  10-  1s -88342.8066  2s -15855.8153  2p -13612.8289  3s  -3826.5674  3p  -3181.7247
       3d  -2526.9119  4s   -875.9234  4p   -663.2600  4d   -417.1453  4f   -144.7943
       5p    -86.5146  5p    -86.5146
  11-  1s -88342.8066  2s -15855.8153  2p -13612.8289  3s  -3826.5674  3p  -3181.7247
       3d  -2526.9119  4s   -875.9234  4p   -663.2600  4d   -417.1453  4f   -144.7943
       5p    -86.5146  5p    -86.5146
  12-  1s -88342.8066  2s -15855.8153  2p -13612.8289  3s  -3826.5674  3p  -3181.7247
       3d  -2526.9119  4s   -875.9234  4p   -663.2600  4d   -417.1453  4f   -144.7943
       5p    -86.5146  5p    -86.5146
```

A level's depth is the highest filled level less its own energy:

| Site | Shell | Depth in r²SCAN (eV) | Depth in LAK (eV) |
| --- | --- | --- | --- |
| F1 | 1s | 667.511 | 668.421 |
| F2 | 1s | 667.791 | 668.668 |
| Pb1 | 4f | 141.125 | 145.598 |

Its holes are made in a supercell of 48 atoms, in which a hole's images lie at least 9.9 Å away. The electron leaves the cell, whose charge a uniform background cancels.

The charge's images are screened by the electrons' permittivity, which r²SCAN gives, for independent particles, at zero frequency and on a 6×4×3 mesh, as:

```
  frequency dependent      REAL DIELECTRIC FUNCTION (independent particle, no local field effects) density-density
     E(ev)        X           Y           Z          XY          YZ          ZX
  --------------------------------------------------------------------------------------------------------------
    0.000000    3.452586    3.459821    3.406731   -0.000000    0.000000    0.000000
```

With it, Ewald's sum for a point charge in this supercell gives 0.666 eV, which the images have taken off the hole's energy and is added back.

A hole in F1's 1s shell, on a 2×2×2 mesh. The settings with the hole are below, and then the last cycles without it and with it.

```
ENCUT = 450
LREAL = Auto
NBANDS = 152
ISMEAR = 0
SIGMA = 0.03
METAGGA = R2SCAN
ICORELEVEL = 2
CLNT = 1
CLN = 1
CLL = 0
CLZ = 1
NELECT = 288.0

       N       E                     dE             d eps       ncg     rms          rms(c)
DAV:   7    -0.112628664249E+04   -0.35634E-06   -0.22072E-03  2808   0.254E-01    0.231E-01
DAV:   8    -0.112628663515E+04    0.73383E-05   -0.24619E-04  1768   0.564E-02
   1 F= -.11262866E+04 E0= -.11262866E+04  d E =-.602680E-21
the core state eigenenergies are
   1-  1s   -666.7662

       N       E                     dE             d eps       ncg     rms          rms(c)
DAV:  15    -0.130611240682E+04    0.15765E-03   -0.17229E-03  1936   0.191E-01    0.628E-02
DAV:  16    -0.130611241063E+04   -0.38067E-05   -0.19352E-04  1488   0.593E-02
   1 F= -.13061124E+04 E0= -.13061124E+04  d E =-.240320E-32
```

VASP's list of core levels for the supercell without the hole has it at -666.7662 eV. So the hole adds (-1306.112) − (-1126.287) + (-666.766) + 0.666 = -845.926 eV to the level's depth.

A hole in F2's 1s shell, on a 2×2×2 mesh. The settings with the hole are below, and then the last cycles without it and with it.

```
ENCUT = 450
LREAL = Auto
NBANDS = 152
ISMEAR = 0
SIGMA = 0.03
METAGGA = R2SCAN
ICORELEVEL = 2
CLNT = 1
CLN = 1
CLL = 0
CLZ = 1
NELECT = 288.0

       N       E                     dE             d eps       ncg     rms          rms(c)
DAV:   7    -0.112628643968E+04    0.56222E-04   -0.92802E-04  2632   0.160E-01    0.228E-01
DAV:   8    -0.112628647151E+04   -0.31827E-04   -0.15017E-04  1392   0.537E-02
   1 F= -.11262865E+04 E0= -.11262865E+04  d E =-.741432E-21
the core state eigenenergies are
   1-  1s   -667.0112

       N       E                     dE             d eps       ncg     rms          rms(c)
DAV:  15    -0.130582450558E+04    0.11702E-03   -0.73127E-04  1888   0.118E-01    0.779E-02
DAV:  16    -0.130582450128E+04    0.42945E-05   -0.70882E-05  1064   0.337E-02
   1 F= -.13058245E+04 E0= -.13058245E+04  d E =-.141295E-11
```

VASP's list of core levels for the supercell without the hole has it at -667.0112 eV. So the hole adds (-1305.825) − (-1126.286) + (-667.011) + 0.666 = -845.883 eV to the level's depth.

A hole in Pb1's 4f shell, on a 2×2×2 mesh. The settings with the hole are below, and then the last cycles without it and with it.

```
ENCUT = 450
LREAL = Auto
NBANDS = 158
ISMEAR = 0
SIGMA = 0.03
NELECT = 300.0
METAGGA = R2SCAN
ICORELEVEL = 2
CLNT = 2
CLN = 4
CLL = 3
CLZ = 1

       N       E                     dE             d eps       ncg     rms          rms(c)
DAV:   7    -0.112585599262E+04   -0.25612E-04   -0.51062E-04  1996   0.811E-02    0.114E-01
DAV:   8    -0.112585599020E+04    0.24201E-05   -0.35946E-05  1166   0.362E-02
   1 F= -.11258560E+04 E0= -.11258560E+04  d E =-.368158E-24
the core state eigenenergies are
  33-  1s -88307.8728  2s -15833.1251  2p -13587.8998  3s  -3816.0664  3p  -3170.6267
       3d  -2514.4771  4s   -870.7939  4p   -658.1972  4d   -411.9704  4f   -140.1001
       5p    -84.7115  5p    -84.7115

       N       E                     dE             d eps       ncg     rms          rms(c)
DAV:  12    -0.139703385665E+04    0.59816E-04   -0.14517E-03  2062   0.174E-01    0.988E-02
DAV:  13    -0.139703381905E+04    0.37598E-04   -0.20065E-04  1676   0.978E-02
   1 F= -.13970338E+04 E0= -.13970338E+04  d E =-.126634E-55
```

VASP's list of core levels for the supercell without the hole has it at -140.1001 eV. So the hole adds (-1397.034) − (-1125.856) + (-140.100) + 0.666 = -410.612 eV to the level's depth.

| Site | Depth (eV) | Hole taken from | What it adds (eV) | Sum (eV) |
| --- | --- | --- | --- | --- |
| F1 | 667.511 | F1 | -845.926 | -178.415 |
| F2 | 667.791 | F2 | -845.883 | -178.093 |
| Pb1 | 141.125 | Pb1 | -410.612 | -269.487 |

### NaMnF4, a competing phase

Within 0.02 Å its space group is P21/c, and its cell of 12 atoms has these vectors in Å, which fix x, y and z: a₁ = (0.0000, 4.8716, 0.0000); a₂ = (-1.8398, 0.0000, 5.4469); a₃ = (5.6750, 0.0000, -0.0157). Each atom's number in VASP's tables for this cell (a supercell has its own), its site and its fractional coordinates are:

(This output is printed above, under “Field gradients and hyperfine fields at the nuclei of Na4MnSiPt2Pb4CSeF36, polymorph F1”.)

(This table is printed above, under “Field gradients and hyperfine fields at the nuclei of Na4MnSiPt2Pb4CSeF36, polymorph F1”.)

The ground state in r²SCAN+U, on a 5×4×4 mesh, where the highest filled level is at 0.1557 and the lowest empty one at 2.6041 eV. Its core levels, by atom, are:

```
       N       E                     dE             d eps       ncg     rms          rms(c)
DAV:  18    -0.984518587389E+02    0.87799E-06   -0.25338E-06  5328   0.318E-02
   1 F= -.98451859E+02 E0= -.98451859E+02  d E =-.669865E-18  mag=     8.0000

the core state eigenenergies are
   1-  1s   -667.9457
   2-  1s   -667.9457
   3-  1s   -667.9457
   4-  1s   -667.9457
   5-  1s   -668.3448
   6-  1s   -668.3448
   7-  1s   -668.3448
   8-  1s   -668.3448
   9-  1s  -1044.0087  2s    -53.2345
  10-  1s  -1044.0087  2s    -53.2345
  11-  1s  -6474.5790  2s   -753.6211  2p   -640.7277
  12-  1s  -6474.5790  2s   -753.6211  2p   -640.7277
```

The ground state in LAK+U, on a 5×4×4 mesh, where the highest filled level is at 0.0483 and the lowest empty one at 2.7386 eV. Its core levels, by atom, are:

```
       N       E                     dE             d eps       ncg     rms          rms(c)
DAV:  22    -0.491345398090E+02    0.11018E-05   -0.14215E-06  5304   0.301E-02
   1 F= -.49134540E+02 E0= -.49134540E+02  d E =-.670231E-11  mag=     8.0000

the core state eigenenergies are
   1-  1s   -668.9020
   2-  1s   -668.9020
   3-  1s   -668.9020
   4-  1s   -668.9020
   5-  1s   -669.3087
   6-  1s   -669.3087
   7-  1s   -669.3087
   8-  1s   -669.3087
   9-  1s  -1045.6178  2s    -54.8023
  10-  1s  -1045.6178  2s    -54.8023
  11-  1s  -6484.2593  2s   -758.1285  2p   -645.7625
  12-  1s  -6484.2593  2s   -758.1285  2p   -645.7625
```

A level's depth is the highest filled level less its own energy:

| Site | Shell | Depth in r²SCAN (eV) | Depth in LAK (eV) |
| --- | --- | --- | --- |
| F1 | 1s | 668.101 | 668.950 |
| F2 | 1s | 668.500 | 669.357 |
| Na1 | 1s | 1044.164 | 1045.666 |
| Mn1 | 2p | 640.883 | 645.811 |

Its holes are made in a supercell of 72 atoms, in which a hole's images lie at least 9.7 Å away. The electron leaves the cell, whose charge a uniform background cancels.

The charge's images are screened by the electrons' permittivity, which r²SCAN gives, for independent particles, at zero frequency and on a 6×5×5 mesh, as:

```
  frequency dependent      REAL DIELECTRIC FUNCTION (independent particle, no local field effects) density-density
     E(ev)        X           Y           Z          XY          YZ          ZX
  --------------------------------------------------------------------------------------------------------------
    0.000000    2.538662    2.440470    2.350826    0.000000    0.000000   -0.020099
```

With it, Ewald's sum for a point charge in this supercell gives 0.875 eV, which the images have taken off the hole's energy and is added back.

A hole in F1's 1s shell, on a 3×3×2 mesh, with a net moment of 48 μB before it. The net moment is held, since making a hole flips no spin. The settings with the hole are below, and then the last cycles without it and with it.

```
ENCUT = 450
LREAL = Auto
NBANDS = 299
ISMEAR = 0
SIGMA = 0.03
ISPIN = 2
LDAU = True
LDAUL = -1 -1 -1 2
LDAUU = 0.0 0.0 0.0 2.5
METAGGA = R2SCAN
ICORELEVEL = 2
CLNT = 1
CLN = 1
CLL = 0
CLZ = 1
NELECT = 528.0
NUPDOWN = 48

       N       E                     dE             d eps       ncg     rms          rms(c)
DAV:  18    -0.591800829633E+03   -0.10833E-03   -0.10130E-03 13740   0.167E-01    0.397E-02
DAV:  19    -0.591800864728E+03   -0.35096E-04   -0.70538E-05  8310   0.912E-02
   1 F= -.59180086E+03 E0= -.59180086E+03  d E =-.122171E-81  mag=    48.0001
the core state eigenenergies are
   1-  1s   -668.5834

       N       E                     dE             d eps       ncg     rms          rms(c)
DAV:  14    -0.768935715702E+03    0.20894E-04   -0.10035E-03 14805   0.201E-01    0.437E-02
DAV:  15    -0.768935762257E+03   -0.46556E-04   -0.10700E-04  8940   0.166E-01
   1 F= -.76893576E+03 E0= -.76893576E+03  d E =-.451936E-16  mag=    48.0000
```

VASP's list of core levels for the supercell without the hole has it at -668.5834 eV. So the hole adds (-768.936) − (-591.801) + (-668.583) + 0.875 = -844.844 eV to the level's depth.

A hole in F2's 1s shell, on a 3×3×2 mesh, with a net moment of 48 μB before it. The net moment is held, since making a hole flips no spin. The settings with the hole are below, and then the last cycles without it and with it.

```
ENCUT = 450
LREAL = Auto
NBANDS = 299
ISMEAR = 0
SIGMA = 0.03
ISPIN = 2
LDAU = True
LDAUL = -1 -1 -1 2
LDAUU = 0.0 0.0 0.0 2.5
METAGGA = R2SCAN
ICORELEVEL = 2
CLNT = 1
CLN = 1
CLL = 0
CLZ = 1
NELECT = 528.0
NUPDOWN = 48

       N       E                     dE             d eps       ncg     rms          rms(c)
DAV:  18    -0.591794413388E+03   -0.11592E-03   -0.10558E-03 14115   0.178E-01    0.427E-02
DAV:  19    -0.591794447379E+03   -0.33992E-04   -0.79692E-05  8550   0.869E-02
   1 F= -.59179445E+03 E0= -.59179445E+03  d E =-.105871E-17  mag=    48.0000
the core state eigenenergies are
   1-  1s   -668.9869

       N       E                     dE             d eps       ncg     rms          rms(c)
DAV:  14    -0.768613483700E+03    0.26066E-04   -0.88991E-04 12420   0.247E-01    0.369E-02
DAV:  15    -0.768613533908E+03   -0.50209E-04   -0.66910E-04 12975   0.133E-01
   1 F= -.76861353E+03 E0= -.76861353E+03  d E =-.364676E-40  mag=    48.0000
```

VASP's list of core levels for the supercell without the hole has it at -668.9869 eV. So the hole adds (-768.614) − (-591.794) + (-668.987) + 0.875 = -844.931 eV to the level's depth.

A hole in Na1's 1s shell, on a 3×3×2 mesh, with a net moment of 48 μB before it. The net moment is held, since making a hole flips no spin. The settings with the hole are below, and then the last cycles without it and with it.

```
ENCUT = 450
LREAL = Auto
NBANDS = 302
ISMEAR = 0
SIGMA = 0.03
ISPIN = 2
LDAU = True
LDAUL = -1 -1 -1 2
LDAUU = 0.0 0.0 0.0 2.5
NELECT = 534.0
METAGGA = R2SCAN
ICORELEVEL = 2
CLNT = 2
CLN = 1
CLL = 0
CLZ = 1
NUPDOWN = 48

       N       E                     dE             d eps       ncg     rms          rms(c)
DAV:  17    -0.591707488007E+03   -0.11592E-03   -0.97454E-05  9345   0.129E-01    0.307E-02
DAV:  18    -0.591707527476E+03   -0.39468E-04   -0.32902E-04 10515   0.111E-01
   1 F= -.59170753E+03 E0= -.59170753E+03  d E =-.272709E-73  mag=    48.0002
the core state eigenenergies are
  49-  1s  -1044.3695  2s    -53.5900

       N       E                     dE             d eps       ncg     rms          rms(c)
DAV:  11    -0.775603144433E+03   -0.12337E-03   -0.12773E-03 15735   0.260E-01    0.502E-02
DAV:  12    -0.775603139107E+03    0.53255E-05   -0.48890E-04 13635   0.127E-01
   1 F= -.77560314E+03 E0= -.77560314E+03  d E =-.152112E-24  mag=    48.0000
```

VASP's list of core levels for the supercell without the hole has it at -1044.3695 eV. So the hole adds (-775.603) − (-591.708) + (-1044.370) + 0.875 = -1227.391 eV to the level's depth.

A hole in Mn1's 2p shell, on a 3×3×2 mesh, with a net moment of 48 μB before it. The atom's own moment goes from 3.30 to 3.97 μB. The net moment is held, since making a hole flips no spin. The hole pulls an empty level down to the valence top or below it, and the gap, which is negative if an empty level of one spin lies under a filled one of the other, goes from 2.44 to 0.02 eV. Electrons flow into that level, and the charge may spread. The settings with the hole are below, and then the last cycles without it and with it.

```
ENCUT = 450
LREAL = Auto
NBANDS = 299
ISMEAR = 0
SIGMA = 0.1
ISPIN = 2
LDAU = True
LDAUL = -1 -1 2 2
LDAUU = 0.0 0.0 2.5 2.5
METAGGA = R2SCAN
ICORELEVEL = 2
CLNT = 3
CLN = 2
CLL = 1
CLZ = 1
NELECT = 528.0
NUPDOWN = 48

       N       E                     dE             d eps       ncg     rms          rms(c)
DAV:  18    -0.591826783727E+03   -0.10194E-03   -0.89692E-04 11112   0.240E-01    0.250E-02
DAV:  19    -0.591826838489E+03   -0.54761E-04   -0.11003E-04  8616   0.116E-01
   1 F= -.59182684E+03 E0= -.59182684E+03  d E =-.775523E-13  mag=    48.0002
the core state eigenenergies are
  61-  1s  -6474.8981  2s   -753.9612  2p   -641.0646

       N       E                     dE             d eps       ncg     rms          rms(c)
DAV:  53    -0.979049750404E+03   -0.67085E-04   -0.11057E-03 18292   0.311E-01    0.984E-02
DAV:  54    -0.979049709267E+03    0.41137E-04   -0.20287E-04  9460   0.138E-01
   1 F= -.97904971E+03 E0= -.97903188E+03  d E =-.356617E-01  mag=    48.0000
```

VASP's list of core levels for the supercell without the hole has it at -641.0646 eV. So the hole adds (-979.032) − (-591.827) + (-641.065) + 0.875 = -1027.395 eV to the level's depth.

| Site | Depth (eV) | Hole taken from | What it adds (eV) | Sum (eV) |
| --- | --- | --- | --- | --- |
| F1 | 668.101 | F1 | -844.844 | -176.742 |
| F2 | 668.500 | F2 | -844.931 | -176.431 |
| Na1 | 1044.164 | Na1 | -1227.391 | -183.226 |
| Mn1 | 640.883 | Mn1 | -1027.395 | -386.512 |

### CF4, a competing phase

Within 0.02 Å its space group is C2/c, and its cell of 10 atoms has these vectors in Å, which fix x, y and z: a₁ = (0.0000, -4.1242, 0.0000); a₂ = (-4.0919, 2.0621, 0.0196); a₃ = (0.0147, 2.0621, -7.0285). Each atom's number in VASP's tables for this cell (a supercell has its own), its site and its fractional coordinates are:

(This output is printed above, under “Field gradients and hyperfine fields at the nuclei of Na4MnSiPt2Pb4CSeF36, polymorph F1”.)

| Site | Atoms in the cell | Neighbours (within 1.2 times either atom's nearest, as they are or scaled by covalent radii, with no atom but hydrogen between; a cation among anions lists only those) |
| --- | --- | --- |
| C1 | 2 | 4 F at 1.33 Å |
| F1 | 4 | 1 C at 1.33 Å |
| F2 | 4 | 1 C at 1.33 Å |

The ground state in r²SCAN, on a 7×6×4 mesh, where the highest filled level is at -3.9189 and the lowest empty one at 6.6871 eV. Its core levels, by atom, are:

```
       N       E                     dE             d eps       ncg     rms          rms(c)
DAV:   8    -0.646946300316E+02    0.18214E-06   -0.12047E-06  5848   0.206E-02
   1 F= -.64694630E+02 E0= -.64694630E+02  d E =-.134588E-13

the core state eigenenergies are
   1-  1s   -281.3397
   2-  1s   -281.3397
   3-  1s   -670.9866
   4-  1s   -670.9866
   5-  1s   -670.9866
   6-  1s   -670.9866
   7-  1s   -670.9931
   8-  1s   -670.9931
   9-  1s   -670.9931
  10-  1s   -670.9931
```

The ground state in LAK, on a 7×6×4 mesh, where the highest filled level is at -3.9686 and the lowest empty one at 6.2826 eV. Its core levels, by atom, are:

```
       N       E                     dE             d eps       ncg     rms          rms(c)
DAV:   8    -0.498811093073E+02   -0.77609E-06   -0.32931E-06  6536   0.187E-02
   1 F= -.49881109E+02 E0= -.49881109E+02  d E =-.747043E-13

the core state eigenenergies are
   1-  1s   -281.5829
   2-  1s   -281.5829
   3-  1s   -672.0517
   4-  1s   -672.0517
   5-  1s   -672.0517
   6-  1s   -672.0517
   7-  1s   -672.0594
   8-  1s   -672.0594
   9-  1s   -672.0594
  10-  1s   -672.0594
```

A level's depth is the highest filled level less its own energy:

| Site | Shell | Depth in r²SCAN (eV) | Depth in LAK (eV) |
| --- | --- | --- | --- |
| C1 | 1s | 277.421 | 277.614 |
| F1 | 1s | 667.068 | 668.083 |
| F2 | 1s | 667.074 | 668.091 |

Its holes are made in a supercell of 60 atoms, in which a hole's images lie at least 9.2 Å away. The electron leaves the cell, whose charge a uniform background cancels.

The charge's images are screened by the electrons' permittivity, which r²SCAN gives, for independent particles, at zero frequency and on a 6×5×3 mesh, as:

```
  frequency dependent      REAL DIELECTRIC FUNCTION (independent particle, no local field effects) density-density
     E(ev)        X           Y           Z          XY          YZ          ZX
  --------------------------------------------------------------------------------------------------------------
    0.000000    1.824187    1.822403    1.822670   -0.000000   -0.000000    0.002708
```

With it, Ewald's sum for a point charge in this supercell gives 1.270 eV, which the images have taken off the hole's energy and is added back.

A hole in C1's 1s shell, on a 2×2×2 mesh. The settings with the hole are below, and then the last cycles without it and with it.

```
ENCUT = 450
LREAL = Auto
NBANDS = 201
ISMEAR = 0
SIGMA = 0.03
METAGGA = R2SCAN
ICORELEVEL = 2
CLNT = 1
CLN = 1
CLL = 0
CLZ = 1
NELECT = 384.0

       N       E                     dE             d eps       ncg     rms          rms(c)
DAV:   7    -0.382958163001E+03   -0.92726E-04   -0.20234E-04  2304   0.400E-02    0.550E-03
DAV:   8    -0.382958204148E+03   -0.41146E-04   -0.14536E-05  1824   0.178E-02
   1 F= -.38295820E+03 E0= -.38295820E+03  d E =-.255652E-27
the core state eigenenergies are
   1-  1s   -282.3420

       N       E                     dE             d eps       ncg     rms          rms(c)
DAV:  12    -0.420627721458E+03   -0.11595E-03   -0.10685E-03  3240   0.118E-01    0.595E-02
DAV:  13    -0.420627703166E+03    0.18293E-04   -0.47383E-04  3096   0.695E-02
   1 F= -.42062770E+03 E0= -.42062770E+03  d E =-.954257E-33
```

VASP's list of core levels for the supercell without the hole has it at -282.3420 eV. So the hole adds (-420.628) − (-382.958) + (-282.342) + 1.270 = -318.742 eV to the level's depth.

A hole in F2's 1s shell, on a 2×2×2 mesh. The settings with the hole are below, and then the last cycles without it and with it.

```
ENCUT = 450
LREAL = Auto
NBANDS = 201
ISMEAR = 0
SIGMA = 0.03
METAGGA = R2SCAN
ICORELEVEL = 2
CLNT = 2
CLN = 1
CLL = 0
CLZ = 1
NELECT = 384.0

       N       E                     dE             d eps       ncg     rms          rms(c)
DAV:   7    -0.382964993201E+03   -0.11357E-03   -0.15046E-04  2080   0.363E-02    0.605E-03
DAV:   8    -0.382965039110E+03   -0.45909E-04   -0.15478E-05  1824   0.214E-02
   1 F= -.38296504E+03 E0= -.38296504E+03  d E =-.627863E-27
the core state eigenenergies are
  13-  1s   -672.2071

       N       E                     dE             d eps       ncg     rms          rms(c)
DAV:  11    -0.555545210829E+03    0.73615E-04   -0.11604E-03  3632   0.110E-01    0.450E-02
DAV:  12    -0.555545191622E+03    0.19207E-04   -0.80703E-05  2200   0.378E-02
   1 F= -.55554519E+03 E0= -.55554519E+03  d E =-.188142E-15
```

VASP's list of core levels for the supercell without the hole has it at -672.2071 eV. So the hole adds (-555.545) − (-382.965) + (-672.207) + 1.270 = -843.518 eV to the level's depth.

| Site | Depth (eV) | Hole taken from | What it adds (eV) | Sum (eV) |
| --- | --- | --- | --- | --- |
| C1 | 277.421 | C1 | -318.742 | -41.321 |
| F1 | 667.068 | F2 | -843.518 | -176.450 |
| F2 | 667.074 | F2 | -843.518 | -176.444 |

### Na2PtF6, a competing phase

Within 0.02 Å its space group is P321, and its cell of 27 atoms has these vectors in Å, which fix x, y and z: a₁ = (0.0000, 0.0000, 5.0096); a₂ = (9.2400, 0.0000, 0.0000); a₃ = (-4.6200, 8.0020, 0.0000). Each atom's number in VASP's tables for this cell (a supercell has its own), its site and its fractional coordinates are:

(This output is printed above, under “Field gradients and hyperfine fields at the nuclei of Na4MnSiPt2Pb4CSeF36, polymorph F1”.)

(This table is printed above, under “Field gradients and hyperfine fields at the nuclei of Na4MnSiPt2Pb4CSeF36, polymorph F1”.)

The ground state in r²SCAN, on a 5×3×3 mesh, where the highest filled level is at -0.7229 and the lowest empty one at 2.6145 eV. Its core levels, by atom, are:

```
       N       E                     dE             d eps       ncg     rms          rms(c)
DAV:  10    -0.293906630135E+03   -0.47638E-06   -0.49234E-07  1832   0.692E-03
   1 F= -.29390663E+03 E0= -.29390663E+03  d E =-.519885E-22

the core state eigenenergies are
   1-  1s   -669.0834
   2-  1s   -669.0834
   3-  1s   -669.0834
   4-  1s   -669.0834
   5-  1s   -669.0834
   6-  1s   -669.0834
   7-  1s   -669.0003
   8-  1s   -669.0003
   9-  1s   -669.0003
  10-  1s   -669.0003
  11-  1s   -669.0003
  12-  1s   -669.0003
  13-  1s   -668.9887
  14-  1s   -668.9887
  15-  1s   -668.9887
  16-  1s   -668.9887
  17-  1s   -668.9887
  18-  1s   -668.9887
  19-  1s  -1044.6992  2s    -53.9028
  20-  1s  -1044.6992  2s    -53.9028
  21-  1s  -1044.6992  2s    -53.9028
  22-  1s  -1044.5601  2s    -53.8019
  23-  1s  -1044.5601  2s    -53.8019
  24-  1s  -1044.5601  2s    -53.8019
  25-  1s -78609.9567  2s -13851.6040  2p -12012.6423  3s  -3272.7793  3p  -2735.7035
       3d  -2155.0709  4s   -714.3684  4p   -537.2122  4d   -321.7491  4f    -81.9046
  26-  1s -78609.9017  2s -13851.5476  2p -12012.5860  3s  -3272.7213  3p  -2735.6455
       3d  -2155.0130  4s   -714.3075  4p   -537.1510  4d   -321.6876  4f    -81.8425
  27-  1s -78609.9017  2s -13851.5476  2p -12012.5860  3s  -3272.7213  3p  -2735.6455
       3d  -2155.0130  4s   -714.3075  4p   -537.1510  4d   -321.6876  4f    -81.8425
```

The ground state in LAK, on a 5×3×3 mesh, where the highest filled level is at -0.8091 and the lowest empty one at 2.6872 eV. Its core levels, by atom, are:

```
       N       E                     dE             d eps       ncg     rms          rms(c)
DAV:  11     0.665693805765E+02   -0.28059E-05   -0.16995E-07  1832   0.378E-03
   1 F= 0.66569381E+02 E0= 0.66569381E+02  d E =-.296939E-47

the core state eigenenergies are
   1-  1s   -670.0668
   2-  1s   -670.0668
   3-  1s   -670.0668
   4-  1s   -670.0668
   5-  1s   -670.0668
   6-  1s   -670.0668
   7-  1s   -669.9829
   8-  1s   -669.9829
   9-  1s   -669.9829
  10-  1s   -669.9829
  11-  1s   -669.9829
  12-  1s   -669.9829
  13-  1s   -669.9723
  14-  1s   -669.9723
  15-  1s   -669.9723
  16-  1s   -669.9723
  17-  1s   -669.9723
  18-  1s   -669.9723
  19-  1s  -1046.3201  2s    -55.4920
  20-  1s  -1046.3201  2s    -55.4920
  21-  1s  -1046.3201  2s    -55.4920
  22-  1s  -1046.2150  2s    -55.4077
  23-  1s  -1046.2150  2s    -55.4077
  24-  1s  -1046.2150  2s    -55.4077
  25-  1s -78644.3676  2s -13873.1291  2p -12036.3084  3s  -3282.4660  3p  -2745.9470
       3d  -2166.6287  4s   -719.0754  4p   -541.8779  4d   -326.4451  4f    -85.9262
  26-  1s -78644.3127  2s -13873.0730  2p -12036.2524  3s  -3282.4083  3p  -2745.8893
       3d  -2166.5712  4s   -719.0151  4p   -541.8173  4d   -326.3842  4f    -85.8647
  27-  1s -78644.3127  2s -13873.0730  2p -12036.2524  3s  -3282.4083  3p  -2745.8893
       3d  -2166.5712  4s   -719.0151  4p   -541.8173  4d   -326.3842  4f    -85.8647
```

A level's depth is the highest filled level less its own energy:

| Site | Shell | Depth in r²SCAN (eV) | Depth in LAK (eV) |
| --- | --- | --- | --- |
| F1 | 1s | 668.361 | 669.258 |
| F2 | 1s | 668.277 | 669.174 |
| F3 | 1s | 668.266 | 669.163 |
| Na1 | 1s | 1043.976 | 1045.511 |
| Na2 | 1s | 1043.837 | 1045.406 |
| Pt1 | 4f | 81.182 | 85.117 |
| Pt2 | 4f | 81.120 | 85.056 |

Its holes are made in a supercell of 54 atoms, in which a hole's images lie at least 9.2 Å away. The electron leaves the cell, whose charge a uniform background cancels.

The charge's images are screened by the electrons' permittivity, which r²SCAN gives, for independent particles, at zero frequency and on a 4×3×3 mesh, as:

```
  frequency dependent      REAL DIELECTRIC FUNCTION (independent particle, no local field effects) density-density
     E(ev)        X           Y           Z
  ------------------------------------------------
    0.000000    2.544471    2.544471    2.455077
```

Only the diagonal is shown and used.

With it, Ewald's sum for a point charge in this supercell gives 0.912 eV, which the images have taken off the hole's energy and is added back.

A hole in F2's 1s shell, on a 2×2×2 mesh. The settings with the hole are below, and then the last cycles without it and with it.

```
ENCUT = 450
LREAL = Auto
NBANDS = 171
ISMEAR = 0
SIGMA = 0.03
METAGGA = R2SCAN
ICORELEVEL = 2
CLNT = 1
CLN = 1
CLL = 0
CLZ = 1
NELECT = 324.0

       N       E                     dE             d eps       ncg     rms          rms(c)
DAV:   5    -0.588239187038E+03    0.14988E-03   -0.30482E-03  2952   0.214E-01    0.921E-02
DAV:   6    -0.588239189728E+03   -0.26898E-05   -0.31885E-04  2592   0.661E-02
   1 F= -.58823919E+03 E0= -.58823919E+03  d E =-.114338E-23
the core state eigenenergies are
   1-  1s   -669.5136

       N       E                     dE             d eps       ncg     rms          rms(c)
DAV:  12    -0.764677211834E+03   -0.92881E-04   -0.39676E-04  2680   0.809E-02    0.472E-02
DAV:  13    -0.764677226537E+03   -0.14704E-04   -0.92402E-05  1688   0.486E-02
   1 F= -.76467723E+03 E0= -.76467723E+03  d E =-.205918E-24
```

VASP's list of core levels for the supercell without the hole has it at -669.5136 eV. So the hole adds (-764.677) − (-588.239) + (-669.514) + 0.912 = -845.040 eV to the level's depth.

A hole in Na1's 1s shell, on a 2×2×2 mesh. The settings with the hole are below, and then the last cycles without it and with it.

```
ENCUT = 450
LREAL = Auto
NBANDS = 174
ISMEAR = 0
SIGMA = 0.03
NELECT = 330.0
METAGGA = R2SCAN
ICORELEVEL = 2
CLNT = 2
CLN = 1
CLL = 0
CLZ = 1

       N       E                     dE             d eps       ncg     rms          rms(c)
DAV:   5    -0.588159665096E+03    0.36807E-03   -0.39317E-03  2328   0.233E-01    0.947E-02
DAV:   6    -0.588159615618E+03    0.49478E-04   -0.46811E-04  2192   0.761E-02
   1 F= -.58815962E+03 E0= -.58815962E+03  d E =-.762452E-23
the core state eigenenergies are
  37-  1s  -1044.9256  2s    -54.1272

       N       E                     dE             d eps       ncg     rms          rms(c)
DAV:  10    -0.771517500272E+03   -0.31578E-03   -0.23406E-03  2536   0.201E-01    0.682E-02
DAV:  11    -0.771517482279E+03    0.17994E-04   -0.37424E-04  2120   0.810E-02
   1 F= -.77151748E+03 E0= -.77151748E+03  d E =-.949875E-19
```

VASP's list of core levels for the supercell without the hole has it at -1044.9256 eV. So the hole adds (-771.517) − (-588.160) + (-1044.926) + 0.912 = -1227.371 eV to the level's depth.

A hole in Na2's 1s shell, on a 2×2×2 mesh. The settings with the hole are below, and then the last cycles without it and with it.

```
ENCUT = 450
LREAL = Auto
NBANDS = 174
ISMEAR = 0
SIGMA = 0.03
NELECT = 330.0
METAGGA = R2SCAN
ICORELEVEL = 2
CLNT = 2
CLN = 1
CLL = 0
CLZ = 1

       N       E                     dE             d eps       ncg     rms          rms(c)
DAV:   5    -0.588123972414E+03    0.46209E-03   -0.42587E-03  3216   0.243E-01    0.915E-02
DAV:   6    -0.588123966144E+03    0.62704E-05   -0.44394E-04  2856   0.733E-02
   1 F= -.58812397E+03 E0= -.58812397E+03  d E =-.554069E-23
the core state eigenenergies are
  37-  1s  -1044.7938  2s    -54.0336

       N       E                     dE             d eps       ncg     rms          rms(c)
DAV:  12    -0.771689006113E+03    0.86086E-04   -0.40546E-04  2932   0.993E-02    0.422E-02
DAV:  13    -0.771688982203E+03    0.23909E-04   -0.32546E-04  2912   0.736E-02
   1 F= -.77168898E+03 E0= -.77168898E+03  d E =-.117249E-14
```

VASP's list of core levels for the supercell without the hole has it at -1044.7938 eV. So the hole adds (-771.689) − (-588.124) + (-1044.794) + 0.912 = -1227.447 eV to the level's depth.

A hole in Pt1's 4f shell, on a 2×2×2 mesh. The hole pulls an empty level down to the valence top or below it, and the gap, which is negative if an empty level of one spin lies under a filled one of the other, goes from 3.25 to 0.08 eV. Electrons flow into that level, and the charge may spread. The settings with the hole are below, and then the last cycles without it and with it.

```
ENCUT = 450
LREAL = Auto
NBANDS = 175
ISMEAR = 0
SIGMA = 0.03
NELECT = 332.0
METAGGA = R2SCAN
ICORELEVEL = 2
CLNT = 3
CLN = 4
CLL = 3
CLZ = 1

       N       E                     dE             d eps       ncg     rms          rms(c)
DAV:   5    -0.588370350246E+03   -0.89433E-04   -0.96077E-04  2507   0.114E-01    0.164E-01
DAV:   6    -0.588370350725E+03   -0.47849E-06   -0.35009E-04  2136   0.614E-02
   1 F= -.58837035E+03 E0= -.58837035E+03  d E =-.332655E-42
the core state eigenenergies are
  49-  1s -78610.2780  2s -13851.9224  2p -12012.9612  3s  -3273.0897  3p  -2736.0138
       3d  -2155.3823  4s   -714.6667  4p   -537.5092  4d   -322.0447  4f    -82.1975

       N       E                     dE             d eps       ncg     rms          rms(c)
DAV:  35    -0.918571680663E+03   -0.50121E-03   -0.11981E-03  1832   0.737E-02    0.147E+00
DAV:  36    -0.918571648567E+03    0.32097E-04   -0.29669E-04  1400   0.360E-02
   1 F= -.91857165E+03 E0= -.91857099E+03  d E =-.131794E-02
```

VASP's list of core levels for the supercell without the hole has it at -82.1975 eV. So the hole adds (-918.571) − (-588.370) + (-82.198) + 0.912 = -411.486 eV to the level's depth.

| Site | Depth (eV) | Hole taken from | What it adds (eV) | Sum (eV) |
| --- | --- | --- | --- | --- |
| F1 | 668.361 | F2 | -845.040 | -176.679 |
| F2 | 668.277 | F2 | -845.040 | -176.762 |
| F3 | 668.266 | F2 | -845.040 | -176.774 |
| Na1 | 1043.976 | Na1 | -1227.371 | -183.395 |
| Na2 | 1043.837 | Na2 | -1227.447 | -183.610 |
| Pt1 | 81.182 | Pt1 | -411.486 | -330.304 |
| Pt2 | 81.120 | Pt1 | -411.486 | -330.366 |

### PbSeF6, a competing phase

Within 0.02 Å its space group is P21/c, and its cell of 32 atoms has these vectors in Å, which fix x, y and z: a₁ = (-4.5454, 0.0000, -0.0211); a₂ = (1.7431, 0.0000, -8.1087); a₃ = (0.0000, -12.2635, 0.0000). Each atom's number in VASP's tables for this cell (a supercell has its own), its site and its fractional coordinates are:

(This output is printed above, under “Field gradients and hyperfine fields at the nuclei of Na4MnSiPt2Pb4CSeF36, polymorph F1”.)

(This table is printed above, under “Field gradients and hyperfine fields at the nuclei of Na4MnSiPt2Pb4CSeF36, polymorph F1”.)

The ground state in r²SCAN, on a 5×3×2 mesh, where the highest filled level is at -0.0864 and the lowest empty one at 5.0442 eV. Its core levels, by atom, are:

```
       N       E                     dE             d eps       ncg     rms          rms(c)
DAV:   7    -0.423229193834E+03    0.11976E-06   -0.61436E-05  6792   0.462E-02
   1 F= -.42322919E+03 E0= -.42322919E+03  d E =-.149158E-36

the core state eigenenergies are
   1-  1s   -669.3374
   2-  1s   -669.3374
   3-  1s   -669.3374
   4-  1s   -669.3374
   5-  1s   -668.0590
   6-  1s   -668.0590
   7-  1s   -668.0590
   8-  1s   -668.0590
   9-  1s   -667.2516
  10-  1s   -667.2516
  11-  1s   -667.2516
  12-  1s   -667.2516
  13-  1s   -668.3323
  14-  1s   -668.3323
  15-  1s   -668.3323
  16-  1s   -668.3323
  17-  1s   -668.4137
  18-  1s   -668.4137
  19-  1s   -668.4137
  20-  1s   -668.4137
  21-  1s   -668.1644
  22-  1s   -668.1644
  23-  1s   -668.1644
  24-  1s   -668.1644
  25-  1s -12575.6815  2s  -1629.3512  2p  -1437.2854  3s   -221.1800  3p   -159.8582
       3d    -58.0432
  26-  1s -12575.6815  2s  -1629.3512  2p  -1437.2854  3s   -221.1800  3p   -159.8582
       3d    -58.0432
  27-  1s -12575.6815  2s  -1629.3512  2p  -1437.2854  3s   -221.1800  3p   -159.8582
       3d    -58.0432
  28-  1s -12575.6815  2s  -1629.3512  2p  -1437.2854  3s   -221.1800  3p   -159.8582
       3d    -58.0432
  29-  1s -88308.7324  2s -15833.9779  2p -13588.7528  3s  -3816.9141  3p  -3171.4743
       3d  -2515.3252  4s   -871.6340  4p   -659.0363  4d   -412.8087  4f   -140.9377
       5p    -85.5367  5p    -85.5367
  30-  1s -88308.7324  2s -15833.9779  2p -13588.7528  3s  -3816.9141  3p  -3171.4743
       3d  -2515.3252  4s   -871.6340  4p   -659.0363  4d   -412.8087  4f   -140.9377
       5p    -85.5367  5p    -85.5367
  31-  1s -88308.7324  2s -15833.9779  2p -13588.7528  3s  -3816.9141  3p  -3171.4743
       3d  -2515.3252  4s   -871.6340  4p   -659.0363  4d   -412.8087  4f   -140.9377
       5p    -85.5367  5p    -85.5367
  32-  1s -88308.7324  2s -15833.9779  2p -13588.7528  3s  -3816.9141  3p  -3171.4743
       3d  -2515.3252  4s   -871.6340  4p   -659.0363  4d   -412.8087  4f   -140.9377
       5p    -85.5367  5p    -85.5367
```

The ground state in LAK, on a 5×3×2 mesh, where the highest filled level is at 0.0180 and the lowest empty one at 5.2683 eV. Its core levels, by atom, are:

```
       N       E                     dE             d eps       ncg     rms          rms(c)
DAV:   9     0.173936732239E+03   -0.43964E-05   -0.44795E-06  2752   0.156E-02
   1 F= 0.17393673E+03 E0= 0.17393673E+03  d E =-.208981-113

the core state eigenenergies are
   1-  1s   -670.2890
   2-  1s   -670.2890
   3-  1s   -670.2890
   4-  1s   -670.2890
   5-  1s   -668.9537
   6-  1s   -668.9537
   7-  1s   -668.9537
   8-  1s   -668.9537
   9-  1s   -668.0779
  10-  1s   -668.0779
  11-  1s   -668.0779
  12-  1s   -668.0779
  13-  1s   -669.2499
  14-  1s   -669.2499
  15-  1s   -669.2499
  16-  1s   -669.2499
  17-  1s   -669.3443
  18-  1s   -669.3443
  19-  1s   -669.3443
  20-  1s   -669.3443
  21-  1s   -669.0717
  22-  1s   -669.0717
  23-  1s   -669.0717
  24-  1s   -669.0717
  25-  1s -12589.9400  2s  -1636.6423  2p  -1445.3838  3s   -224.7138  3p   -163.0962
       3d    -60.5274
  26-  1s -12589.9400  2s  -1636.6423  2p  -1445.3838  3s   -224.7138  3p   -163.0962
       3d    -60.5274
  27-  1s -12589.9400  2s  -1636.6423  2p  -1445.3838  3s   -224.7138  3p   -163.0962
       3d    -60.5274
  28-  1s -12589.9400  2s  -1636.6423  2p  -1445.3838  3s   -224.7138  3p   -163.0962
       3d    -60.5274
  29-  1s -88343.3248  2s -15856.3272  2p -13613.3410  3s  -3827.0782  3p  -3182.2354
       3d  -2527.4225  4s   -876.4320  4p   -663.7680  4d   -417.6528  4f   -145.3016
       5p    -87.0144  5p    -87.0144
  30-  1s -88343.3248  2s -15856.3272  2p -13613.3410  3s  -3827.0782  3p  -3182.2354
       3d  -2527.4225  4s   -876.4320  4p   -663.7680  4d   -417.6528  4f   -145.3016
       5p    -87.0144  5p    -87.0144
  31-  1s -88343.3248  2s -15856.3272  2p -13613.3410  3s  -3827.0782  3p  -3182.2354
       3d  -2527.4225  4s   -876.4320  4p   -663.7680  4d   -417.6528  4f   -145.3016
       5p    -87.0144  5p    -87.0144
  32-  1s -88343.3248  2s -15856.3272  2p -13613.3410  3s  -3827.0782  3p  -3182.2354
       3d  -2527.4225  4s   -876.4320  4p   -663.7680  4d   -417.6528  4f   -145.3016
       5p    -87.0144  5p    -87.0144
```

A level's depth is the highest filled level less its own energy:

| Site | Shell | Depth in r²SCAN (eV) | Depth in LAK (eV) |
| --- | --- | --- | --- |
| F1 | 1s | 669.251 | 670.307 |
| F2 | 1s | 667.973 | 668.972 |
| F3 | 1s | 667.165 | 668.096 |
| F4 | 1s | 668.246 | 669.268 |
| F5 | 1s | 668.327 | 669.362 |
| F6 | 1s | 668.078 | 669.090 |
| Se1 | 3d | 57.957 | 60.545 |
| Pb1 | 4f | 140.851 | 145.320 |

Its holes are made in a supercell of 64 atoms, in which a hole's images lie at least 8.6 Å away. The electron leaves the cell, whose charge a uniform background cancels.

The charge's images are screened by the electrons' permittivity, which r²SCAN gives, for independent particles, at zero frequency and on a 5×3×2 mesh, as:

```
  frequency dependent      REAL DIELECTRIC FUNCTION (independent particle, no local field effects) density-density
     E(ev)        X           Y           Z          XY          YZ          ZX
  --------------------------------------------------------------------------------------------------------------
    0.000000    3.058243    3.117502    3.035052    0.000000    0.000000    0.174795
```

With it, Ewald's sum for a point charge in this supercell gives 0.662 eV, which the images have taken off the hole's energy and is added back.

A hole in F1's 1s shell, on a 2×2×2 mesh. The settings with the hole are below, and then the last cycles without it and with it.

```
ENCUT = 450
LREAL = Auto
NBANDS = 218
ISMEAR = 0
SIGMA = 0.03
METAGGA = R2SCAN
ICORELEVEL = 2
CLNT = 1
CLN = 1
CLL = 0
CLZ = 1
NELECT = 416.0

       N       E                     dE             d eps       ncg     rms          rms(c)
DAV:   8    -0.848979754920E+03    0.68199E-04   -0.14519E-04  2280   0.420E-02    0.497E-02
DAV:   9    -0.848979765844E+03   -0.10923E-04   -0.11873E-04  1998   0.494E-02
   1 F= -.84897977E+03 E0= -.84897977E+03  d E =-.764208E-27
the core state eigenenergies are
   1-  1s   -669.7943

       N       E                     dE             d eps       ncg     rms          rms(c)
DAV:  15    -0.102511713533E+04    0.18602E-03   -0.80789E-04  4176   0.146E-01    0.526E-02
DAV:  16    -0.102511714555E+04   -0.10218E-04   -0.39940E-04  3320   0.613E-02
   1 F= -.10251171E+04 E0= -.10251171E+04  d E =-.394517E-25
```

VASP's list of core levels for the supercell without the hole has it at -669.7943 eV. So the hole adds (-1025.117) − (-848.980) + (-669.794) + 0.662 = -845.270 eV to the level's depth.

A hole in F2's 1s shell, on a 2×2×2 mesh. The settings with the hole are below, and then the last cycles without it and with it.

```
ENCUT = 450
LREAL = Auto
NBANDS = 218
ISMEAR = 0
SIGMA = 0.03
METAGGA = R2SCAN
ICORELEVEL = 2
CLNT = 1
CLN = 1
CLL = 0
CLZ = 1
NELECT = 416.0

       N       E                     dE             d eps       ncg     rms          rms(c)
DAV:   8    -0.848949358983E+03    0.12734E-03   -0.28761E-04  3144   0.865E-02    0.496E-02
DAV:   9    -0.848949389518E+03   -0.30536E-04   -0.48404E-04  4206   0.971E-02
   1 F= -.84894939E+03 E0= -.84894939E+03  d E =-.197614E-14
the core state eigenenergies are
   1-  1s   -668.4958

       N       E                     dE             d eps       ncg     rms          rms(c)
DAV:  13    -0.102687040015E+04   -0.52497E-04   -0.18097E-03  3600   0.118E-01    0.117E-01
DAV:  14    -0.102687038221E+04    0.17948E-04   -0.73946E-05  2096   0.430E-02
   1 F= -.10268704E+04 E0= -.10268704E+04  d E =-.126664E-19
```

VASP's list of core levels for the supercell without the hole has it at -668.4958 eV. So the hole adds (-1026.870) − (-848.949) + (-668.496) + 0.662 = -845.755 eV to the level's depth.

A hole in F3's 1s shell, on a 2×2×2 mesh. The settings with the hole are below, and then the last cycles without it and with it.

```
ENCUT = 450
LREAL = Auto
NBANDS = 218
ISMEAR = 0
SIGMA = 0.03
METAGGA = R2SCAN
ICORELEVEL = 2
CLNT = 1
CLN = 1
CLL = 0
CLZ = 1
NELECT = 416.0

       N       E                     dE             d eps       ncg     rms          rms(c)
DAV:   9    -0.848940022514E+03   -0.40998E-04   -0.64529E-04  4172   0.932E-02    0.412E-02
DAV:  10    -0.848940021767E+03    0.74683E-06   -0.50783E-05  2008   0.400E-02
   1 F= -.84894002E+03 E0= -.84894002E+03  d E =-.285355E-16
the core state eigenenergies are
   1-  1s   -667.6555

       N       E                     dE             d eps       ncg     rms          rms(c)
DAV:  20    -0.102758011766E+04   -0.10786E-03   -0.18233E-03  4376   0.125E-01    0.161E-01
DAV:  21    -0.102758016019E+04   -0.42533E-04   -0.14501E-04  2176   0.535E-02
   1 F= -.10275802E+04 E0= -.10275802E+04  d E =-.841061E-11
```

VASP's list of core levels for the supercell without the hole has it at -667.6555 eV. So the hole adds (-1027.580) − (-848.940) + (-667.655) + 0.662 = -845.634 eV to the level's depth.

A hole in F4's 1s shell, on a 2×2×2 mesh. The settings with the hole are below, and then the last cycles without it and with it.

```
ENCUT = 450
LREAL = Auto
NBANDS = 218
ISMEAR = 0
SIGMA = 0.03
METAGGA = R2SCAN
ICORELEVEL = 2
CLNT = 1
CLN = 1
CLL = 0
CLZ = 1
NELECT = 416.0

       N       E                     dE             d eps       ncg     rms          rms(c)
DAV:   8    -0.848957292652E+03    0.11979E-03   -0.29437E-04  3056   0.812E-02    0.547E-02
DAV:   9    -0.848957316268E+03   -0.23616E-04   -0.53306E-04  4160   0.107E-01
   1 F= -.84895732E+03 E0= -.84895732E+03  d E =-.265515E-13
the core state eigenenergies are
   1-  1s   -668.7765

       N       E                     dE             d eps       ncg     rms          rms(c)
DAV:  13    -0.102649311420E+04    0.23258E-03   -0.29466E-03  4048   0.194E-01    0.199E-01
DAV:  14    -0.102649311989E+04   -0.56859E-05   -0.55530E-04  3656   0.894E-02
   1 F= -.10264931E+04 E0= -.10264931E+04  d E =-.983577E-15
```

VASP's list of core levels for the supercell without the hole has it at -668.7765 eV. So the hole adds (-1026.493) − (-848.957) + (-668.777) + 0.662 = -845.650 eV to the level's depth.

A hole in Se1's 3d shell, on a 2×2×2 mesh. The settings with the hole are below, and then the last cycles without it and with it.

```
ENCUT = 450
LREAL = Auto
NBANDS = 218
ISMEAR = 0
SIGMA = 0.03
METAGGA = R2SCAN
ICORELEVEL = 2
CLNT = 2
CLN = 3
CLL = 2
CLZ = 1
NELECT = 416.0

       N       E                     dE             d eps       ncg     rms          rms(c)
DAV:   7    -0.848996892172E+03   -0.64872E-05   -0.10956E-03  3800   0.946E-02    0.102E-01
DAV:   8    -0.848996834423E+03    0.57749E-04   -0.77509E-05  1984   0.286E-02
   1 F= -.84899683E+03 E0= -.84899683E+03  d E =-.174680E-22
the core state eigenenergies are
  49-  1s -12575.8717  2s  -1629.5449  2p  -1437.4786  3s   -221.3805  3p   -160.0590
       3d    -58.2449

       N       E                     dE             d eps       ncg     rms          rms(c)
DAV:  14    -0.890727080823E+03    0.21009E-03   -0.32815E-04  2912   0.133E-01    0.240E-02
DAV:  15    -0.890727043490E+03    0.37333E-04   -0.49507E-04  3256   0.982E-02
   1 F= -.89072704E+03 E0= -.89072704E+03  d E =-.161931E-19
```

VASP's list of core levels for the supercell without the hole has it at -58.2449 eV. So the hole adds (-890.727) − (-848.997) + (-58.245) + 0.662 = -99.313 eV to the level's depth.

A hole in Pb1's 4f shell, on a 2×2×2 mesh. The settings with the hole are below, and then the last cycles without it and with it.

```
ENCUT = 450
LREAL = Auto
NBANDS = 224
ISMEAR = 0
SIGMA = 0.03
NELECT = 428.0
METAGGA = R2SCAN
ICORELEVEL = 2
CLNT = 3
CLN = 4
CLL = 3
CLZ = 1

       N       E                     dE             d eps       ncg     rms          rms(c)
DAV:   7    -0.848528320114E+03   -0.43366E-04   -0.68163E-04  3688   0.956E-02    0.865E-02
DAV:   8    -0.848528282483E+03    0.37632E-04   -0.61444E-05  2176   0.416E-02
   1 F= -.84852828E+03 E0= -.84852828E+03  d E =-.276373E-12
the core state eigenenergies are
  57-  1s -88308.9059  2s -15834.1538  2p -13588.9286  3s  -3817.0934  3p  -3171.6537
       3d  -2515.5042  4s   -871.8184  4p   -659.2213  4d   -412.9940  4f   -141.1235
       5p    -85.7293  5p    -85.7293

       N       E                     dE             d eps       ncg     rms          rms(c)
DAV:  12    -0.111849308947E+04    0.34352E-03   -0.14548E-03  4680   0.182E-01    0.884E-02
DAV:  13    -0.111849307208E+04    0.17382E-04   -0.59494E-04  3928   0.897E-02
   1 F= -.11184931E+04 E0= -.11184931E+04  d E =-.547824E-42
```

VASP's list of core levels for the supercell without the hole has it at -141.1235 eV. So the hole adds (-1118.493) − (-848.528) + (-141.124) + 0.662 = -410.426 eV to the level's depth.

| Site | Depth (eV) | Hole taken from | What it adds (eV) | Sum (eV) |
| --- | --- | --- | --- | --- |
| F1 | 669.251 | F1 | -845.270 | -176.019 |
| F2 | 667.973 | F2 | -845.755 | -177.782 |
| F3 | 667.165 | F3 | -845.634 | -178.469 |
| F4 | 668.246 | F4 | -845.650 | -177.405 |
| F5 | 668.327 | F4 | -845.650 | -177.323 |
| F6 | 668.078 | F2 | -845.755 | -177.677 |
| Se1 | 57.957 | Se1 | -99.313 | -41.357 |
| Pb1 | 140.851 | Pb1 | -410.426 | -269.575 |

### SeF6, a competing phase

Within 0.02 Å its space group is Pnma, and its cell of 28 atoms has these vectors in Å, which fix x, y and z: a₁ = (0.0000, 0.0000, -4.7661); a₂ = (0.0000, -8.2284, 0.0000); a₃ = (-9.1279, 0.0000, 0.0000). Each atom's number in VASP's tables for this cell (a supercell has its own), its site and its fractional coordinates are:

(This output is printed above, under “Field gradients and hyperfine fields at the nuclei of Na4MnSiPt2Pb4CSeF36, polymorph F1”.)

(This table is printed above, under “Field gradients and hyperfine fields at the nuclei of Na4MnSiPt2Pb4CSeF36, polymorph F1”.)

The ground state in r²SCAN, on a 5×3×3 mesh, where the highest filled level is at -3.2335 and the lowest empty one at 1.9722 eV. Its core levels, by atom, are:

```
       N       E                     dE             d eps       ncg     rms          rms(c)
DAV:   8    -0.181192017240E+03    0.51230E-05   -0.12425E-06  1824   0.119E-02
   1 F= -.18119202E+03 E0= -.18119202E+03  d E =-.622283E-11

the core state eigenenergies are
   1-  1s   -670.2136
   2-  1s   -670.2136
   3-  1s   -670.2136
   4-  1s   -670.2136
   5-  1s   -670.2255
   6-  1s   -670.2255
   7-  1s   -670.2255
   8-  1s   -670.2255
   9-  1s   -670.2172
  10-  1s   -670.2172
  11-  1s   -670.2172
  12-  1s   -670.2172
  13-  1s   -670.2159
  14-  1s   -670.2159
  15-  1s   -670.2159
  16-  1s   -670.2159
  17-  1s   -670.2159
  18-  1s   -670.2159
  19-  1s   -670.2159
  20-  1s   -670.2159
  21-  1s   -670.2136
  22-  1s   -670.2136
  23-  1s   -670.2136
  24-  1s   -670.2136
  25-  1s -12578.5323  2s  -1632.0180  2p  -1439.9558  3s   -224.0812  3p   -162.7538
       3d    -60.9014
  26-  1s -12578.5323  2s  -1632.0180  2p  -1439.9558  3s   -224.0812  3p   -162.7538
       3d    -60.9014
  27-  1s -12578.5323  2s  -1632.0180  2p  -1439.9558  3s   -224.0812  3p   -162.7538
       3d    -60.9014
  28-  1s -12578.5323  2s  -1632.0180  2p  -1439.9558  3s   -224.0812  3p   -162.7538
       3d    -60.9014
```

The ground state in LAK, on a 5×3×3 mesh, where the highest filled level is at -3.2506 and the lowest empty one at 2.2152 eV. Its core levels, by atom, are:

```
       N       E                     dE             d eps       ncg     rms          rms(c)
DAV:   7    -0.232860026805E+02   -0.39848E-06   -0.26209E-05  2984   0.263E-02
   1 F= -.23286003E+02 E0= -.23286003E+02  d E =-.323736E-24

the core state eigenenergies are
   1-  1s   -671.2102
   2-  1s   -671.2102
   3-  1s   -671.2102
   4-  1s   -671.2102
   5-  1s   -671.2205
   6-  1s   -671.2205
   7-  1s   -671.2205
   8-  1s   -671.2205
   9-  1s   -671.2149
  10-  1s   -671.2149
  11-  1s   -671.2149
  12-  1s   -671.2149
  13-  1s   -671.2096
  14-  1s   -671.2096
  15-  1s   -671.2096
  16-  1s   -671.2096
  17-  1s   -671.2096
  18-  1s   -671.2096
  19-  1s   -671.2096
  20-  1s   -671.2096
  21-  1s   -671.2102
  22-  1s   -671.2102
  23-  1s   -671.2102
  24-  1s   -671.2102
  25-  1s -12592.9886  2s  -1639.4852  2p  -1448.2288  3s   -227.6919  3p   -166.0547
       3d    -63.4192
  26-  1s -12592.9886  2s  -1639.4852  2p  -1448.2288  3s   -227.6919  3p   -166.0547
       3d    -63.4192
  27-  1s -12592.9886  2s  -1639.4852  2p  -1448.2288  3s   -227.6919  3p   -166.0547
       3d    -63.4192
  28-  1s -12592.9886  2s  -1639.4852  2p  -1448.2288  3s   -227.6919  3p   -166.0547
       3d    -63.4192
```

A level's depth is the highest filled level less its own energy:

| Site | Shell | Depth in r²SCAN (eV) | Depth in LAK (eV) |
| --- | --- | --- | --- |
| F1 | 1s | 666.980 | 667.960 |
| F2 | 1s | 666.992 | 667.970 |
| F3 | 1s | 666.984 | 667.964 |
| F4 | 1s | 666.982 | 667.959 |
| Se1 | 3d | 57.668 | 60.169 |

Its holes are made in a supercell of 56 atoms, in which a hole's images lie at least 9.5 Å away. The electron leaves the cell, whose charge a uniform background cancels.

The charge's images are screened by the electrons' permittivity, which r²SCAN gives, for independent particles, at zero frequency and on a 5×3×3 mesh, as:

```
  frequency dependent      REAL DIELECTRIC FUNCTION (independent particle, no local field effects) density-density
     E(ev)        X           Y           Z          XY          YZ          ZX
  --------------------------------------------------------------------------------------------------------------
    0.000000    2.193715    2.195677    2.195699    0.000000    0.000000    0.000000
```

With it, Ewald's sum for a point charge in this supercell gives 1.054 eV, which the images have taken off the hole's energy and is added back.

A hole in F3's 1s shell, on a 3×3×2 mesh. The settings with the hole are below, and then the last cycles without it and with it.

```
ENCUT = 450
LREAL = Auto
NBANDS = 201
ISMEAR = 0
SIGMA = 0.03
METAGGA = R2SCAN
ICORELEVEL = 2
CLNT = 1
CLN = 1
CLL = 0
CLZ = 1
NELECT = 384.0

       N       E                     dE             d eps       ncg     rms          rms(c)
DAV:   6    -0.359351741701E+03    0.31207E-03   -0.14520E-03  3408   0.105E-01    0.533E-02
DAV:   7    -0.359351754097E+03   -0.12396E-04   -0.20202E-04  1968   0.461E-02
   1 F= -.35935175E+03 E0= -.35935175E+03  d E =-.119439E-18
the core state eigenenergies are
   1-  1s   -671.1327

       N       E                     dE             d eps       ncg     rms          rms(c)
DAV:  11    -0.533958105362E+03   -0.15336E-03   -0.18492E-03  3464   0.188E-01    0.637E-02
DAV:  12    -0.533958059659E+03    0.45703E-04   -0.53561E-04  3055   0.978E-02
   1 F= -.53395806E+03 E0= -.53395806E+03  d E =-.911120E-26
```

VASP's list of core levels for the supercell without the hole has it at -671.1327 eV. So the hole adds (-533.958) − (-359.352) + (-671.133) + 1.054 = -844.685 eV to the level's depth.

A hole in Se1's 3d shell, on a 3×3×2 mesh. The settings with the hole are below, and then the last cycles without it and with it.

```
ENCUT = 450
LREAL = Auto
NBANDS = 201
ISMEAR = 0
SIGMA = 0.03
METAGGA = R2SCAN
ICORELEVEL = 2
CLNT = 2
CLN = 3
CLL = 2
CLZ = 1
NELECT = 384.0

       N       E                     dE             d eps       ncg     rms          rms(c)
DAV:   6    -0.359349679338E+03    0.18732E-03   -0.11896E-03  2912   0.893E-02    0.423E-02
DAV:   7    -0.359349684673E+03   -0.53349E-05   -0.14027E-04  1888   0.266E-02
   1 F= -.35934968E+03 E0= -.35934968E+03  d E =-.144013E-15
the core state eigenenergies are
  49-  1s -12579.1615  2s  -1632.6604  2p  -1440.5964  3s   -224.7484  3p   -163.4221
       3d    -61.5729

       N       E                     dE             d eps       ncg     rms          rms(c)
DAV:  11    -0.397831060272E+03    0.13869E-03   -0.48208E-04  3200   0.121E-01    0.291E-02
DAV:  12    -0.397831020147E+03    0.40125E-04   -0.13898E-04  2280   0.655E-02
   1 F= -.39783102E+03 E0= -.39783102E+03  d E =-.409311E-23
```

VASP's list of core levels for the supercell without the hole has it at -61.5729 eV. So the hole adds (-397.831) − (-359.350) + (-61.573) + 1.054 = -99.000 eV to the level's depth.

| Site | Depth (eV) | Hole taken from | What it adds (eV) | Sum (eV) |
| --- | --- | --- | --- | --- |
| F1 | 666.980 | F3 | -844.685 | -177.705 |
| F2 | 666.992 | F3 | -844.685 | -177.693 |
| F3 | 666.984 | F3 | -844.685 | -177.702 |
| F4 | 666.982 | F3 | -844.685 | -177.703 |
| Se1 | 57.668 | Se1 | -99.000 | -41.333 |

### Shifts

The mean of F's sums in PtPbF6, weighted by atoms, is -177.262 eV. So F1's line lies at -177.169 − (-177.262) = +0.09 eV from it. The column without the hole is the same difference of the depths alone, and the error bar is how much that changes in LAK.

| Element | Reference | Mean of its sums (eV) |
| --- | --- | --- |
| C | CF4 | -41.321 |
| F | PtPbF6 | -177.262 |
| Mn | NaMnF4 | -386.512 |
| Se | PbSeF6 | -41.357 |
| Pt | PtPbF6 | -330.648 |
| Pb | PtPbF6 | -268.843 |

| Line | Phase | Site | Atoms | Reference | Shift (eV) | That shell's level, without the hole (eV) | Own hole |
| --- | --- | --- | --- | --- | --- | --- | --- |
| C 1s | F1-1 | C1 | 1 | CF4 | +3.21 ± 0.05 | +3.72 | yes |
| F 1s | F1-1 | F1 | 1 | PtPbF6 | +0.09 ± 0.04 | -0.43 | yes |
| F 1s | F1-1 | F2 | 1 | PtPbF6 | +0.86 ± 0.05 | -0.37 | yes |
| F 1s | F1-1 | F3 | 1 | PtPbF6 | +0.56 ± 0.03 | +0.13 | no |
| F 1s | F1-1 | F4 | 1 | PtPbF6 | +0.34 ± 0.08 | -0.14 | yes |
| F 1s | F1-1 | F5 | 1 | PtPbF6 | -0.62 ± 0.01 | -1.14 | yes |
| F 1s | F1-1 | F6 | 1 | PtPbF6 | +0.11 ± 0.03 | -0.34 | no |
| F 1s | F1-1 | F7 | 1 | PtPbF6 | +0.23 ± 0.72 | -0.51 | yes |
| F 1s | F1-1 | F8 | 1 | PtPbF6 | +3.89 ± 0.11 | +2.04 | yes |
| F 1s | F1-1 | F9 | 1 | PtPbF6 | +0.48 ± 0.04 | -0.04 | no |
| F 1s | F1-1 | F10 | 1 | PtPbF6 | +0.77 ± 0.10 | -1.02 | yes |
| F 1s | F1-1 | F11 | 1 | PtPbF6 | -0.05 ± 0.08 | -0.53 | no |
| F 1s | F1-1 | F12 | 1 | PtPbF6 | +0.22 ± 0.02 | -0.18 | no |
| F 1s | F1-1 | F13 | 1 | PtPbF6 | +0.95 ± 0.09 | -0.84 | no |
| F 1s | F1-1 | F14 | 1 | PtPbF6 | +0.31 ± 0.72 | -0.44 | no |
| F 1s | F1-1 | F15 | 1 | PtPbF6 | +4.04 ± 0.11 | +2.19 | yes |
| F 1s | F1-1 | F16 | 1 | PtPbF6 | +0.20 ± 0.06 | -0.43 | yes |
| F 1s | F1-1 | F17 | 1 | PtPbF6 | -0.72 ± 0.01 | -1.05 | yes |
| F 1s | F1-1 | F18 | 1 | PtPbF6 | +0.57 ± 0.01 | +0.35 | yes |
| F 1s | F1-1 | F19 | 1 | PtPbF6 | +0.24 ± 0.03 | -0.20 | yes |
| F 1s | F1-1 | F20 | 1 | PtPbF6 | +1.48 ± 0.09 | +0.64 | yes |
| F 1s | F1-1 | F21 | 1 | PtPbF6 | -0.72 ± 0.04 | -1.04 | yes |
| F 1s | F1-1 | F22 | 1 | PtPbF6 | +0.67 ± 0.06 | -0.56 | no |
| F 1s | F1-1 | F23 | 1 | PtPbF6 | +0.44 ± 0.01 | +0.22 | no |
| F 1s | F1-1 | F24 | 1 | PtPbF6 | +0.47 ± 0.01 | +0.03 | yes |
| F 1s | F1-1 | F25 | 1 | PtPbF6 | +0.13 ± 0.02 | -0.08 | no |
| F 1s | F1-1 | F26 | 1 | PtPbF6 | +0.42 ± 0.03 | -0.11 | no |
| F 1s | F1-1 | F27 | 1 | PtPbF6 | +3.98 ± 0.11 | +2.12 | no |
| F 1s | F1-1 | F28 | 1 | PtPbF6 | -0.09 ± 0.07 | -0.57 | no |
| F 1s | F1-1 | F29 | 1 | PtPbF6 | +0.75 ± 0.04 | -0.48 | yes |
| F 1s | F1-1 | F30 | 1 | PtPbF6 | +0.12 ± 0.03 | -0.34 | yes |
| F 1s | F1-1 | F31 | 1 | PtPbF6 | -0.26 ± 0.04 | -0.59 | yes |
| F 1s | F1-1 | F32 | 1 | PtPbF6 | -0.22 ± 0.04 | -0.62 | yes |
| F 1s | F1-1 | F33 | 1 | PtPbF6 | +0.09 ± 0.02 | -0.12 | no |
| F 1s | F1-1 | F34 | 1 | PtPbF6 | -0.12 ± 0.72 | -0.68 | yes |
| F 1s | F1-1 | F35 | 1 | PtPbF6 | +0.90 ± 0.05 | -0.46 | yes |
| F 1s | F1-1 | F36 | 1 | PtPbF6 | +3.94 ± 0.10 | +2.08 | no |
| F 1s | PbF2 | F1 | 4 | PtPbF6 | -1.15 ± 0.06 | -1.11 | yes |
| F 1s | PbF2 | F2 | 4 | PtPbF6 | -0.83 ± 0.02 | -0.83 | yes |
| F 1s | NaMnF4 | F1 | 4 | PtPbF6 | +0.52 ± <0.01 | -0.52 | yes |
| F 1s | NaMnF4 | F2 | 4 | PtPbF6 | +0.83 ± <0.01 | -0.12 | yes |
| F 1s | CF4 | F1 | 4 | PtPbF6 | +0.81 ± 0.16 | -1.55 | no |
| F 1s | CF4 | F2 | 4 | PtPbF6 | +0.82 ± 0.16 | -1.55 | yes |
| F 1s | Na2PtF6 | F1 | 6 | PtPbF6 | +0.58 ± 0.04 | -0.26 | no |
| F 1s | Na2PtF6 | F2 | 6 | PtPbF6 | +0.50 ± 0.04 | -0.35 | yes |
| F 1s | Na2PtF6 | F3 | 6 | PtPbF6 | +0.49 ± 0.04 | -0.36 | no |
| F 1s | PbSeF6 | F1 | 4 | PtPbF6 | +1.24 ± 0.20 | +0.63 | yes |
| F 1s | PbSeF6 | F2 | 4 | PtPbF6 | -0.52 ± 0.15 | -0.65 | yes |
| F 1s | PbSeF6 | F3 | 4 | PtPbF6 | -1.21 ± 0.08 | -1.46 | yes |
| F 1s | PbSeF6 | F4 | 4 | PtPbF6 | -0.14 ± 0.17 | -0.38 | yes |
| F 1s | PbSeF6 | F5 | 4 | PtPbF6 | -0.06 ± 0.18 | -0.30 | no |
| F 1s | PbSeF6 | F6 | 4 | PtPbF6 | -0.42 ± 0.16 | -0.54 | no |
| F 1s | SeF6 | F1 | 8 | PtPbF6 | -0.44 ± 0.13 | -1.64 | no |
| F 1s | SeF6 | F2 | 4 | PtPbF6 | -0.43 ± 0.12 | -1.63 | no |
| F 1s | SeF6 | F3 | 4 | PtPbF6 | -0.44 ± 0.13 | -1.64 | yes |
| F 1s | SeF6 | F4 | 8 | PtPbF6 | -0.44 ± 0.12 | -1.64 | no |
| Mn 2p | F1-1 | Mn1 | 1 | NaMnF4 | +2.24 ± 0.42 | +2.06 | yes |
| Se 3d | F1-1 | Se1 | 1 | PbSeF6 | +0.28 ± 0.11 | +0.03 | yes |
| Se 3d | SeF6 | Se1 | 4 | PbSeF6 | +0.02 ± 0.09 | -0.29 | yes |
| Pt 4f | F1-1 | Pt1 | 1 | PtPbF6 | +0.34 ± 0.68 | +0.06 | no |
| Pt 4f | F1-1 | Pt2 | 1 | PtPbF6 | +0.04 ± 0.68 | -0.24 | yes |
| Pt 4f | Na2PtF6 | Pt1 | 1 | PtPbF6 | +0.34 ± 0.92 | -0.19 | yes |
| Pt 4f | Na2PtF6 | Pt2 | 2 | PtPbF6 | +0.28 ± 0.91 | -0.26 | no |
| Pb 4f | F1-1 | Pb1 | 1 | PtPbF6 | +0.10 ± 0.01 | -0.14 | yes |
| Pb 4f | F1-1 | Pb2 | 1 | PtPbF6 | +0.11 ± 0.01 | -0.12 | no |
| Pb 4f | F1-1 | Pb3 | 1 | PtPbF6 | -0.27 ± 0.01 | -0.51 | no |
| Pb 4f | F1-1 | Pb4 | 1 | PtPbF6 | -0.22 ± 0.01 | -0.46 | yes |
| Pb 4f | PbF2 | Pb1 | 4 | PtPbF6 | -0.64 ± 0.10 | -0.62 | yes |
| Pb 4f | PbSeF6 | Pb1 | 4 | PtPbF6 | -0.73 ± 0.09 | -0.90 | yes |

Where a site's hole closes the gap, its crystal's correction for images is in doubt for that site and those that borrow from it, and for the element's mean by their share of its atoms. The difference between the doubts of the two that are compared is added to the ± of a shift, and for each of its two elements to that of a spacing.

The spacing of two elements' lines needs no valence top, and no correction for images while both holes stay compact, so its change from a competing phase is the surer mark. Its error bar is how much the same change, taken from the depths alone, differs in LAK.

| Lines | Phase | Competing phase | Difference of the mean sums (eV) | The same in the competing phase (eV) | Change (eV) |
| --- | --- | --- | --- | --- | --- |
| F 1s − C 1s | F1-1 | CF4 | -138.472 | -135.126 | -3.35 ± 0.12 |
| Na 1s − F 1s | F1-1 | NaMnF4 | -6.527 | -6.640 | +0.11 ± 0.07 |
| Na 1s − F 1s | F1-1 | Na2PtF6 | -6.527 | -6.764 | +0.24 ± 0.08 |
| Mn 2p − F 1s | F1-1 | NaMnF4 | -207.692 | -209.925 | +2.23 ± 0.43 |
| Se 3d − F 1s | F1-1 | PbSeF6 | 135.504 | 136.089 | -0.59 ± 0.06 |
| Se 3d − F 1s | F1-1 | SeF6 | 135.504 | 136.369 | -0.87 ± 0.11 |
| Pt 4f − F 1s | F1-1 | PtPbF6 | -153.876 | -153.386 | -0.49 ± 0.77 |
| Pt 4f − F 1s | F1-1 | Na2PtF6 | -153.876 | -153.607 | -0.27 ± 0.30 |
| Pb 4f − F 1s | F1-1 | PtPbF6 | -92.331 | -91.581 | -0.75 ± 0.11 |
| Pb 4f − F 1s | F1-1 | PbF2 | -92.331 | -91.233 | -1.10 ± 0.17 |
| Pb 4f − F 1s | F1-1 | PbSeF6 | -92.331 | -92.129 | -0.20 ± 0.06 |
| Mn 2p − Na 1s | F1-1 | NaMnF4 | -201.165 | -203.286 | +2.12 ± 0.39 |
| Pt 4f − Na 1s | F1-1 | Na2PtF6 | -147.349 | -146.843 | -0.51 ± 0.27 |
| Pb 4f − Se 3d | F1-1 | PbSeF6 | -227.834 | -228.219 | +0.38 ± 0.01 |
| Pb 4f − Pt 4f | F1-1 | PtPbF6 | 61.545 | 61.805 | -0.26 ± 0.68 |

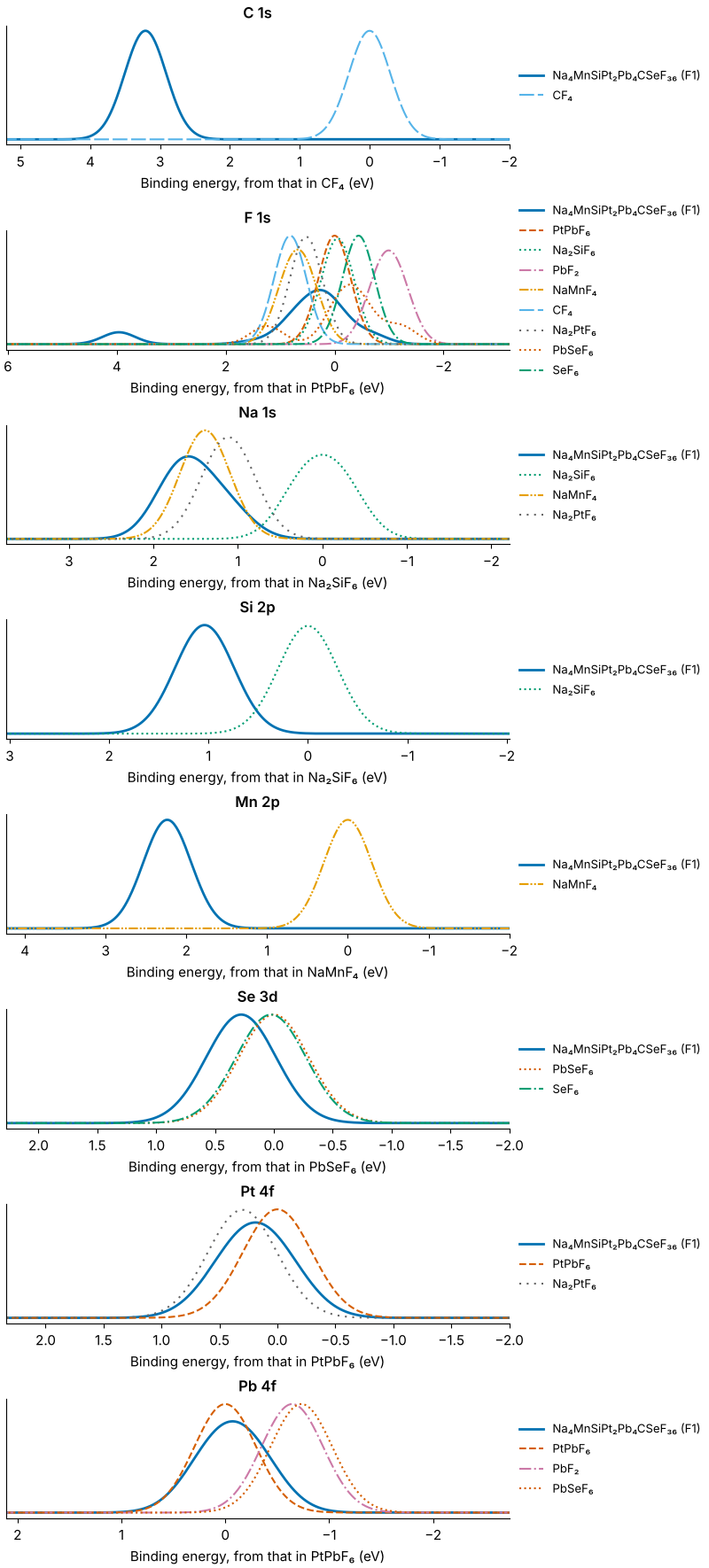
The core-level photoemission lines of Na4MnSiPt2Pb4CSeF36 (F1) and of its competing phases, with a core hole, in r²SCAN+U. Each crystal's energies are counted from its own valence top, or Fermi level if it has no gap, so unless both are metals, an offset between two crystals' lines includes the difference between those zeros. Each panel's zero is the mean line of the phase that its axis names. Lines are drawn 0.7 eV wide, without spin–orbit partners or satellites.

### Wall times

Each is the whole time from the start to the converged result. Like runs can differ several times over from one machine to another.

```
VASP, r²SCAN+U, core levels, Na4MnSiPt2Pb4CSeF36 (F1-1), 50 atoms, 500 eV, 4×3×3 k-points: 65.0 min on 16 virtual CPU cores (AMD EPYC)
VASP, LAK+U, core levels, Na4MnSiPt2Pb4CSeF36 (F1-1), 50 atoms, 500 eV, 4×3×3 k-points: 65.6 min on 16 virtual CPU cores (Intel(R) Xeon(R) Processor)
VASP, r²SCAN+U, permittivity, Na4MnSiPt2Pb4CSeF36 (F1-1), 50 atoms, 450 eV, 4×4×3 k-points: 53.9 min on 60 virtual CPU cores (AMD EPYC)
VASP, r²SCAN+U, ground state, a hole in C1's 1s and its K edge, Na4MnSiPt2Pb4CSeF36 (F1-1), 100 atoms, 450 eV, 2×2×2 k-points, then 1080 bands on 3×3×3: 32.5 min on 60 virtual CPU cores (AMD EPYC)
VASP, r²SCAN+U, ground state, a hole in F1's 1s and its K edge, Na4MnSiPt2Pb4CSeF36 (F1-1), 100 atoms, 450 eV, 2×2×2 k-points, then 1080 bands on 3×3×3: 31.6 min on 60 virtual CPU cores (AMD EPYC)
VASP, r²SCAN+U, ground state, a hole in F2's 1s and its K edge, Na4MnSiPt2Pb4CSeF36 (F1-1), 100 atoms, 450 eV, 2×2×2 k-points, then 1080 bands on 3×3×3: 48.0 min on 60 virtual CPU cores (AMD EPYC)
VASP, r²SCAN+U, ground state, a hole in F4's 1s and its K edge, Na4MnSiPt2Pb4CSeF36 (F1-1), 100 atoms, 450 eV, 2×2×2 k-points, then 1080 bands on 3×3×3: 35.2 min on 60 virtual CPU cores (AMD EPYC)
VASP, r²SCAN+U, ground state, a hole in F5's 1s and its K edge, Na4MnSiPt2Pb4CSeF36 (F1-1), 100 atoms, 450 eV, 2×2×2 k-points, then 1080 bands on 3×3×3: 35.4 min on 60 virtual CPU cores (AMD EPYC)
VASP, r²SCAN+U, ground state, a hole in F7's 1s and its K edge, Na4MnSiPt2Pb4CSeF36 (F1-1), 100 atoms, 450 eV, 2×2×2 k-points, then 1080 bands on 3×3×3: 38.6 min on 60 virtual CPU cores (AMD EPYC)
VASP, r²SCAN+U, ground state, a hole in F8's 1s and its K edge, Na4MnSiPt2Pb4CSeF36 (F1-1), 100 atoms, 450 eV, 2×2×2 k-points, then 1080 bands on 3×3×3: 39.2 min on 60 virtual CPU cores (AMD EPYC)
VASP, r²SCAN+U, ground state, a hole in F10's 1s and its K edge, Na4MnSiPt2Pb4CSeF36 (F1-1), 100 atoms, 450 eV, 2×2×2 k-points, then 1080 bands on 3×3×3: 30.6 min on 60 virtual CPU cores (AMD EPYC)
VASP, r²SCAN+U, ground state, a hole in F15's 1s and its K edge, Na4MnSiPt2Pb4CSeF36 (F1-1), 100 atoms, 450 eV, 2×2×2 k-points, then 1080 bands on 3×3×3: 29.0 min on 60 virtual CPU cores (AMD EPYC)
VASP, r²SCAN+U, ground state, a hole in F16's 1s and its K edge, Na4MnSiPt2Pb4CSeF36 (F1-1), 100 atoms, 450 eV, 2×2×2 k-points, then 1080 bands on 3×3×3: 33.0 min on 60 virtual CPU cores (AMD EPYC)
VASP, r²SCAN+U, ground state, a hole in F17's 1s and its K edge, Na4MnSiPt2Pb4CSeF36 (F1-1), 100 atoms, 450 eV, 2×2×2 k-points, then 1080 bands on 3×3×3: 55.3 min on 60 virtual CPU cores (AMD EPYC)
VASP, r²SCAN+U, ground state, a hole in F18's 1s and its K edge, Na4MnSiPt2Pb4CSeF36 (F1-1), 100 atoms, 450 eV, 2×2×2 k-points, then 1080 bands on 3×3×3: 33.2 min on 60 virtual CPU cores (AMD EPYC)
VASP, r²SCAN+U, ground state, a hole in F19's 1s and its K edge, Na4MnSiPt2Pb4CSeF36 (F1-1), 100 atoms, 450 eV, 2×2×2 k-points, then 1080 bands on 3×3×3: 77.5 min on 60 virtual CPU cores (AMD EPYC)
VASP, r²SCAN+U, ground state, a hole in F20's 1s and its K edge, Na4MnSiPt2Pb4CSeF36 (F1-1), 100 atoms, 450 eV, 2×2×2 k-points, then 1080 bands on 3×3×3: 41.0 min on 60 virtual CPU cores (Intel(R) Xeon(R) Processor)
VASP, r²SCAN+U, ground state, a hole in F21's 1s and its K edge, Na4MnSiPt2Pb4CSeF36 (F1-1), 100 atoms, 450 eV, 2×2×2 k-points, then 1080 bands on 3×3×3: 29.9 min on 60 virtual CPU cores (AMD EPYC)
VASP, r²SCAN+U, ground state, a hole in F24's 1s and its K edge, Na4MnSiPt2Pb4CSeF36 (F1-1), 100 atoms, 450 eV, 2×2×2 k-points, then 1080 bands on 3×3×3: 55.8 min on 60 virtual CPU cores (Intel(R) Xeon(R) Processor)
VASP, r²SCAN+U, ground state, a hole in F29's 1s and its K edge, Na4MnSiPt2Pb4CSeF36 (F1-1), 100 atoms, 450 eV, 2×2×2 k-points, then 1080 bands on 3×3×3: 38.8 min on 60 virtual CPU cores (Intel(R) Xeon(R) Processor)
VASP, r²SCAN+U, ground state, a hole in F30's 1s and its K edge, Na4MnSiPt2Pb4CSeF36 (F1-1), 100 atoms, 450 eV, 2×2×2 k-points, then 1080 bands on 3×3×3: 97.8 min on 60 virtual CPU cores (AMD EPYC)
VASP, r²SCAN+U, ground state, a hole in F31's 1s and its K edge, Na4MnSiPt2Pb4CSeF36 (F1-1), 100 atoms, 450 eV, 2×2×2 k-points, then 1080 bands on 3×3×3: 67.0 min on 60 virtual CPU cores (AMD EPYC)
VASP, r²SCAN+U, ground state, a hole in F32's 1s and its K edge, Na4MnSiPt2Pb4CSeF36 (F1-1), 100 atoms, 450 eV, 2×2×2 k-points, then 1080 bands on 3×3×3: 56.9 min on 60 virtual CPU cores (AMD EPYC)
VASP, r²SCAN+U, ground state, a hole in F34's 1s and its K edge, Na4MnSiPt2Pb4CSeF36 (F1-1), 100 atoms, 450 eV, 2×2×2 k-points, then 1080 bands on 3×3×3: 85.9 min on 60 virtual CPU cores (Intel(R) Xeon(R) Processor)
VASP, r²SCAN+U, ground state, a hole in F35's 1s and its K edge, Na4MnSiPt2Pb4CSeF36 (F1-1), 100 atoms, 450 eV, 2×2×2 k-points, then 1080 bands on 3×3×3: 59.6 min on 60 virtual CPU cores (AMD EPYC)
VASP, r²SCAN+U, ground state, a hole in Na2's 1s and its K edge, Na4MnSiPt2Pb4CSeF36 (F1-1), 100 atoms, 450 eV, 2×2×2 k-points, then 1080 bands on 3×3×3: 39.9 min on 60 virtual CPU cores (AMD EPYC)
VASP, r²SCAN+U, ground state, a hole in Na3's 1s and its K edge, Na4MnSiPt2Pb4CSeF36 (F1-1), 100 atoms, 450 eV, 2×2×2 k-points, then 1080 bands on 3×3×3: 36.9 min on 60 virtual CPU cores (Intel(R) Xeon(R) Processor)
VASP, r²SCAN+U, ground state and a hole in Si1's 2p, Na4MnSiPt2Pb4CSeF36 (F1-1), 100 atoms, 450 eV, 2×2×2 k-points: 62.3 min on 16 virtual CPU cores (AMD EPYC)
VASP, r²SCAN+U, ground state and a hole in Mn1's 2p, Na4MnSiPt2Pb4CSeF36 (F1-1), 100 atoms, 450 eV, 2×2×2 k-points: 122.7 min on 16 virtual CPU cores (AMD EPYC)
VASP, r²SCAN+U, ground state and a hole in Se1's 3d, Na4MnSiPt2Pb4CSeF36 (F1-1), 100 atoms, 450 eV, 2×2×2 k-points: 55.5 min on 16 virtual CPU cores (AMD EPYC)
VASP, r²SCAN+U, ground state and a hole in Pt2's 4f, Na4MnSiPt2Pb4CSeF36 (F1-1), 100 atoms, 450 eV, 2×2×2 k-points: 249.5 min on 16 virtual CPU cores (AMD EPYC)
VASP, r²SCAN+U, ground state and a hole in Pb1's 4f, Na4MnSiPt2Pb4CSeF36 (F1-1), 100 atoms, 450 eV, 2×2×2 k-points: 53.7 min on 16 virtual CPU cores (AMD EPYC)
VASP, r²SCAN+U, ground state and a hole in Pb4's 4f, Na4MnSiPt2Pb4CSeF36 (F1-1), 100 atoms, 450 eV, 2×2×2 k-points: 59.8 min on 16 virtual CPU cores (AMD EPYC)
VASP, r²SCAN, core levels, PtPbF6, 8 atoms, 500 eV, 5×5×5 k-points: 0.67 min on 16 virtual CPU cores (Intel(R) Xeon(R) Processor)
VASP, LAK, core levels, PtPbF6, 8 atoms, 500 eV, 5×5×5 k-points: 0.98 min on 16 virtual CPU cores (AMD EPYC)
VASP, r²SCAN, permittivity, PtPbF6, 8 atoms, 450 eV, 6×6×6 k-points: 0.73 min on 16 virtual CPU cores (AMD EPYC)
VASP, r²SCAN, ground state, a hole in F1's 1s and its K edge, PtPbF6, 48 atoms, 450 eV, 3×2×2 k-points, then 528 bands on 4×3×3: 10.3 min on 16 virtual CPU cores (AMD EPYC)
VASP, r²SCAN, ground state and a hole in Pt1's 4f, PtPbF6, 48 atoms, 450 eV, 3×2×2 k-points: 9.1 min on 16 virtual CPU cores (Intel(R) Xeon(R) Processor @ 2.80GHz)
VASP, r²SCAN, ground state and a hole in Pb1's 4f, PtPbF6, 48 atoms, 450 eV, 3×2×2 k-points: 7.8 min on 16 virtual CPU cores (Intel(R) Xeon(R) Processor)
VASP, r²SCAN, core levels, PbF2, 12 atoms, 500 eV, 6×4×3 k-points: 0.75 min on 16 virtual CPU cores (Intel(R) Xeon(R) Processor)
VASP, LAK, core levels, PbF2, 12 atoms, 500 eV, 6×4×3 k-points: 1.2 min on 16 virtual CPU cores (Intel(R) Xeon(R) Processor)
VASP, r²SCAN, permittivity, PbF2, 12 atoms, 450 eV, 6×4×3 k-points: 1.1 min on 16 virtual CPU cores (AMD EPYC)
VASP, r²SCAN, ground state, a hole in F1's 1s and its K edge, PbF2, 48 atoms, 450 eV, 2×2×2 k-points, then 576 bands on 3×3×4: 14.3 min on 16 virtual CPU cores (AMD EPYC)
VASP, r²SCAN, ground state, a hole in F2's 1s and its K edge, PbF2, 48 atoms, 450 eV, 2×2×2 k-points, then 576 bands on 3×3×4: 18.1 min on 16 virtual CPU cores (AMD EPYC)
VASP, r²SCAN, ground state and a hole in Pb1's 4f, PbF2, 48 atoms, 450 eV, 2×2×2 k-points: 5.3 min on 16 virtual CPU cores (AMD EPYC)
VASP, r²SCAN+U, core levels, NaMnF4, 12 atoms, 500 eV, 5×4×4 k-points: 3.9 min on 16 virtual CPU cores (AMD EPYC)
VASP, LAK+U, core levels, NaMnF4, 12 atoms, 500 eV, 5×4×4 k-points: 3.6 min on 16 virtual CPU cores (Intel(R) Xeon(R) Processor)
VASP, r²SCAN+U, permittivity, NaMnF4, 12 atoms, 450 eV, 6×5×5 k-points: 4.8 min on 16 virtual CPU cores (AMD EPYC)
VASP, r²SCAN+U, ground state, a hole in F1's 1s and its K edge, NaMnF4, 72 atoms, 450 eV, 3×3×2 k-points, then 840 bands on 3×3×3: 33.9 min on 60 virtual CPU cores (Intel(R) Xeon(R) Processor)
VASP, r²SCAN+U, ground state, a hole in F2's 1s and its K edge, NaMnF4, 72 atoms, 450 eV, 3×3×2 k-points, then 840 bands on 3×3×3: 34.3 min on 60 virtual CPU cores (Intel(R) Xeon(R) Processor)
VASP, r²SCAN+U, ground state, a hole in Na1's 1s and its K edge, NaMnF4, 72 atoms, 450 eV, 3×3×2 k-points, then 840 bands on 3×3×3: 36.8 min on 60 virtual CPU cores (Intel(R) Xeon(R) Processor)
VASP, r²SCAN+U, ground state and a hole in Mn1's 2p, NaMnF4, 72 atoms, 450 eV, 3×3×2 k-points: 116.0 min on 16 virtual CPU cores (Intel(R) Xeon(R) Processor)
VASP, r²SCAN, core levels, CF4, 10 atoms, 500 eV, 7×6×4 k-points: 0.35 min on 16 virtual CPU cores (AMD EPYC)
VASP, LAK, core levels, CF4, 10 atoms, 500 eV, 7×6×4 k-points: 1.0 min on 16 virtual CPU cores (Intel(R) Xeon(R) Processor)
VASP, r²SCAN, permittivity, CF4, 10 atoms, 450 eV, 6×5×3 k-points: 0.43 min on 16 virtual CPU cores (AMD EPYC)
VASP, r²SCAN, ground state, a hole in C1's 1s and its K edge, CF4, 60 atoms, 450 eV, 2×2×2 k-points, then 608 bands on 3×3×3: 13.3 min on 16 virtual CPU cores (AMD EPYC)
VASP, r²SCAN, ground state, a hole in F2's 1s and its K edge, CF4, 60 atoms, 450 eV, 2×2×2 k-points, then 608 bands on 3×3×3: 13.4 min on 16 virtual CPU cores (AMD EPYC)
VASP, r²SCAN, core levels, Na2PtF6, 27 atoms, 500 eV, 5×3×3 k-points: 4.5 min on 16 virtual CPU cores (Intel(R) Xeon(R) Processor)
VASP, LAK, core levels, Na2PtF6, 27 atoms, 500 eV, 5×3×3 k-points: 9.4 min on 16 virtual CPU cores (Intel(R) Xeon(R) Processor)
VASP, r²SCAN, permittivity, Na2PtF6, 27 atoms, 450 eV, 4×3×3 k-points: 2.4 min on 16 virtual CPU cores (AMD EPYC)
VASP, r²SCAN, ground state, a hole in F2's 1s and its K edge, Na2PtF6, 54 atoms, 450 eV, 2×2×2 k-points, then 592 bands on 3×3×3: 18.6 min on 16 virtual CPU cores (Intel(R) Xeon(R) Processor)
VASP, r²SCAN, ground state, a hole in Na1's 1s and its K edge, Na2PtF6, 54 atoms, 450 eV, 2×2×2 k-points, then 592 bands on 3×3×3: 11.6 min on 16 virtual CPU cores (Intel(R) Xeon(R) Processor)
VASP, r²SCAN, ground state, a hole in Na2's 1s and its K edge, Na2PtF6, 54 atoms, 450 eV, 2×2×2 k-points, then 592 bands on 3×3×3: 12.9 min on 16 virtual CPU cores (AMD EPYC)
VASP, r²SCAN, ground state and a hole in Pt1's 4f, Na2PtF6, 54 atoms, 450 eV, 2×2×2 k-points: 12.6 min on 16 virtual CPU cores (Intel(R) Xeon(R) Processor)
VASP, r²SCAN, core levels, PbSeF6, 32 atoms, 500 eV, 5×3×2 k-points: 5.3 min on 16 virtual CPU cores (AMD EPYC)
VASP, LAK, core levels, PbSeF6, 32 atoms, 500 eV, 5×3×2 k-points: 4.7 min on 16 virtual CPU cores (Intel(R) Xeon(R) Processor)
VASP, r²SCAN, permittivity, PbSeF6, 32 atoms, 450 eV, 5×3×2 k-points: 7.5 min on 16 virtual CPU cores (AMD EPYC)
VASP, r²SCAN, ground state, a hole in F1's 1s and its K edge, PbSeF6, 64 atoms, 450 eV, 2×2×2 k-points, then 720 bands on 3×3×2: 15.8 min on 16 virtual CPU cores (AMD EPYC)
VASP, r²SCAN, ground state, a hole in F2's 1s and its K edge, PbSeF6, 64 atoms, 450 eV, 2×2×2 k-points, then 720 bands on 3×3×2: 19.4 min on 16 virtual CPU cores (Intel(R) Xeon(R) Processor)
VASP, r²SCAN, ground state, a hole in F3's 1s and its K edge, PbSeF6, 64 atoms, 450 eV, 2×2×2 k-points, then 720 bands on 3×3×2: 16.9 min on 16 virtual CPU cores (AMD EPYC)
VASP, r²SCAN, ground state, a hole in F4's 1s and its K edge, PbSeF6, 64 atoms, 450 eV, 2×2×2 k-points, then 720 bands on 3×3×2: 26.8 min on 16 virtual CPU cores (Intel(R) Xeon(R) Processor)
VASP, r²SCAN, ground state and a hole in Se1's 3d, PbSeF6, 64 atoms, 450 eV, 2×2×2 k-points: 4.7 min on 16 virtual CPU cores (AMD EPYC)
VASP, r²SCAN, ground state and a hole in Pb1's 4f, PbSeF6, 64 atoms, 450 eV, 2×2×2 k-points: 8.8 min on 16 virtual CPU cores (AMD EPYC)
VASP, r²SCAN, core levels, SeF6, 28 atoms, 500 eV, 5×3×3 k-points: 2.9 min on 16 virtual CPU cores (Intel(R) Xeon(R) Processor)
VASP, LAK, core levels, SeF6, 28 atoms, 500 eV, 5×3×3 k-points: 2.6 min on 16 virtual CPU cores (Intel(R) Xeon(R) Processor)
VASP, r²SCAN, permittivity, SeF6, 28 atoms, 450 eV, 5×3×3 k-points: 3.4 min on 16 virtual CPU cores (AMD EPYC)
VASP, r²SCAN, ground state, a hole in F3's 1s and its K edge, SeF6, 56 atoms, 450 eV, 3×3×2 k-points, then 608 bands on 4×4×3: 14.8 min on 16 virtual CPU cores (AMD EPYC)
VASP, r²SCAN, ground state and a hole in Se1's 3d, SeF6, 56 atoms, 450 eV, 3×3×2 k-points: 5.0 min on 16 virtual CPU cores (AMD EPYC)
```

## X-ray absorption at the K edges of Na4MnSiPt2Pb4CSeF36, polymorph F1

At a K edge an X-ray lifts a 1s electron into the empty states that have p character at the same atom. The edge's place follows the atom's charge, and its shape the neighbours' arrangement, so it is a fingerprint of the site that needs no long-range order. An electron-loss spectrum at small angles has the same shape.

The hole pulls those states down, so it is put in. For each absorbing site a supercell is converged in r²SCAN+U at a cutoff of 450 eV, with the atoms held and one electron taken from that atom's 1s shell. With that density held, many more bands are found on a mesh at least as fine, and VASP sums the dipole transitions into the imaginary permittivity ε₂. It prints that multiplied by the factor CH_AMPLIFICATION, and the cross-section is σ = ωε₂V/c, with V the supercell's volume.

A transition's energy is the cost of making the hole, plus the empty level's own energy, which in a metal is counted from the Fermi level. That holds a constant of the absorber's PAW file, so only differences between crystals have meaning. The absorbing atom can have a fuller PAW file than the others, with its hole or without, so one supercell's energy and count of electrons can differ from one absorbing element to the next. The holes are made on sites that are picked to differ in the ground state's core levels and in neighbours, and each stands for the sites that are most like it in both. Quadrupole transitions, spin–orbit coupling, vibrations, multiplets and the hole's lifetime are left out.

Ordering of polymorph F1: F1-1, P1, 50 atoms, standing for orderings with 100% of the polymorph's weight at 300 K.

F1-1's net moment is held at its relaxation's 3 μB a cell, since an earlier run that left it free had fallen into a higher state. Spins in F1-1 are parallel (ferromagnetic), as relaxed, which need not be the lowest order; in NaMnF4 are parallel (ferromagnetic), as relaxed, which need not be the lowest order. U − J is 2.5 eV on Mn (set by HSE06's moment in polymorph F3), in r²SCAN and LAK alike. The orbitals' filling isn't controlled, so a shell that can be filled in several ways need not be in the lowest, or in the same one in every run.

They made up the lowest mixture of competing phases at 0 K in the learned potential of the structure search. DFT may favour another mixture, so a sample that split could hold other phases, with other spectra.

### Na4MnSiPt2Pb4CSeF36, polymorph F1, ordering F1-1

Within 0.02 Å its space group is P1, and its cell of 50 atoms has these vectors in Å, which fix x, y and z: a₁ = (7.7852, -0.0003, -0.0003); a₂ = (-2.6272, 9.3778, -0.0003); a₃ = (-2.6167, -4.5737, 9.1454). Each atom's number in VASP's tables for this cell (a supercell has its own), its site and its fractional coordinates are:

(This output is printed above, under “Field gradients and hyperfine fields at the nuclei of Na4MnSiPt2Pb4CSeF36, polymorph F1”.)

(This table is printed above, under “Field gradients and hyperfine fields at the nuclei of Na4MnSiPt2Pb4CSeF36, polymorph F1”.)

Its holes are made in a supercell of 100 atoms, in which a hole's images lie at least 10.7 Å away. The electron leaves the cell, whose charge a uniform background cancels.

With this electronic permittivity, from r²SCAN for independent particles, the images' energy is 0.670 eV.

(This output is printed above, under “Core-level photoemission of Na4MnSiPt2Pb4CSeF36, polymorph F1”.)

A hole in C1's 1s shell, on a 2×2×2 mesh, with a net moment of 6 μB before it. The net moment is held, since making a hole flips no spin. The settings with the hole are below, and then the last cycles without it and with it.

(This output is printed above, under “Core-level photoemission of Na4MnSiPt2Pb4CSeF36, polymorph F1”.)

The transitions use 1080 bands on a 3×3×3 mesh, and are amplified 3000 times. These are VASP's rows round the strongest, with the energy in eV on its own scale and ε₂ along xx, yy and zz, cut of the off-diagonal columns, which aren't used:

```
    275.952735181699      0.554838048640      0.107885808062      2.559446522719
    275.987390458501      0.499577301621      0.290600240506      1.596618310361
    276.022045735303      0.624260788230      0.423618733959      2.011327557736
    276.056701012105      0.454160743024      1.616254437635      1.081187535551
    276.091356288906      1.308530721106     12.679634576786      0.372659953318
    276.126011565708      4.281992951867     43.510425758209      0.549904595531
    276.160666842510      5.757610321525     58.762309291984      0.727665380292
    276.195322119312      3.045843640184     31.162166849539      0.423283863537
    276.229977396114      0.694308876835      6.530570560936      0.602642104853
    276.264632672915      0.534849392551      0.828048840477      3.186803305909
    276.299287949717      1.675018948961      0.909618161428      8.153960374202
    276.333943226519      2.757038032155      1.551060515169      9.265123468144
    276.368598503321      2.269247730883      1.701508771587      5.089472695506
```

In the strongest row the mean of xx, yy and zz is 21.7, so before any further broadening σ = 276.2 eV × (21.7/3000) × 1335 Å³/(ħc = 1973.3 eV Å) = 135 Mb, as 1 Å² is 100 Mb. The table's scale differs from the bands' by a constant, and on theirs that row is at 2.78 eV.

With the PAW file's arbitrary constant, the hole changes the energy by (-1285.766) − (-1247.226) = -38.540 eV, and the lowest empty level is at 2.229 eV. So on the scale with that constant, which isn't the photon's energy, the transitions begin at -36.311 eV. This site stands for C1.

A hole in F1's 1s shell, on a 2×2×2 mesh, with a net moment of 6 μB before it. The net moment is held, since making a hole flips no spin. The settings with the hole are below, and then the last cycles without it and with it.

(This output is printed above, under “Core-level photoemission of Na4MnSiPt2Pb4CSeF36, polymorph F1”.)

The transitions use 1080 bands on a 3×3×3 mesh, and are amplified 20000 times. These are VASP's rows round the strongest, with the energy in eV on its own scale and ε₂ along xx, yy and zz, cut of the off-diagonal columns, which aren't used:

```
    663.851383448505      0.000002242183      0.000002395235      0.000022894019
    663.883829642514      0.000156616595      0.000167181280      0.001599241288
    663.916275836523      0.004725855875      0.005040573729      0.048259570177
    663.948722030532      0.061612952380      0.065659630171      0.629221076930
    663.981168224541      0.347122465524      0.369584818169      3.545223497431
    664.013614418551      0.845237657990      0.899072117394      8.633176739805
    664.046060612560      0.889653963073      0.945370563615      9.087509257541
    664.078506806569      0.404821290714      0.429727022031      4.135422547957
    664.110953000578      0.079643614420      0.084452842372      0.813656137614
    664.143399194587      0.006775164257      0.007176383959      0.069221898175
    664.175845388596      0.000249227070      0.000263691011      0.002546552721
    664.208291582605      0.000003964524      0.000004189870      0.000040511846
    664.240737776615      0.000000027272      0.000000028789      0.000000278698
```

In the strongest row the mean of xx, yy and zz is 3.64, so before any further broadening σ = 664.0 eV × (3.64/20000) × 1335 Å³/(ħc = 1973.3 eV Å) = 8.18 Mb, as 1 Å² is 100 Mb. The table's scale differs from the bands' by a constant, and on theirs that row is at 0.66 eV.

With the PAW file's arbitrary constant, the hole changes the energy by (-1424.569) − (-1247.152) = -177.417 eV, and the lowest empty level is at 0.646 eV. So on the scale with that constant, which isn't the photon's energy, the transitions begin at -176.770 eV. This site stands for F1, F9, F26.

A hole in F2's 1s shell, on a 2×2×2 mesh, with a net moment of 6 μB before it. The net moment is held, since making a hole flips no spin. The settings with the hole are below, and then the last cycles without it and with it.

(This output is printed above, under “Core-level photoemission of Na4MnSiPt2Pb4CSeF36, polymorph F1”.)

The transitions use 1080 bands on a 3×3×3 mesh, and are amplified 20000 times. These are VASP's rows round the strongest, with the energy in eV on its own scale and ε₂ along xx, yy and zz, cut of the off-diagonal columns, which aren't used:

```
    670.907354828985      0.226846275960      0.011471708122      0.017009188079
    670.939836220738      0.292638004678      0.010374003056      0.021056575786
    670.972317612490      0.332478062925      0.010869457736      0.021992244385
    671.004799004243      0.434162106461      0.019307290630      0.018956465996
    671.037280395995      1.025975375353      0.052805771966      0.030651185339
    671.069761787748      2.286342102190      0.114202200014      0.072601319242
    671.102243179500      3.443127375252      0.163464726106      0.119046387406
    671.134724571253      3.096114411145      0.141891084002      0.109796016371
    671.167205963005      1.509614350707      0.068735323382      0.054286992524
    671.199687354758      0.468465009630      0.023310510276      0.022581702089
    671.232168746511      0.376051225141      0.024816371441      0.032000814034
    671.264650138263      0.618559538130      0.051902848813      0.059730414719
    671.297131530016      0.961111977222      0.098284374914      0.097287644476
```

In the strongest row the mean of xx, yy and zz is 1.24, so before any further broadening σ = 671.1 eV × (1.24/20000) × 1335 Å³/(ħc = 1973.3 eV Å) = 2.82 Mb, as 1 Å² is 100 Mb. The table's scale differs from the bands' by a constant, and on theirs that row is at 7.72 eV.

With the PAW file's arbitrary constant, the hole changes the energy by (-1423.816) − (-1247.154) = -176.661 eV, and the lowest empty level is at 2.206 eV. So on the scale with that constant, which isn't the photon's energy, the transitions begin at -174.455 eV. This site stands for F2.

A hole in F4's 1s shell, on a 2×2×2 mesh, with a net moment of 6 μB before it. The net moment is held, since making a hole flips no spin. The settings with the hole are below, and then the last cycles without it and with it.

(This output is printed above, under “Core-level photoemission of Na4MnSiPt2Pb4CSeF36, polymorph F1”.)

The transitions use 1080 bands on a 3×3×3 mesh, and are amplified 20000 times. These are VASP's rows round the strongest, with the energy in eV on its own scale and ε₂ along xx, yy and zz, cut of the off-diagonal columns, which aren't used:

```
    665.709642781324      0.000049504152      0.009677468168      0.000913877998
    665.742077818073      0.000259078945      0.050369355873      0.004714494668
    665.774512854822      0.000882770041      0.157019089723      0.012449857218
    665.806947891571      0.004959299805      0.757814540339      0.037737022690
    665.839382928320      0.026019047220      3.884234970769      0.165461679777
    665.871817965069      0.067054109550     10.081716685416      0.420448185006
    665.904253001818      0.078390346150     11.938090424056      0.492315077964
    665.936688038567      0.043176300759      6.795539062600      0.272131660529
    665.969123075316      0.013703735979      2.395799335455      0.085087764728
    666.001558112065      0.003967454729      0.821756825720      0.021943730535
    666.033993148814      0.001203517722      0.255510247363      0.005126867613
    666.066428185563      0.000886717371      0.080278073601      0.001270944315
    666.098863222312      0.001806802441      0.100821341080      0.001461597278
```

In the strongest row the mean of xx, yy and zz is 4.17, so before any further broadening σ = 665.9 eV × (4.17/20000) × 1335 Å³/(ħc = 1973.3 eV Å) = 9.39 Mb, as 1 Å² is 100 Mb. The table's scale differs from the bands' by a constant, and on theirs that row is at 2.52 eV.

With the PAW file's arbitrary constant, the hole changes the energy by (-1424.343) − (-1247.161) = -177.182 eV, and the lowest empty level is at 2.401 eV. So on the scale with that constant, which isn't the photon's energy, the transitions begin at -174.781 eV. This site stands for F4, F11, F28.

A hole in F5's 1s shell, on a 2×2×2 mesh, with a net moment of 6 μB before it. The net moment is held, since making a hole flips no spin. The settings with the hole are below, and then the last cycles without it and with it.

(This output is printed above, under “Core-level photoemission of Na4MnSiPt2Pb4CSeF36, polymorph F1”.)

The transitions use 1080 bands on a 3×3×3 mesh, and are amplified 20000 times. These are VASP's rows round the strongest, with the energy in eV on its own scale and ε₂ along xx, yy and zz, cut of the off-diagonal columns, which aren't used:

```
    668.046234409816      0.000003619882      0.000000627176      0.000000815017
    668.078729404977      0.000277210739      0.000047460426      0.000061959667
    668.111224400138      0.009355547109      0.001580502634      0.002077084010
    668.143719395298      0.139678659542      0.023228432530      0.030817940966
    668.176214390459      0.926423321550      0.151233485504      0.203268450365
    668.208709385620      2.741291550643      0.437952838011      0.598672423259
    668.241204380781      3.633199903095      0.566478189225      0.790675188997
    668.273699375941      2.164350433313      0.330708556986      0.472295760161
    668.306194371102      0.587491713172      0.112205062739      0.154987577993
    668.338689366263      0.111221375478      0.161546880060      0.173259342410
    668.371184361423      0.125913386765      0.454011785332      0.445578324231
    668.403679356584      0.190647274596      0.718221754935      0.663848157953
    668.436174351745      0.153250087217      0.590421784632      0.521204626337
```

In the strongest row the mean of xx, yy and zz is 1.66, so before any further broadening σ = 668.2 eV × (1.66/20000) × 1335 Å³/(ħc = 1973.3 eV Å) = 3.76 Mb, as 1 Å² is 100 Mb. The table's scale differs from the bands' by a constant, and on theirs that row is at 4.86 eV.

With the PAW file's arbitrary constant, the hole changes the energy by (-1425.327) − (-1247.143) = -178.184 eV, and the lowest empty level is at 2.182 eV. So on the scale with that constant, which isn't the photon's energy, the transitions begin at -176.002 eV. This site stands for F5.

A hole in F7's 1s shell, on a 2×2×2 mesh, with a net moment of 6 μB before it. The net moment is held, since making a hole flips no spin. The hole pulls an empty level down to the valence top or below it, and the gap, which is negative if an empty level of one spin lies under a filled one of the other, goes from 2.44 to 0.06 eV. Electrons flow into that level, and the charge may spread. The settings with the hole are below, and then the last cycles without it and with it.

(This output is printed above, under “Core-level photoemission of Na4MnSiPt2Pb4CSeF36, polymorph F1”.)

The transitions use 1080 bands on a 3×3×3 mesh, and are amplified 20000 times. These are VASP's rows round the strongest, with the energy in eV on its own scale and ε₂ along xx, yy and zz, cut of the off-diagonal columns, which aren't used:

```
    665.605791230353      0.000001978060      0.000028353953      0.000005601029
    665.638501688963      0.000016590118      0.000006743591      0.000000230486
    665.671212147573      0.001004095988      0.000339634340      0.000000088172
    665.703922606183      0.026056590341      0.008813378957      0.000002168386
    665.736633064793      0.288697246813      0.097652097705      0.000023829419
    665.769343523403      1.366182632444      0.462127820019      0.000111783534
    665.802053982013      2.762266329392      0.934401537131      0.000223916134
    665.834764440623      2.386975382653      0.807477926059      0.000191598169
    665.867474899233      0.881801439259      0.298310246271      0.000070055062
    665.900185357843      0.139291295124      0.047123309460      0.000010949365
    665.932895816453      0.009409611803      0.003183591772      0.000000759158
    665.965606275063      0.000273007781      0.000094407835      0.000000425189
    665.998316733673      0.000010606823      0.000015778720      0.000002581517
```

In the strongest row the mean of xx, yy and zz is 1.23, so before any further broadening σ = 665.8 eV × (1.23/20000) × 1335 Å³/(ħc = 1973.3 eV Å) = 2.78 Mb, as 1 Å² is 100 Mb. The table's scale differs from the bands' by a constant, and on theirs that row is at 2.42 eV.

With the PAW file's arbitrary constant, the hole changes the energy by (-1424.441) − (-1247.152) = -177.289 eV, and the lowest empty level is at 0.039 eV. So on the scale with that constant, which isn't the photon's energy, the transitions begin at -177.250 eV. This site stands for F7, F14.

A hole in F8's 1s shell, on a 2×2×2 mesh, with a net moment of 6 μB before it. The net moment is held, since making a hole flips no spin. The settings with the hole are below, and then the last cycles without it and with it.

(This output is printed above, under “Core-level photoemission of Na4MnSiPt2Pb4CSeF36, polymorph F1”.)

The transitions use 1080 bands on a 3×3×3 mesh, and are amplified 20000 times. These are VASP's rows round the strongest, with the energy in eV on its own scale and ε₂ along xx, yy and zz, cut of the off-diagonal columns, which aren't used:

```
    666.951080048517      0.000122335730      0.000209511851      0.000640230102
    666.983489139877      0.000034461687      0.000118370213      0.000287420436
    667.015898231238      0.001359916283      0.005717029710      0.013448929432
    667.048307322599      0.032222327069      0.135497134924      0.318700978986
    667.080716413959      0.330188763294      1.388588081757      3.265658346875
    667.113125505320      1.462893981076      6.152651486280     14.467855948532
    667.145534596680      2.802226937923     11.786679647723     27.712674820394
    667.177943688041      2.320746488077      9.762362755834     22.950260083858
    667.210352779402      0.830958684811      3.495795642752      8.217222540397
    667.242761870762      0.128632674622      0.541199710676      1.271989542772
    667.275170962123      0.008609646002      0.036229153272      0.085131582605
    667.307580053483      0.000276429389      0.001224320018      0.002654289600
    667.339989144844      0.000329835033      0.002108950316      0.002305324198
```

In the strongest row the mean of xx, yy and zz is 14.1, so before any further broadening σ = 667.1 eV × (14.1/20000) × 1335 Å³/(ħc = 1973.3 eV Å) = 31.8 Mb, as 1 Å² is 100 Mb. The table's scale differs from the bands' by a constant, and on theirs that row is at 3.76 eV.

With the PAW file's arbitrary constant, the hole changes the energy by (-1420.831) − (-1247.235) = -173.596 eV, and the lowest empty level is at 2.356 eV. So on the scale with that constant, which isn't the photon's energy, the transitions begin at -171.240 eV. This site stands for F8, F27, F36.

A hole in F10's 1s shell, on a 2×2×2 mesh, with a net moment of 6 μB before it. The net moment is held, since making a hole flips no spin. The settings with the hole are below, and then the last cycles without it and with it.

(This output is printed above, under “Core-level photoemission of Na4MnSiPt2Pb4CSeF36, polymorph F1”.)

The transitions use 1080 bands on a 3×3×3 mesh, and are amplified 20000 times. These are VASP's rows round the strongest, with the energy in eV on its own scale and ε₂ along xx, yy and zz, cut of the off-diagonal columns, which aren't used:

```
    672.064573306342      0.078069199712      0.540317953474      0.892125321682
    672.097021361413      0.078848942479      0.493258499232      0.833443495619
    672.129469416483      0.070113546543      0.445553211164      0.750912123068
    672.161917471553      0.089873468273      0.588213785450      0.834178424239
    672.194365526624      0.136985696943      1.012164046605      1.120522809575
    672.226813581694      0.224990971699      1.952668824605      2.008994805673
    672.259261636764      0.291294870695      2.609052538224      2.737305729025
    672.291709691835      0.249872256947      2.097560147635      2.185587409739
    672.324157746905      0.192786930827      1.391226426494      1.265493899715
    672.356605801975      0.194694105162      1.138035003969      0.787863264634
    672.389053857046      0.244908392641      1.082737297269      0.570082324378
    672.421501912116      0.299021084855      1.096759069032      0.404669707627
    672.453949967186      0.277885580276      0.987710644703      0.259674911225
```

In the strongest row the mean of xx, yy and zz is 1.88, so before any further broadening σ = 672.3 eV × (1.88/20000) × 1335 Å³/(ħc = 1973.3 eV Å) = 4.27 Mb, as 1 Å² is 100 Mb. The table's scale differs from the bands' by a constant, and on theirs that row is at 8.88 eV.

With the PAW file's arbitrary constant, the hole changes the energy by (-1423.930) − (-1247.172) = -176.758 eV, and the lowest empty level is at 2.434 eV. So on the scale with that constant, which isn't the photon's energy, the transitions begin at -174.324 eV. This site stands for F10, F13.

A hole in F15's 1s shell, on a 2×2×2 mesh, with a net moment of 6 μB before it. The net moment is held, since making a hole flips no spin. The settings with the hole are below, and then the last cycles without it and with it.

(This output is printed above, under “Core-level photoemission of Na4MnSiPt2Pb4CSeF36, polymorph F1”.)

The transitions use 1080 bands on a 3×3×3 mesh, and are amplified 20000 times. These are VASP's rows round the strongest, with the energy in eV on its own scale and ε₂ along xx, yy and zz, cut of the off-diagonal columns, which aren't used:

```
    666.542903251663      0.065684430700      0.004943840777      0.015420499184
    666.575303360413      0.059612465713      0.004979291360      0.013784754726
    666.607703469162      0.117523759928      0.010449373251      0.019661310443
    666.640103577912      0.811612267548      0.069738351304      0.115295777353
    666.672503686662      4.612355779124      0.375684228368      0.632249960854
    666.704903795411     16.069308595221      1.267579428684      2.161924460166
    666.737303904161     29.984877334464      2.335621086393      4.000571653789
    666.769704012911     27.771576657750      2.154531451788      3.690754852840
    666.802104121660     12.798051198067      0.993444154467      1.697815488091
    666.834504230410      3.696356788596      0.289907103500      0.491919282587
    666.866904339159      1.397046671707      0.109903523821      0.187681242182
    666.899304447909      0.767816481111      0.057871836975      0.104319452803
    666.931704556659      0.344360687468      0.024833261131      0.047412483615
```

In the strongest row the mean of xx, yy and zz is 12.1, so before any further broadening σ = 666.7 eV × (12.1/20000) × 1335 Å³/(ħc = 1973.3 eV Å) = 27.3 Mb, as 1 Å² is 100 Mb. The table's scale differs from the bands' by a constant, and on theirs that row is at 3.35 eV.

With the PAW file's arbitrary constant, the hole changes the energy by (-1420.680) − (-1247.225) = -173.455 eV, and the lowest empty level is at 2.384 eV. So on the scale with that constant, which isn't the photon's energy, the transitions begin at -171.071 eV. This site stands for F15.

A hole in F16's 1s shell, on a 2×2×2 mesh, with a net moment of 6 μB before it. The net moment is held, since making a hole flips no spin. The settings with the hole are below, and then the last cycles without it and with it.

(This output is printed above, under “Core-level photoemission of Na4MnSiPt2Pb4CSeF36, polymorph F1”.)

The transitions use 1080 bands on a 3×3×3 mesh, and are amplified 20000 times. These are VASP's rows round the strongest, with the energy in eV on its own scale and ε₂ along xx, yy and zz, cut of the off-diagonal columns, which aren't used:

```
    663.682414229521      0.000008656946      0.000003704325      0.000001668878
    663.714888763754      0.000502053495      0.000167558763      0.000076787397
    663.747363297986      0.018791889216      0.006270502909      0.002873730213
    663.779837832219      0.303054589354      0.101123198768      0.046345740919
    663.812312366452      2.105374917752      0.702517532515      0.321982643462
    663.844786900685      6.301133522086      2.102538454157      0.963687730649
    663.877261434918      8.124747248138      2.711018175677      1.242632428716
    663.909735969151      4.513596705358      1.506060435526      0.690353069697
    663.942210503384      1.080377160529      0.360488908475      0.165249461389
    663.974685037617      0.111425311172      0.037178942628      0.017043747002
    664.007159571849      0.004951787821      0.001652234519      0.000757460826
    664.039634106082      0.000094824692      0.000031639341      0.000014505637
    664.072108640315      0.000000782476      0.000000261080      0.000000119703
```

In the strongest row the mean of xx, yy and zz is 4.03, so before any further broadening σ = 663.9 eV × (4.03/20000) × 1335 Å³/(ħc = 1973.3 eV Å) = 9.04 Mb, as 1 Å² is 100 Mb. The table's scale differs from the bands' by a constant, and on theirs that row is at 0.49 eV.

With the PAW file's arbitrary constant, the hole changes the energy by (-1424.460) − (-1247.152) = -177.307 eV, and the lowest empty level is at 0.486 eV. So on the scale with that constant, which isn't the photon's energy, the transitions begin at -176.821 eV. This site stands for F16.

A hole in F17's 1s shell, on a 2×2×2 mesh, with a net moment of 6 μB before it. The net moment is held, since making a hole flips no spin. The settings with the hole are below, and then the last cycles without it and with it.

(This output is printed above, under “Core-level photoemission of Na4MnSiPt2Pb4CSeF36, polymorph F1”.)

The transitions use 1080 bands on a 3×3×3 mesh, and are amplified 20000 times. These are VASP's rows round the strongest, with the energy in eV on its own scale and ε₂ along xx, yy and zz, cut of the off-diagonal columns, which aren't used:

```
    668.584611597019      0.605885326557      0.363356134724      0.464876056565
    668.617056014984      0.442443460651      0.294889820166      0.312875418383
    668.649500432949      0.183386734785      0.149806078810      0.128345715851
    668.681944850915      0.039886477577      0.290652504728      0.066310450869
    668.714389268880      0.008585433778      1.277670894716      0.193090007332
    668.746833686845      0.016385738070      3.109863800156      0.460878701018
    668.779278104810      0.030770271788      4.007409924850      0.596007254121
    668.811722522776      0.031194724138      2.823449746385      0.427278747355
    668.844166940741      0.024013918004      1.101103980479      0.171631464108
    668.876611358706      0.059792751573      0.252186140335      0.046086658782
    668.909055776671      0.189979600484      0.120963588341      0.039498436117
    668.941500194636      0.368499281772      0.260559698130      0.080048486621
    668.973944612602      0.470076019911      0.441509409089      0.122572105153
```

In the strongest row the mean of xx, yy and zz is 1.54, so before any further broadening σ = 668.8 eV × (1.54/20000) × 1335 Å³/(ħc = 1973.3 eV Å) = 3.5 Mb, as 1 Å² is 100 Mb. The table's scale differs from the bands' by a constant, and on theirs that row is at 5.40 eV.

With the PAW file's arbitrary constant, the hole changes the energy by (-1425.413) − (-1247.138) = -178.275 eV, and the lowest empty level is at 2.439 eV. So on the scale with that constant, which isn't the photon's energy, the transitions begin at -175.836 eV. This site stands for F17.

A hole in F18's 1s shell, on a 2×2×2 mesh, with a net moment of 6 μB before it. The net moment is held, since making a hole flips no spin. The settings with the hole are below, and then the last cycles without it and with it.

(This output is printed above, under “Core-level photoemission of Na4MnSiPt2Pb4CSeF36, polymorph F1”.)

The transitions use 1080 bands on a 3×3×3 mesh, and are amplified 20000 times. These are VASP's rows round the strongest, with the energy in eV on its own scale and ε₂ along xx, yy and zz, cut of the off-diagonal columns, which aren't used:

```
    663.770036366106      0.000009056025      0.000002776826      0.000000408366
    663.802458798751      0.000736704537      0.000225897248      0.000033225509
    663.834881231395      0.025858378615      0.007929128710      0.001166393959
    663.867303664040      0.391615050889      0.120085402717      0.017667223753
    663.899726096684      2.558971883279      0.784699017536      0.115461895392
    663.932148529329      7.214688701258      2.212391718904      0.325577401823
    663.964570961973      8.776340957996      2.691316828502      0.396107321736
    663.996993394618      4.606287352389      1.412567980823      0.207927706006
    664.029415827262      1.043105030710      0.319884677715      0.047092369257
    664.061838259907      0.101915991445      0.031254666849      0.004601773114
    664.094260692551      0.004296271340      0.001317563205      0.000194014475
    664.126683125196      0.000078140094      0.000023964092      0.000003529191
    664.159105557840      0.000000613178      0.000000188053      0.000000027698
```

In the strongest row the mean of xx, yy and zz is 3.95, so before any further broadening σ = 664.0 eV × (3.95/20000) × 1335 Å³/(ħc = 1973.3 eV Å) = 8.88 Mb, as 1 Å² is 100 Mb. The table's scale differs from the bands' by a constant, and on theirs that row is at 0.58 eV.

With the PAW file's arbitrary constant, the hole changes the energy by (-1424.091) − (-1247.150) = -176.940 eV, and the lowest empty level is at 0.571 eV. So on the scale with that constant, which isn't the photon's energy, the transitions begin at -176.369 eV. This site stands for F18, F23, F25, F33.

A hole in F19's 1s shell, on a 2×2×2 mesh, with a net moment of 6 μB before it. The net moment is held, since making a hole flips no spin. The settings with the hole are below, and then the last cycles without it and with it.

(This output is printed above, under “Core-level photoemission of Na4MnSiPt2Pb4CSeF36, polymorph F1”.)

The transitions use 1080 bands on a 3×3×3 mesh, and are amplified 20000 times. These are VASP's rows round the strongest, with the energy in eV on its own scale and ε₂ along xx, yy and zz, cut of the off-diagonal columns, which aren't used:

```
    663.343203056694      0.000077228902      0.000146318869      0.000377858698
    663.375926913097      0.000309615714      0.000682279115      0.001725814520
    663.408650769500      0.001112390892      0.003376839204      0.008267692167
    663.441374625903      0.010496844572      0.037182452235      0.090199079152
    663.474098482307      0.071309713202      0.254862544388      0.618208425244
    663.506822338710      0.212937777736      0.760913093361      1.846157864945
    663.539546195113      0.270813751208      0.967217325271      2.347283394811
    663.572270051517      0.146474639243      0.522848796378      1.269191438511
    663.604993907920      0.033690581575      0.120192518386      0.291836658331
    663.637717764323      0.003295471438      0.011749989900      0.028537297870
    663.670441620726      0.000137087464      0.000488500694      0.001186737704
    663.703165477130      0.000002425243      0.000008637091      0.000020988055
    663.735889333533      0.000000018247      0.000000064946      0.000000157859
```

In the strongest row the mean of xx, yy and zz is 1.2, so before any further broadening σ = 663.5 eV × (1.2/20000) × 1335 Å³/(ħc = 1973.3 eV Å) = 2.68 Mb, as 1 Å² is 100 Mb. The table's scale differs from the bands' by a constant, and on theirs that row is at 0.16 eV.

With the PAW file's arbitrary constant, the hole changes the energy by (-1424.423) − (-1247.144) = -177.279 eV, and the lowest empty level is at 0.148 eV. So on the scale with that constant, which isn't the photon's energy, the transitions begin at -177.132 eV. This site stands for F19.

A hole in F20's 1s shell, on a 2×2×2 mesh, with a net moment of 6 μB before it. The net moment is held, since making a hole flips no spin. The settings with the hole are below, and then the last cycles without it and with it.

(This output is printed above, under “Core-level photoemission of Na4MnSiPt2Pb4CSeF36, polymorph F1”.)

The transitions use 1080 bands on a 3×3×3 mesh, and are amplified 20000 times. These are VASP's rows round the strongest, with the energy in eV on its own scale and ε₂ along xx, yy and zz, cut of the off-diagonal columns, which aren't used:

```
    664.669450135701      0.000000051889      0.000000101921      0.000000953584
    664.701899646331      0.000006914062      0.000013574058      0.000127066135
    664.734349156960      0.000401842414      0.000788511341      0.007385263703
    664.766798667590      0.010193320080      0.019991013334      0.187344225074
    664.799248178219      0.112887275809      0.221272925381      2.074838922915
    664.831697688849      0.545784224082      1.069231565699     10.031711235939
    664.864147199479      1.151511469620      2.254736387290     21.165886505480
    664.896596710108      1.059440908609      2.073457076978     19.474137742422
    664.929046220738      0.424649947121      0.830726100374      7.805932103301
    664.961495731367      0.074070707222      0.144844339606      1.361604914225
    664.993945241997      0.005615710601      0.010977628937      0.103233087870
    665.026394752626      0.000184835589      0.000361208837      0.003397880019
    665.058844263256      0.000002638102      0.000005154093      0.000048497684
```

In the strongest row the mean of xx, yy and zz is 8.19, so before any further broadening σ = 664.9 eV × (8.19/20000) × 1335 Å³/(ħc = 1973.3 eV Å) = 18.4 Mb, as 1 Å² is 100 Mb. The table's scale differs from the bands' by a constant, and on theirs that row is at 1.48 eV.

With the PAW file's arbitrary constant, the hole changes the energy by (-1423.239) − (-1247.190) = -176.049 eV, and the lowest empty level is at 1.487 eV. So on the scale with that constant, which isn't the photon's energy, the transitions begin at -174.562 eV. This site stands for F20.

A hole in F21's 1s shell, on a 2×2×2 mesh, with a net moment of 6 μB before it. The net moment is held, since making a hole flips no spin. The settings with the hole are below, and then the last cycles without it and with it.

(This output is printed above, under “Core-level photoemission of Na4MnSiPt2Pb4CSeF36, polymorph F1”.)

The transitions use 1080 bands on a 3×3×3 mesh, and are amplified 20000 times. These are VASP's rows round the strongest, with the energy in eV on its own scale and ε₂ along xx, yy and zz, cut of the off-diagonal columns, which aren't used:

```
    668.184049726702      0.000535581216      0.003334004518      0.009403382459
    668.216563154373      0.008093497437      0.045084231678      0.126534723312
    668.249076582043      0.062783841613      0.282015990311      0.772642553099
    668.281590009714      0.279379751710      0.850744819342      2.224669365860
    668.314103437384      0.831976140831      1.347603554870      3.459237254042
    668.346616865055      1.760682081534      1.336136346111      3.997269599721
    668.379130292725      2.318486645082      1.030392896093      3.910145160095
    668.411643720396      1.627214241241      0.598807421883      2.406633853591
    668.444157148066      0.571441228309      0.206918279088      0.759512280212
    668.476670575737      0.185843581145      0.041037163157      0.156185058718
    668.509184003407      0.496367506226      0.030703227286      0.219727627060
    668.541697431078      1.334012165708      0.079492009575      0.565950138294
    668.574210858748      1.939872214216      0.124306885232      0.865962297539
```

In the strongest row the mean of xx, yy and zz is 2.42, so before any further broadening σ = 668.4 eV × (2.42/20000) × 1335 Å³/(ħc = 1973.3 eV Å) = 5.47 Mb, as 1 Å² is 100 Mb. The table's scale differs from the bands' by a constant, and on theirs that row is at 5.00 eV.

With the PAW file's arbitrary constant, the hole changes the energy by (-1425.412) − (-1247.140) = -178.272 eV, and the lowest empty level is at 2.111 eV. So on the scale with that constant, which isn't the photon's energy, the transitions begin at -176.160 eV. This site stands for F21.

A hole in F24's 1s shell, on a 2×2×2 mesh, with a net moment of 6 μB before it. The net moment is held, since making a hole flips no spin. The settings with the hole are below, and then the last cycles without it and with it.

(This output is printed above, under “Core-level photoemission of Na4MnSiPt2Pb4CSeF36, polymorph F1”.)

The transitions use 1080 bands on a 3×3×3 mesh, and are amplified 20000 times. These are VASP's rows round the strongest, with the energy in eV on its own scale and ε₂ along xx, yy and zz, cut of the off-diagonal columns, which aren't used:

```
    663.900757095776      0.000009707380      0.000003211779      0.000001167537
    663.933164312020      0.000771770009      0.000255378942      0.000092813542
    663.965571528264      0.026503833493      0.008771239756      0.003187025256
    663.997978744509      0.393163496204      0.130131391769      0.047271797015
    664.030385960753      2.519358133699      0.833982310437      0.302879398839
    664.062793176997      6.973761318050      2.308837903421      0.838294555193
    664.095200393242      8.338973221564      2.761211668405      1.002283948495
    664.127607609486      4.307585344779      1.426536925997      0.517677950165
    664.160014825730      0.961253772414      0.318383358395      0.115507565674
    664.192422041975      0.092668394460      0.030697866734      0.011133961115
    664.224829258219      0.003859407797      0.001278681753      0.000463642872
    664.257236474463      0.000069440145      0.000023010102      0.000008340991
    664.289643690708      0.000000539767      0.000000178888      0.000000064827
```

In the strongest row the mean of xx, yy and zz is 4.03, so before any further broadening σ = 664.1 eV × (4.03/20000) × 1335 Å³/(ħc = 1973.3 eV Å) = 9.06 Mb, as 1 Å² is 100 Mb. The table's scale differs from the bands' by a constant, and on theirs that row is at 0.71 eV.

With the PAW file's arbitrary constant, the hole changes the energy by (-1424.199) − (-1247.152) = -177.047 eV, and the lowest empty level is at 0.702 eV. So on the scale with that constant, which isn't the photon's energy, the transitions begin at -176.345 eV. This site stands for F3, F24.

A hole in F29's 1s shell, on a 2×2×2 mesh, with a net moment of 6 μB before it. The net moment is held, since making a hole flips no spin. The settings with the hole are below, and then the last cycles without it and with it.

(This output is printed above, under “Core-level photoemission of Na4MnSiPt2Pb4CSeF36, polymorph F1”.)

The transitions use 1080 bands on a 3×3×3 mesh, and are amplified 20000 times. These are VASP's rows round the strongest, with the energy in eV on its own scale and ε₂ along xx, yy and zz, cut of the off-diagonal columns, which aren't used:

```
    671.260144574343      0.027285640304      0.147882160818      0.982635799889
    671.292595590780      0.018613380343      0.110755516163      0.650955847527
    671.325046607217      0.018691098335      0.150334230202      0.755360997068
    671.357497623653      0.026893516505      0.244298531928      1.126312689681
    671.389948640090      0.042210459440      0.363550385815      1.483195180048
    671.422399656527      0.076074725078      0.579829775092      2.159708355818
    671.454850672963      0.100127157426      0.729448313501      2.616069199844
    671.487301689400      0.077930706583      0.581065909673      2.020963592693
    671.519752705837      0.047867983739      0.396755907100      1.311204027908
    671.552203722273      0.057739835687      0.523001947322      1.682594419103
    671.584654738710      0.085232601337      0.727217943724      2.304651849637
    671.617105755147      0.085393521318      0.642770542556      1.935869638788
    671.649556771583      0.057285144151      0.438871797477      1.135576768118
```

In the strongest row the mean of xx, yy and zz is 1.15, so before any further broadening σ = 671.5 eV × (1.15/20000) × 1335 Å³/(ħc = 1973.3 eV Å) = 2.61 Mb, as 1 Å² is 100 Mb. The table's scale differs from the bands' by a constant, and on theirs that row is at 8.07 eV.

With the PAW file's arbitrary constant, the hole changes the energy by (-1423.919) − (-1247.157) = -176.762 eV, and the lowest empty level is at 2.375 eV. So on the scale with that constant, which isn't the photon's energy, the transitions begin at -174.388 eV. This site stands for F22, F29.

A hole in F30's 1s shell, on a 2×2×2 mesh, with a net moment of 6 μB before it. The net moment is held, since making a hole flips no spin. The settings with the hole are below, and then the last cycles without it and with it.

(This output is printed above, under “Core-level photoemission of Na4MnSiPt2Pb4CSeF36, polymorph F1”.)

The transitions use 1080 bands on a 3×3×3 mesh, and are amplified 20000 times. These are VASP's rows round the strongest, with the energy in eV on its own scale and ε₂ along xx, yy and zz, cut of the off-diagonal columns, which aren't used:

```
    663.352839343048      0.002713173045      0.001620337431      0.000131563773
    663.385584118040      0.009172696427      0.005569369893      0.000308385589
    663.418328893032      0.021975543534      0.013133250189      0.000375545201
    663.451073668025      0.135846133686      0.078457493697      0.000761733372
    663.483818443017      0.771327948325      0.443710524269      0.003628527756
    663.516563218009      1.967055079725      1.131407387534      0.009189452695
    663.549307993002      2.133990173650      1.227494080134      0.009968539966
    663.582052767994      0.982336967253      0.565087679430      0.004589595834
    663.614797542986      0.191853792513      0.110370831380      0.000896524882
    663.647542317978      0.015897179250      0.009146029746      0.000074300056
    663.680287092971      0.000558868524      0.000321551710      0.000002612491
    663.713031867963      0.000008335646      0.000004796330      0.000000038973
    663.745776642955      0.000000052748      0.000000030353      0.000000000247
```

In the strongest row the mean of xx, yy and zz is 1.12, so before any further broadening σ = 663.5 eV × (1.12/20000) × 1335 Å³/(ħc = 1973.3 eV Å) = 2.52 Mb, as 1 Å² is 100 Mb. The table's scale differs from the bands' by a constant, and on theirs that row is at 0.17 eV.

With the PAW file's arbitrary constant, the hole changes the energy by (-1424.568) − (-1247.154) = -177.414 eV, and the lowest empty level is at 0.152 eV. So on the scale with that constant, which isn't the photon's energy, the transitions begin at -177.262 eV. This site stands for F6, F30.

A hole in F31's 1s shell, on a 2×2×2 mesh, with a net moment of 6 μB before it. The net moment is held, since making a hole flips no spin. The settings with the hole are below, and then the last cycles without it and with it.

(This output is printed above, under “Core-level photoemission of Na4MnSiPt2Pb4CSeF36, polymorph F1”.)

The transitions use 1080 bands on a 3×3×3 mesh, and are amplified 20000 times. These are VASP's rows round the strongest, with the energy in eV on its own scale and ε₂ along xx, yy and zz, cut of the off-diagonal columns, which aren't used:

```
    665.973989632087      0.001851097288      0.092070390499      0.007124197585
    666.006472817595      0.004256183660      0.280694518027      0.019066213878
    666.038956003104      0.006111681693      0.488204854530      0.054516704227
    666.071439188612      0.006517927701      0.883848860939      0.196974967531
    666.103922374120      0.008526869467      2.123947308914      0.561995756805
    666.136405559628      0.009150395103      3.968469170960      1.012620218333
    666.168888745136      0.006120938261      4.605978785548      1.114857893254
    666.201371930645      0.002910671349      3.136199443800      0.715269219151
    666.233855116153      0.002223624045      1.615523201450      0.318208875524
    666.266338301661      0.005358618896      1.046504623082      0.142863439124
    666.298821487169      0.011216013353      0.977659076319      0.067718070251
    666.331304672677      0.013481642470      0.862810773756      0.044271883945
    666.363787858186      0.017012630576      0.735606477696      0.071925384219
```

In the strongest row the mean of xx, yy and zz is 1.91, so before any further broadening σ = 666.2 eV × (1.91/20000) × 1335 Å³/(ħc = 1973.3 eV Å) = 4.3 Mb, as 1 Å² is 100 Mb. The table's scale differs from the bands' by a constant, and on theirs that row is at 2.79 eV.

With the PAW file's arbitrary constant, the hole changes the energy by (-1424.920) − (-1247.142) = -177.778 eV, and the lowest empty level is at 2.206 eV. So on the scale with that constant, which isn't the photon's energy, the transitions begin at -175.572 eV. This site stands for F31.

A hole in F32's 1s shell, on a 2×2×2 mesh, with a net moment of 6 μB before it. The net moment is held, since making a hole flips no spin. The settings with the hole are below, and then the last cycles without it and with it.

(This output is printed above, under “Core-level photoemission of Na4MnSiPt2Pb4CSeF36, polymorph F1”.)

The transitions use 1080 bands on a 3×3×3 mesh, and are amplified 20000 times. These are VASP's rows round the strongest, with the energy in eV on its own scale and ε₂ along xx, yy and zz, cut of the off-diagonal columns, which aren't used:

```
    663.740912341748      0.000000091571      0.000000152644      0.000002526655
    663.773352148343      0.000006604950      0.000013314344      0.000253489652
    663.805791954937      0.000304049709      0.000612777164      0.011664962150
    663.838231761531      0.006046428635      0.012182590803      0.231869986777
    663.870671568126      0.051944136667      0.104629531307      1.991034948880
    663.903111374720      0.192794614097      0.388225562287      7.386254241767
    663.935551181315      0.309178401713      0.622392829601     11.839034246517
    663.967990987909      0.214245368883      0.431149744962      8.199507440402
    664.000430794503      0.064154985518      0.129063615518      2.453963662362
    664.032870601098      0.008302150666      0.016696164127      0.317382398728
    664.065310407692      0.000464314276      0.000933441958      0.017739971719
    664.097750214287      0.000011223019      0.000022554400      0.000428543116
    664.130190020881      0.000000117245      0.000000235537      0.000004474232
```

In the strongest row the mean of xx, yy and zz is 4.26, so before any further broadening σ = 663.9 eV × (4.26/20000) × 1335 Å³/(ħc = 1973.3 eV Å) = 9.56 Mb, as 1 Å² is 100 Mb. The table's scale differs from the bands' by a constant, and on theirs that row is at 0.55 eV.

With the PAW file's arbitrary constant, the hole changes the energy by (-1424.874) − (-1247.153) = -177.721 eV, and the lowest empty level is at 0.552 eV. So on the scale with that constant, which isn't the photon's energy, the transitions begin at -177.169 eV. This site stands for F12, F32.

A hole in F34's 1s shell, on a 2×2×2 mesh, with a net moment of 6 μB before it. The net moment is held, since making a hole flips no spin. The hole pulls an empty level down to the valence top or below it, and the gap, which is negative if an empty level of one spin lies under a filled one of the other, goes from 2.44 to 0.06 eV. Electrons flow into that level, and the charge may spread. The settings with the hole are below, and then the last cycles without it and with it.

(This output is printed above, under “Core-level photoemission of Na4MnSiPt2Pb4CSeF36, polymorph F1”.)

The transitions use 1080 bands on a 3×3×3 mesh, and are amplified 20000 times. These are VASP's rows round the strongest, with the energy in eV on its own scale and ε₂ along xx, yy and zz, cut of the off-diagonal columns, which aren't used:

```
    663.239756439398      0.000042940683      0.000097149816      0.000059403214
    663.272477688264      0.000440076295      0.001032611514      0.000610064121
    663.305198937129      0.002604826262      0.006299886965      0.003681349572
    663.337920185995      0.015373168919      0.038463629467      0.022945768780
    663.370641434861      0.105057230588      0.266664187645      0.161260203617
    663.403362683727      0.414850352065      1.055375880012      0.639670198419
    663.436083932593      0.730365625802      1.858693889776      1.126977626511
    663.468805181459      0.552328212444      1.405781067079      0.852487356545
    663.501526430325      0.178606977549      0.454632952528      0.275729214849
    663.534247679191      0.024683273626      0.062835776249      0.038113466788
    663.566968928057      0.001457688687      0.003711176022      0.002251289550
    663.599690176923      0.000036782941      0.000093656185      0.000056820249
    663.632411425789      0.000000396547      0.000001009784      0.000000612689
```

In the strongest row the mean of xx, yy and zz is 1.24, so before any further broadening σ = 663.4 eV × (1.24/20000) × 1335 Å³/(ħc = 1973.3 eV Å) = 2.78 Mb, as 1 Å² is 100 Mb. The table's scale differs from the bands' by a constant, and on theirs that row is at 0.05 eV.

With the PAW file's arbitrary constant, the hole changes the energy by (-1424.802) − (-1247.154) = -177.648 eV, and the lowest empty level is at 0.055 eV. So on the scale with that constant, which isn't the photon's energy, the transitions begin at -177.593 eV. This site stands for F34.

A hole in F35's 1s shell, on a 2×2×2 mesh, with a net moment of 6 μB before it. The net moment is held, since making a hole flips no spin. The settings with the hole are below, and then the last cycles without it and with it.

(This output is printed above, under “Core-level photoemission of Na4MnSiPt2Pb4CSeF36, polymorph F1”.)

The transitions use 1080 bands on a 3×3×3 mesh, and are amplified 20000 times. These are VASP's rows round the strongest, with the energy in eV on its own scale and ε₂ along xx, yy and zz, cut of the off-diagonal columns, which aren't used:

```
    670.993387016372      0.034073108189      0.000499292839      0.000978180635
    671.025849139740      0.122398016691      0.002676325458      0.000431993073
    671.058311263109      0.412859396809      0.008911692086      0.001208644382
    671.090773386477      0.934453812534      0.018542822992      0.003820303047
    671.123235509845      1.956021453805      0.034983263885      0.010360549743
    671.155697633213      3.138655649757      0.054397870253      0.018123938701
    671.188159756581      3.271414787509      0.058308337487      0.020403348801
    671.220621879949      2.695880950705      0.049724757273      0.019061690605
    671.253084003318      2.244131656374      0.043245038988      0.017066151760
    671.285546126686      1.752186712636      0.044412658162      0.014462605482
    671.318008250054      1.505555565630      0.055364867632      0.015057092236
    671.350470373422      1.677504307858      0.062290735935      0.017629830721
    671.382932496790      1.821652442796      0.059102089437      0.017343208454
```

In the strongest row the mean of xx, yy and zz is 1.12, so before any further broadening σ = 671.2 eV × (1.12/20000) × 1335 Å³/(ħc = 1973.3 eV Å) = 2.54 Mb, as 1 Å² is 100 Mb. The table's scale differs from the bands' by a constant, and on theirs that row is at 7.81 eV.

With the PAW file's arbitrary constant, the hole changes the energy by (-1423.794) − (-1247.161) = -176.633 eV, and the lowest empty level is at 2.256 eV. So on the scale with that constant, which isn't the photon's energy, the transitions begin at -174.377 eV. This site stands for F35.

A hole in Na2's 1s shell, on a 2×2×2 mesh, with a net moment of 6 μB before it. The net moment is held, since making a hole flips no spin. The settings with the hole are below, and then the last cycles without it and with it.

(This output is printed above, under “Core-level photoemission of Na4MnSiPt2Pb4CSeF36, polymorph F1”.)

The transitions use 1080 bands on a 3×3×3 mesh, and are amplified 40000 times. These are VASP's rows round the strongest, with the energy in eV on its own scale and ε₂ along xx, yy and zz, cut of the off-diagonal columns, which aren't used:

```
   1042.381125391049      0.033506016613      0.030041746683      0.050253277601
   1042.412152593824      0.012840844868      0.013166658084      0.020658253561
   1042.443179796598      0.019108924165      0.008659416560      0.033800674365
   1042.474206999372      0.073559206007      0.023808808392      0.125882071647
   1042.505234202147      0.211696125623      0.067637393402      0.361887121999
   1042.536261404921      0.422837367749      0.152238009938      0.769450893070
   1042.567288607695      0.538614529299      0.232164658120      1.084745797210
   1042.598315810470      0.424779527510      0.231137158530      0.969646590342
   1042.629343013244      0.285381434985      0.205452661357      0.624390230300
   1042.660370216018      0.271519012479      0.237291954313      0.418886700680
   1042.691397418793      0.261823848469      0.269611457533      0.439015724339
   1042.722424621567      0.204998681939      0.234196524408      0.514303188254
   1042.753451824341      0.150011125756      0.164868308370      0.466534659235
```

In the strongest row the mean of xx, yy and zz is 0.619, so before any further broadening σ = 1042.6 eV × (0.619/40000) × 1335 Å³/(ħc = 1973.3 eV Å) = 1.09 Mb, as 1 Å² is 100 Mb. The table's scale differs from the bands' by a constant, and on theirs that row is at 8.82 eV.

With the PAW file's arbitrary constant, the hole changes the energy by (-1430.772) − (-1247.082) = -183.689 eV, and the lowest empty level is at 1.982 eV. So on the scale with that constant, which isn't the photon's energy, the transitions begin at -181.707 eV. This site stands for Na2, Na4.

A hole in Na3's 1s shell, on a 2×2×2 mesh, with a net moment of 6 μB before it. The net moment is held, since making a hole flips no spin. The settings with the hole are below, and then the last cycles without it and with it.

(This output is printed above, under “Core-level photoemission of Na4MnSiPt2Pb4CSeF36, polymorph F1”.)

The transitions use 1080 bands on a 3×3×3 mesh, and are amplified 40000 times. These are VASP's rows round the strongest, with the energy in eV on its own scale and ε₂ along xx, yy and zz, cut of the off-diagonal columns, which aren't used:

```
   1041.434660003214      0.000526128175      0.000048790648      0.000218771586
   1041.465743612681      0.001406179109      0.000021374054      0.000040049275
   1041.496827222149      0.027309659429      0.000354402623      0.000531938808
   1041.527910831617      0.268803224199      0.003386159887      0.005197712081
   1041.558994441084      1.331272382705      0.016181091859      0.025714689042
   1041.590078050552      3.384434928039      0.039957887149      0.066032929502
   1041.621161660019      4.522474540020      0.054090660930      0.090879433199
   1041.652245269487      3.292820483913      0.043957303602      0.069890753358
   1041.683328878954      1.413276451963      0.025247383155      0.033534412518
   1041.714412488422      0.434077809916      0.020053175969      0.020694724035
   1041.745496097890      0.153227359695      0.030589959538      0.031493837321
   1041.776579707357      0.118318301971      0.034403708787      0.038325067773
   1041.807663316825      0.108916531494      0.020864051583      0.026547301521
```

In the strongest row the mean of xx, yy and zz is 1.56, so before any further broadening σ = 1041.6 eV × (1.56/40000) × 1335 Å³/(ħc = 1973.3 eV Å) = 2.74 Mb, as 1 Å² is 100 Mb. The table's scale differs from the bands' by a constant, and on theirs that row is at 7.87 eV.

With the PAW file's arbitrary constant, the hole changes the energy by (-1430.557) − (-1247.064) = -183.493 eV, and the lowest empty level is at 1.666 eV. So on the scale with that constant, which isn't the photon's energy, the transitions begin at -181.827 eV. This site stands for Na1, Na3.

A hole in Si1's 1s shell, on a 2×2×2 mesh, with a net moment of 6 μB before it. The net moment is held, since making a hole flips no spin. The settings with the hole are below, and then the last cycles without it and with it.

```
ENCUT = 450
LREAL = Auto
NBANDS = 343
ISMEAR = 0
SIGMA = 0.03
ISPIN = 2
LDAU = True
LDAUL = -1 -1 -1 -1 -1 2 -1 -1 -1
LDAUU = 0.0 0.0 0.0 0.0 0.0 2.5 0.0 0.0 0.0
NELECT = 650.0
METAGGA = R2SCAN
ICORELEVEL = 2
NUPDOWN = 6
CLNT = 4
CLN = 1
CLL = 0
CLZ = 1

       N       E                     dE             d eps       ncg     rms          rms(c)
DAV:  19    -0.124644072904E+04    0.33012E-03   -0.32811E-04  8805   0.117E-01    0.526E-02
DAV:  20    -0.124644068044E+04    0.48593E-04   -0.73740E-04 12960   0.102E-01
   1 F= -.12464407E+04 E0= -.12464407E+04  d E =-.136097-129  mag=     6.0000
the core state eigenenergies are
  83-  1s  -1807.3837

       N       E                     dE             d eps       ncg     rms          rms(c)
DAV:  14    -0.168844664271E+04    0.15079E-03   -0.36448E-04  9765   0.944E-02    0.747E-02
DAV:  15    -0.168844669033E+04   -0.47619E-04   -0.50143E-04 10575   0.831E-02
   1 F= -.16884467E+04 E0= -.16884467E+04  d E =-.772896E-55  mag=     6.0000
```

The transitions use 1080 bands on a 3×3×3 mesh, and are amplified 100000 times. These are VASP's rows round the strongest, with the energy in eV on its own scale and ε₂ along xx, yy and zz, cut of the off-diagonal columns, which aren't used:

```
   1795.903475180797      1.224152908994      0.846132661079      3.897213191351
   1795.941945956969      1.602799459384      0.707779005148      3.205322362861
   1795.980416733141      2.010513064041      0.484499475644      1.774037042597
   1796.018887509314      2.670431721829      0.379266980663      0.928801072909
   1796.057358285486      4.817242804256      0.441591127259      0.968858068467
   1796.095829061658     10.782689384853      0.672501368556      1.496470284531
   1796.134299837830     14.405343515635      1.066945352562      2.239684371411
   1796.172770614003      9.568855741399      1.247406163270      2.324633274148
   1796.211241390175      4.000065097574      1.366895410066      2.050153478909
   1796.249712166347      1.723974785043      1.306965721876      1.649919646547
   1796.288182942520      0.819400786025      0.896217427406      1.293624643277
   1796.326653718692      0.414630744956      1.004274121704      1.210785379606
   1796.365124494864      0.334181159545      1.420837133307      0.881861717508
```

In the strongest row the mean of xx, yy and zz is 5.9, so before any further broadening σ = 1796.1 eV × (5.9/100000) × 1335 Å³/(ħc = 1973.3 eV Å) = 7.18 Mb, as 1 Å² is 100 Mb. The table's scale differs from the bands' by a constant, and on theirs that row is at 9.45 eV.

With the PAW file's arbitrary constant, the hole changes the energy by (-1688.447) − (-1246.441) = -442.006 eV, and the lowest empty level is at 2.366 eV. So on the scale with that constant, which isn't the photon's energy, the transitions begin at -439.640 eV. This site stands for Si1.

A hole in Mn1's 1s shell, on a 2×2×2 mesh, with a net moment of 6 μB before it. The atom's own moment goes from 2.48 to 1.77 μB. The net moment is held, since making a hole flips no spin. The hole pulls an empty level down to the valence top or below it, and the gap, which is negative if an empty level of one spin lies under a filled one of the other, goes from 2.44 to 1.86 eV. Electrons flow into that level, and the charge may spread. The settings with the hole are below, and then the last cycles without it and with it.

```
ENCUT = 450
LREAL = Auto
NBANDS = 339
ISMEAR = 0
SIGMA = 0.1
ISPIN = 2
LDAU = True
LDAUL = -1 -1 -1 -1 2 2 -1 -1 -1
LDAUU = 0.0 0.0 0.0 0.0 2.5 2.5 0.0 0.0 0.0
METAGGA = R2SCAN
ICORELEVEL = 2
NUPDOWN = 6
CLNT = 5
CLN = 1
CLL = 0
CLZ = 1
NELECT = 642.0

       N       E                     dE             d eps       ncg     rms          rms(c)
DAV:  20    -0.124716896505E+04    0.10810E-03   -0.67844E-04 11445   0.967E-02    0.732E-02
DAV:  21    -0.124716895956E+04    0.54913E-05   -0.84275E-05  6210   0.477E-02
   1 F= -.12471690E+04 E0= -.12471690E+04  d E =-.488924E-21  mag=     6.0000
the core state eigenenergies are
  85-  1s  -6476.4875  2s   -755.9633  2p   -643.0394

       N       E                     dE             d eps       ncg     rms          rms(c)
DAV:  23    -0.148235651893E+04   -0.27321E-03   -0.19018E-04  7140   0.125E-01    0.228E-01
DAV:  24    -0.148235650516E+04    0.13768E-04   -0.39617E-04  9420   0.243E-01
   1 F= -.14823565E+04 E0= -.14823145E+04  d E =-.839570E-01  mag=     6.0000
```

The transitions use 1080 bands on a 3×3×3 mesh, and are amplified 2e+06 times. These are VASP's rows round the strongest, with the energy in eV on its own scale and ε₂ along xx, yy and zz, cut of the off-diagonal columns, which aren't used:

```
   6442.079916576964      0.292618233792      0.499411179001      0.455042187795
   6442.106632159938      0.309583454288      0.487508977510      0.449641540384
   6442.133347742913      0.330053748630      0.440530441647      0.460617219899
   6442.160063325889      0.358335194773      0.383442551107      0.483053662248
   6442.186778908864      0.398205737496      0.357156926696      0.516084831815
   6442.213494491838      0.432397547336      0.381329916240      0.551846569867
   6442.240210074813      0.427337596487      0.427879180261      0.570381328882
   6442.266925657788      0.378365139910      0.455221605998      0.560359001524
   6442.293641240763      0.330229861452      0.453401648920      0.530790392249
   6442.320356823739      0.320937514703      0.437557030524      0.501155131291
   6442.347072406713      0.336123050683      0.405504188867      0.471245720417
   6442.373787989688      0.353538301389      0.356312586940      0.441577252010
   6442.400503572663      0.367444340678      0.322446402793      0.432914887543
```

In the strongest row the mean of xx, yy and zz is 0.475, so before any further broadening σ = 6442.2 eV × (0.475/2e+06) × 1335 Å³/(ħc = 1973.3 eV Å) = 0.104 Mb, as 1 Å² is 100 Mb. The table's scale differs from the bands' by a constant, and on theirs that row is at 19.41 eV.

With the PAW file's arbitrary constant, the hole changes the energy by (-1482.315) − (-1247.169) = -235.146 eV, and the lowest empty level is at 1.400 eV. So on the scale with that constant, which isn't the photon's energy, the transitions begin at -233.745 eV. This site stands for Mn1.

A hole in Se1's 1s shell, on a 2×2×2 mesh, with a net moment of 6 μB before it. The net moment is held, since making a hole flips no spin. The settings with the hole are below, and then the last cycles without it and with it.

```
ENCUT = 450
LREAL = Auto
NBANDS = 339
ISMEAR = 0
SIGMA = 0.03
ISPIN = 2
LDAU = True
LDAUL = -1 -1 -1 -1 2 -1 -1 -1 -1
LDAUU = 0.0 0.0 0.0 0.0 2.5 0.0 0.0 0.0 0.0
METAGGA = R2SCAN
ICORELEVEL = 2
NUPDOWN = 6
CLNT = 6
CLN = 1
CLL = 0
CLZ = 1
NELECT = 642.0

       N       E                     dE             d eps       ncg     rms          rms(c)
DAV:  19    -0.124719586003E+04    0.33974E-03   -0.48012E-04 10320   0.119E-01    0.748E-02
DAV:  20    -0.124719580233E+04    0.57696E-04   -0.71404E-04 12645   0.113E-01
   1 F= -.12471958E+04 E0= -.12471958E+04  d E =-.427190E-73  mag=     6.0000
the core state eigenenergies are
  87-  1s -12575.7292  2s  -1629.4082  2p  -1437.3407  3s   -221.2678  3p   -159.9469
       3d    -58.1344

       N       E                     dE             d eps       ncg     rms          rms(c)
DAV:  15    -0.934883598656E+03    0.10867E-03   -0.28784E-04  9060   0.695E-02    0.531E-02
DAV:  16    -0.934883510280E+03    0.88377E-04   -0.10564E-04  7185   0.650E-02
   1 F= -.93488351E+03 E0= -.93488351E+03  d E =-.591356E-11  mag=     6.0000
```

The transitions use 1080 bands on a 3×3×3 mesh, and are amplified 6e+06 times. These are VASP's rows round the strongest, with the energy in eV on its own scale and ε₂ along xx, yy and zz, cut of the off-diagonal columns, which aren't used:

```
  12504.837112855097      0.008088208624      0.000125867351      0.000269275924
  12504.862903580528      0.132540423220      0.002063559655      0.004413061006
  12504.888694305959      1.276416113986      0.019882462346      0.042504080192
  12504.914485031390      7.224127613081      0.112583227109      0.240586280116
  12504.940275756820     24.028621163676      0.374652465560      0.800316389789
  12504.966066482251     46.970320123105      0.732716006202      1.564602684301
  12504.991857207682     53.959777171522      0.842161841233      1.797623080990
  12505.017647933113     36.430847265917      0.568864274724      1.213796588473
  12505.043438658546     14.455104645899      0.225826661328      0.481666251023
  12505.069229383977      3.370747406298      0.052686003959      0.112331013049
  12505.095020109407      0.461938483168      0.007223848831      0.015395940355
  12505.120810834838      0.037204444158      0.000582096572      0.001240125377
  12505.146601560269      0.001760993797      0.000027566010      0.000058705306
```

In the strongest row the mean of xx, yy and zz is 18.9, so before any further broadening σ = 12505.0 eV × (18.9/6e+06) × 1335 Å³/(ħc = 1973.3 eV Å) = 2.66 Mb, as 1 Å² is 100 Mb. The table's scale differs from the bands' by a constant, and on theirs that row is at 1.45 eV.

With the PAW file's arbitrary constant, the hole changes the energy by (-934.884) − (-1247.196) = 312.312 eV, and the lowest empty level is at 0.378 eV. So on the scale with that constant, which isn't the photon's energy, the transitions begin at 312.690 eV. This site stands for Se1.

### PtPbF6, a competing phase

Within 0.02 Å its space group is R-3, and its cell of 8 atoms has these vectors in Å, which fix x, y and z: a₁ = (3.5564, 2.0533, 2.3373); a₂ = (-3.5564, 2.0533, 2.3373); a₃ = (0.0000, -4.1066, 2.3373). Each atom's number in VASP's tables for this cell (a supercell has its own), its site and its fractional coordinates are:

```
  1 F1    0.35132 0.94189 0.23523
  2 F1    0.64868 0.05811 0.76477
  3 F1    0.23523 0.35132 0.94189
  4 F1    0.76477 0.64868 0.05811
  5 F1    0.94189 0.23523 0.35132
  6 F1    0.05811 0.76477 0.64868
  7 Pt1   0.00000 0.00000 0.00000
  8 Pb1   0.50000 0.50000 0.50000
```

(This table is printed above, under “Field gradients and hyperfine fields at the nuclei of Na4MnSiPt2Pb4CSeF36, polymorph F1”.)

Its holes are made in a supercell of 48 atoms, in which a hole's images lie at least 8.5 Å away. The electron leaves the cell, whose charge a uniform background cancels.

With this electronic permittivity, from r²SCAN for independent particles, the images' energy is 0.654 eV.

(This output is printed above, under “Core-level photoemission of Na4MnSiPt2Pb4CSeF36, polymorph F1”.)

A hole in F1's 1s shell, on a 3×2×2 mesh. The settings with the hole are below, and then the last cycles without it and with it.

(This output is printed above, under “Core-level photoemission of Na4MnSiPt2Pb4CSeF36, polymorph F1”.)

The transitions use 528 bands on a 4×3×3 mesh, and are amplified 20000 times. These are VASP's rows round the strongest, with the energy in eV on its own scale and ε₂ along xx, yy and zz, cut of the off-diagonal columns, which aren't used:

```
    665.667070369945      0.029794626708      0.001733108622      0.024050977271
    665.689990343354      0.223013329710      0.012979628996      0.180067935890
    665.712910316763      1.121829261169      0.065329671189      0.906043176314
    665.735830290172      3.798173464693      0.221312107278      3.068410403437
    665.758750263581      8.660510648712      0.504893690086      6.998290025616
    665.781670236989     13.294679661130      0.775401330984     10.745408127531
    665.804590210398     13.722277184976      0.800615426733     11.093012581794
    665.827510183807      9.504466018141      0.554660462920      7.684362592261
    665.850430157216      4.406906402034      0.257210192457      3.563266120645
    665.873350130625      1.364362512824      0.079633584141      1.103206377413
    665.896270104034      0.281341270501      0.016420092342      0.227485229646
    665.919190077443      0.038553195318      0.002249824972      0.031171359319
    665.942110050852      0.003503939947      0.000204441256      0.002832782522
```

In the strongest row the mean of xx, yy and zz is 8.54, so before any further broadening σ = 665.8 eV × (8.54/20000) × 614 Å³/(ħc = 1973.3 eV Å) = 8.85 Mb, as 1 Å² is 100 Mb. The table's scale differs from the bands' by a constant, and on theirs that row is at 2.42 eV.

With the PAW file's arbitrary constant, the hole changes the energy by (-1032.830) − (-853.865) = -178.965 eV, and the lowest empty level is at 2.397 eV. So on the scale with that constant, which isn't the photon's energy, the transitions begin at -176.567 eV. This site stands for F1.

### PbF2, a competing phase

Within 0.02 Å its space group is Pnma, and its cell of 12 atoms has these vectors in Å, which fix x, y and z: a₁ = (0.0000, -3.8641, 0.0000); a₂ = (-6.3575, 0.0000, 0.0000); a₃ = (0.0000, 0.0000, -7.6176). Each atom's number in VASP's tables for this cell (a supercell has its own), its site and its fractional coordinates are:

(This output is printed above, under “Field gradients and hyperfine fields at the nuclei of Na4MnSiPt2Pb4CSeF36, polymorph F1”.)

(This table is printed above, under “Field gradients and hyperfine fields at the nuclei of Na4MnSiPt2Pb4CSeF36, polymorph F1”.)

Its holes are made in a supercell of 48 atoms, in which a hole's images lie at least 9.9 Å away. The electron leaves the cell, whose charge a uniform background cancels.

With this electronic permittivity, from r²SCAN for independent particles, the images' energy is 0.666 eV.

(This output is printed above, under “Core-level photoemission of Na4MnSiPt2Pb4CSeF36, polymorph F1”.)

A hole in F1's 1s shell, on a 2×2×2 mesh. The settings with the hole are below, and then the last cycles without it and with it.

(This output is printed above, under “Core-level photoemission of Na4MnSiPt2Pb4CSeF36, polymorph F1”.)

The transitions use 576 bands on a 3×3×4 mesh, and are amplified 20000 times. These are VASP's rows round the strongest, with the energy in eV on its own scale and ε₂ along xx, yy and zz, cut of the off-diagonal columns, which aren't used:

```
    669.311097111756      0.026367540457      0.031352794591      0.496461544542
    669.333680370234      0.058468118015      0.126086789485      0.925164188188
    669.356263628711      0.116018075528      0.385643686814      1.385979186206
    669.378846887189      0.215783248724      0.899858234849      1.635027902007
    669.401430145666      0.370075071459      1.613257054727      1.626104322340
    669.424013404144      0.550517414120      2.257267882727      1.503388491274
    669.446596662621      0.702327879756      2.559775271024      1.383936875725
    669.469179921099      0.801654708496      2.534185816714      1.284917006113
    669.491763179576      0.852636251405      2.411708436383      1.182302089116
    669.514346438054      0.881829755383      2.321757896267      1.076364082238
    669.536929696532      0.952972028114      2.198028426291      1.031738919970
    669.559512955009      1.087017483157      1.996574003765      1.091307689661
    669.582096213487      1.192936201288      1.812896420685      1.173646770586
```

In the strongest row the mean of xx, yy and zz is 1.55, so before any further broadening σ = 669.4 eV × (1.55/20000) × 749 Å³/(ħc = 1973.3 eV Å) = 1.97 Mb, as 1 Å² is 100 Mb. The table's scale differs from the bands' by a constant, and on theirs that row is at 6.06 eV.

With the PAW file's arbitrary constant, the hole changes the energy by (-1306.112) − (-1126.287) = -179.826 eV, and the lowest empty level is at 5.385 eV. So on the scale with that constant, which isn't the photon's energy, the transitions begin at -174.441 eV. This site stands for F1.

A hole in F2's 1s shell, on a 2×2×2 mesh. The settings with the hole are below, and then the last cycles without it and with it.

(This output is printed above, under “Core-level photoemission of Na4MnSiPt2Pb4CSeF36, polymorph F1”.)

The transitions use 576 bands on a 3×3×4 mesh, and are amplified 20000 times. These are VASP's rows round the strongest, with the energy in eV on its own scale and ε₂ along xx, yy and zz, cut of the off-diagonal columns, which aren't used:

```
    676.499120216401      1.957629355212      0.034001444777      0.337010073083
    676.521769717608      1.573924070512      0.052775223504      0.527609051743
    676.544419218814      1.278529749065      0.109400774137      0.958318514345
    676.567068720021      1.172078935528      0.215275746257      1.718628380501
    676.589718221227      1.317975397140      0.350488428497      2.812389881994
    676.612367722434      1.586506479722      0.463036451294      3.831857116893
    676.635017223641      1.675175384459      0.512020726744      4.070743010512
    676.657666724847      1.416186721237      0.533651010471      3.324525890837
    676.680316226054      0.975487335345      0.649972665602      2.155021437112
    676.702965727260      0.646663868250      0.992039400472      1.216114299863
    676.725615228467      0.562728387704      1.577253488730      0.725959758863
    676.748264729674      0.656104699029      2.194249468523      0.541610555657
    676.770914230880      0.805860800609      2.494312633781      0.448897743218
```

In the strongest row the mean of xx, yy and zz is 2.09, so before any further broadening σ = 676.6 eV × (2.09/20000) × 749 Å³/(ħc = 1973.3 eV Å) = 2.68 Mb, as 1 Å² is 100 Mb. The table's scale differs from the bands' by a constant, and on theirs that row is at 13.25 eV.

With the PAW file's arbitrary constant, the hole changes the energy by (-1305.825) − (-1126.286) = -179.538 eV, and the lowest empty level is at 5.577 eV. So on the scale with that constant, which isn't the photon's energy, the transitions begin at -173.961 eV. This site stands for F2.

### NaMnF4, a competing phase

Within 0.02 Å its space group is P21/c, and its cell of 12 atoms has these vectors in Å, which fix x, y and z: a₁ = (0.0000, 4.8716, 0.0000); a₂ = (-1.8398, 0.0000, 5.4469); a₃ = (5.6750, 0.0000, -0.0157). Each atom's number in VASP's tables for this cell (a supercell has its own), its site and its fractional coordinates are:

(This output is printed above, under “Field gradients and hyperfine fields at the nuclei of Na4MnSiPt2Pb4CSeF36, polymorph F1”.)

(This table is printed above, under “Field gradients and hyperfine fields at the nuclei of Na4MnSiPt2Pb4CSeF36, polymorph F1”.)

Its holes are made in a supercell of 72 atoms, in which a hole's images lie at least 9.7 Å away. The electron leaves the cell, whose charge a uniform background cancels.

With this electronic permittivity, from r²SCAN for independent particles, the images' energy is 0.875 eV.

(This output is printed above, under “Core-level photoemission of Na4MnSiPt2Pb4CSeF36, polymorph F1”.)

A hole in F1's 1s shell, on a 3×3×2 mesh, with a net moment of 48 μB before it. The net moment is held, since making a hole flips no spin. The settings with the hole are below, and then the last cycles without it and with it.

(This output is printed above, under “Core-level photoemission of Na4MnSiPt2Pb4CSeF36, polymorph F1”.)

The transitions use 840 bands on a 3×3×3 mesh, and are amplified 20000 times. These are VASP's rows round the strongest, with the energy in eV on its own scale and ε₂ along xx, yy and zz, cut of the off-diagonal columns, which aren't used:

```
    663.635465689731      0.000000057302      0.000000013270      0.000000008866
    663.668611929505      0.000009365302      0.000002169557      0.000001449013
    663.701758169279      0.000638640523      0.000147993102      0.000098812753
    663.734904409053      0.018170345010      0.004211928814      0.002811406407
    663.768050648827      0.215685892549      0.050011351065      0.033372134843
    663.801196888601      1.068083375906      0.247728690820      0.165259744189
    663.834343128375      2.206380561339      0.511882713303      0.341381462069
    663.867489368149      1.901119575856      0.441176483760      0.294147067627
    663.900635607923      0.683203078828      0.158583919930      0.105705737053
    663.933781847697      0.102389567219      0.023771941755      0.015841499610
    663.966928087471      0.006398504381      0.001485867345      0.000989940757
    664.000074327245      0.000166712167      0.000038721698      0.000025792096
    664.033220567019      0.000001810797      0.000000420664      0.000000280141
```

In the strongest row the mean of xx, yy and zz is 1.02, so before any further broadening σ = 663.8 eV × (1.02/20000) × 903 Å³/(ħc = 1973.3 eV Å) = 1.55 Mb, as 1 Å² is 100 Mb. The table's scale differs from the bands' by a constant, and on theirs that row is at 0.45 eV.

With the PAW file's arbitrary constant, the hole changes the energy by (-768.936) − (-591.801) = -177.135 eV, and the lowest empty level is at 0.457 eV. So on the scale with that constant, which isn't the photon's energy, the transitions begin at -176.678 eV. This site stands for F1.

A hole in F2's 1s shell, on a 3×3×2 mesh, with a net moment of 48 μB before it. The net moment is held, since making a hole flips no spin. The settings with the hole are below, and then the last cycles without it and with it.

(This output is printed above, under “Core-level photoemission of Na4MnSiPt2Pb4CSeF36, polymorph F1”.)

The transitions use 840 bands on a 3×3×3 mesh, and are amplified 20000 times. These are VASP's rows round the strongest, with the energy in eV on its own scale and ε₂ along xx, yy and zz, cut of the off-diagonal columns, which aren't used:

```
    667.183320902797      0.188189680917      0.020513665988      0.462097763068
    667.216467713250      0.074622143646      0.008196209881      0.183317962907
    667.249614523703      0.012912740889      0.004635160117      0.033810249379
    667.282761334156      0.012627529044      0.063008908014      0.070908925480
    667.315908144610      0.093517694956      0.499183851384      0.546277752148
    667.349054955063      0.308414062270      1.646856306330      1.802203445438
    667.382201765516      0.423042395429      2.259178773041      2.472506912162
    667.415348575969      0.241279314336      1.288636040953      1.410443063044
    667.448495386423      0.057217598854      0.305620323710      0.334537627096
    667.481642196876      0.005642867288      0.030152242655      0.032997163208
    667.514789007329      0.000255000497      0.001543632988      0.001483642355
    667.547935817783      0.000201120250      0.002565893639      0.001250274986
    667.581082628236      0.000900541556      0.009143264415      0.006110613099
```

In the strongest row the mean of xx, yy and zz is 1.72, so before any further broadening σ = 667.4 eV × (1.72/20000) × 903 Å³/(ħc = 1973.3 eV Å) = 2.62 Mb, as 1 Å² is 100 Mb. The table's scale differs from the bands' by a constant, and on theirs that row is at 4.00 eV.

With the PAW file's arbitrary constant, the hole changes the energy by (-768.614) − (-591.794) = -176.819 eV, and the lowest empty level is at 0.645 eV. So on the scale with that constant, which isn't the photon's energy, the transitions begin at -176.174 eV. This site stands for F2.

A hole in Na1's 1s shell, on a 3×3×2 mesh, with a net moment of 48 μB before it. The net moment is held, since making a hole flips no spin. The settings with the hole are below, and then the last cycles without it and with it.

(This output is printed above, under “Core-level photoemission of Na4MnSiPt2Pb4CSeF36, polymorph F1”.)

The transitions use 840 bands on a 3×3×3 mesh, and are amplified 40000 times. These are VASP's rows round the strongest, with the energy in eV on its own scale and ε₂ along xx, yy and zz, cut of the off-diagonal columns, which aren't used:

```
   1041.428145522239      0.382096459782      0.135454856444      0.188944156390
   1041.459534787968      0.376812440433      0.096099379025      0.151426228991
   1041.490924053696      0.261401324711      0.060346465026      0.116844277087
   1041.522313319424      0.206128444453      0.069636195534      0.146852690960
   1041.553702585153      0.256305281339      0.155465759838      0.237875555579
   1041.585091850881      0.344920473498      0.306993810428      0.363980633487
   1041.616481116609      0.419338754172      0.433568455946      0.460120271633
   1041.647870382337      0.404195112126      0.432123749126      0.447645136935
   1041.679259648066      0.341038979129      0.347418855476      0.342949785139
   1041.710648913794      0.280811551545      0.285630387470      0.222064162364
   1041.742038179522      0.197313100137      0.195452099820      0.135548367168
   1041.773427445250      0.136607914663      0.086684233529      0.096396641326
   1041.804816710979      0.165931683616      0.054128304974      0.114191723686
```

In the strongest row the mean of xx, yy and zz is 0.438, so before any further broadening σ = 1041.6 eV × (0.438/40000) × 903 Å³/(ħc = 1973.3 eV Å) = 0.521 Mb, as 1 Å² is 100 Mb. The table's scale differs from the bands' by a constant, and on theirs that row is at 7.87 eV.

With the PAW file's arbitrary constant, the hole changes the energy by (-775.603) − (-591.708) = -183.896 eV, and the lowest empty level is at 2.068 eV. So on the scale with that constant, which isn't the photon's energy, the transitions begin at -181.828 eV. This site stands for Na1.

A hole in Mn1's 1s shell, on a 3×3×2 mesh, with a net moment of 48 μB before it. The atom's own moment goes from 3.30 to 3.98 μB. The net moment is held, since making a hole flips no spin. The hole pulls an empty level down to the valence top or below it, and the gap, which is negative if an empty level of one spin lies under a filled one of the other, goes from 2.44 to 0.02 eV. Electrons flow into that level, and the charge may spread. The settings with the hole are below, and then the last cycles without it and with it.

```
ENCUT = 450
LREAL = Auto
NBANDS = 299
ISMEAR = 0
SIGMA = 0.1
ISPIN = 2
LDAU = True
LDAUL = -1 -1 2 2
LDAUU = 0.0 0.0 2.5 2.5
METAGGA = R2SCAN
ICORELEVEL = 2
CLNT = 3
CLN = 1
CLL = 0
CLZ = 1
NELECT = 528.0
NUPDOWN = 48

       N       E                     dE             d eps       ncg     rms          rms(c)
DAV:  16    -0.591826700020E+03    0.54451E-03   -0.28234E-03 17190   0.287E-01    0.883E-02
DAV:  17    -0.591826745909E+03   -0.45889E-04   -0.57086E-04 11910   0.182E-01
   1 F= -.59182675E+03 E0= -.59182675E+03  d E =-.115974E-19  mag=    48.0003
the core state eigenenergies are
  61-  1s  -6474.9077  2s   -753.9701  2p   -641.0736

       N       E                     dE             d eps       ncg     rms          rms(c)
DAV:  25    -0.828656376380E+03   -0.19407E-03   -0.96378E-05  7740   0.128E-01    0.110E-01
DAV:  26    -0.828656385379E+03   -0.89988E-05   -0.12062E-04  8040   0.150E-01
   1 F= -.82865639E+03 E0= -.82863859E+03  d E =-.355855E-01  mag=    48.0000
```

The transitions use 840 bands on a 3×3×3 mesh, and are amplified 2e+06 times. These are VASP's rows round the strongest, with the energy in eV on its own scale and ε₂ along xx, yy and zz, cut of the off-diagonal columns, which aren't used:

```
   6439.606205839998      0.276758276112      0.381636708582      0.316882678747
   6439.633156750069      0.368032062381      0.491641284643      0.375238905551
   6439.660107660141      0.459483128385      0.601413795634      0.475981071394
   6439.687058570212      0.517319883315      0.735540589320      0.588063733942
   6439.714009480283      0.551648879504      0.894426007291      0.670717303671
   6439.740960390355      0.617893010818      1.027607786364      0.706911162448
   6439.767911300427      0.657233454562      1.051751741572      0.688630217401
   6439.794862210499      0.586786763737      0.924308416996      0.609287095930
   6439.821813120569      0.472852058344      0.700010183277      0.490575295408
   6439.848764030641      0.399174369995      0.490460873309      0.393504373134
   6439.875714940713      0.376894006698      0.411015431700      0.391315535754
   6439.902665850785      0.400405913875      0.468449564252      0.470644567239
   6439.929616760855      0.453733915731      0.553551945543      0.554158728691
```

In the strongest row the mean of xx, yy and zz is 0.799, so before any further broadening σ = 6439.8 eV × (0.799/2e+06) × 903 Å³/(ħc = 1973.3 eV Å) = 0.118 Mb, as 1 Å² is 100 Mb. The table's scale differs from the bands' by a constant, and on theirs that row is at 16.94 eV.

With the PAW file's arbitrary constant, the hole changes the energy by (-828.639) − (-591.827) = -236.812 eV, and the lowest empty level is at -0.420 eV. So on the scale with that constant, which isn't the photon's energy, the transitions begin at -237.232 eV. This site stands for Mn1.

### CF4, a competing phase

Within 0.02 Å its space group is C2/c, and its cell of 10 atoms has these vectors in Å, which fix x, y and z: a₁ = (0.0000, -4.1242, 0.0000); a₂ = (-4.0919, 2.0621, 0.0196); a₃ = (0.0147, 2.0621, -7.0285). Each atom's number in VASP's tables for this cell (a supercell has its own), its site and its fractional coordinates are:

(This output is printed above, under “Field gradients and hyperfine fields at the nuclei of Na4MnSiPt2Pb4CSeF36, polymorph F1”.)

| Site | Atoms in the cell | Neighbours (within 1.2 times either atom's nearest, as they are or scaled by covalent radii, with no atom but hydrogen between; a cation among anions lists only those) |
| --- | --- | --- |
| C1 | 2 | 4 F at 1.33 Å |
| F1 | 4 | 1 C at 1.33 Å |
| F2 | 4 | 1 C at 1.33 Å |

Its holes are made in a supercell of 60 atoms, in which a hole's images lie at least 9.2 Å away. The electron leaves the cell, whose charge a uniform background cancels.

With this electronic permittivity, from r²SCAN for independent particles, the images' energy is 1.270 eV.

(This output is printed above, under “Core-level photoemission of Na4MnSiPt2Pb4CSeF36, polymorph F1”.)

A hole in C1's 1s shell, on a 2×2×2 mesh. The settings with the hole are below, and then the last cycles without it and with it.

(This output is printed above, under “Core-level photoemission of Na4MnSiPt2Pb4CSeF36, polymorph F1”.)

The transitions use 608 bands on a 3×3×3 mesh, and are amplified 3000 times. These are VASP's rows round the strongest, with the energy in eV on its own scale and ε₂ along xx, yy and zz, cut of the off-diagonal columns, which aren't used:

```
    274.957867063419      0.049697349202      0.010994678635      0.083181197045
    274.981127430082      0.479991542405      0.152378357190      0.788801455283
    275.004387796744      3.074967519035      1.379512078790      4.894314283588
    275.027648163407     13.250269595798      8.141294110900     19.992703544293
    275.050908530069     39.127090130385     31.276115204210     54.302979899196
    275.074168896732     80.748390730407     78.140297730352     99.527047591856
    275.097429263395    117.996384898842    126.887524263251    125.424630114433
    275.120689630057    122.029170415683    133.871404727893    110.708334365038
    275.143949996720     88.091573022104     91.748789151284     69.168220676010
    275.167210363383     43.519480401371     40.844200868768     30.492421064574
    275.190470730045     14.445215192864     11.811211378717      9.343606104322
    275.213731096708      3.177822045564      2.218929746625      1.951839075411
    275.236991463371      0.459240012629      0.270868852043      0.273204219276
```

In the strongest row the mean of xx, yy and zz is 123, so before any further broadening σ = 275.1 eV × (123/3000) × 712 Å³/(ħc = 1973.3 eV Å) = 408 Mb, as 1 Å² is 100 Mb. The table's scale differs from the bands' by a constant, and on theirs that row is at 1.71 eV.

With the PAW file's arbitrary constant, the hole changes the energy by (-420.628) − (-382.958) = -37.669 eV, and the lowest empty level is at 1.704 eV. So on the scale with that constant, which isn't the photon's energy, the transitions begin at -35.965 eV. This site stands for C1.

A hole in F2's 1s shell, on a 2×2×2 mesh. The settings with the hole are below, and then the last cycles without it and with it.

(This output is printed above, under “Core-level photoemission of Na4MnSiPt2Pb4CSeF36, polymorph F1”.)

The transitions use 608 bands on a 3×3×3 mesh, and are amplified 20000 times. These are VASP's rows round the strongest, with the energy in eV on its own scale and ε₂ along xx, yy and zz, cut of the off-diagonal columns, which aren't used:

```
    665.933839259751      0.000297741343      0.001862997081      0.003394154387
    665.958285380857      0.004893228157      0.030615390342      0.055777985463
    665.982731501963      0.050023894085      0.312964121108      0.570191595256
    666.007177623069      0.318079947419      1.989882687718      3.625405800069
    666.031623744174      1.257831470161      7.868449261852     14.335765100785
    666.056069865280      3.093047188433     19.347733570009     35.250405212601
    666.080515986386      4.729109826053     29.580201159504     53.893596525728
    666.104962107492      4.495235291965     28.116003437370     51.226115897490
    666.129408228598      2.656182072675     16.612678172363     30.267676492796
    666.153854349703      0.975548415668      6.101160555617     11.116121841886
    666.178300470809      0.222679225711      1.392599560605      2.537279769643
    666.202746591915      0.031586827404      0.197531581101      0.359898278853
    666.227192713021      0.002784098458      0.017410053505      0.031720816076
```

In the strongest row the mean of xx, yy and zz is 29.4, so before any further broadening σ = 666.1 eV × (29.4/20000) × 712 Å³/(ħc = 1973.3 eV Å) = 35.3 Mb, as 1 Å² is 100 Mb. The table's scale differs from the bands' by a constant, and on theirs that row is at 2.70 eV.

With the PAW file's arbitrary constant, the hole changes the energy by (-555.545) − (-382.965) = -172.580 eV, and the lowest empty level is at 2.700 eV. So on the scale with that constant, which isn't the photon's energy, the transitions begin at -169.881 eV. This site stands for F1, F2.

### Na2PtF6, a competing phase

Within 0.02 Å its space group is P321, and its cell of 27 atoms has these vectors in Å, which fix x, y and z: a₁ = (0.0000, 0.0000, 5.0096); a₂ = (9.2400, 0.0000, 0.0000); a₃ = (-4.6200, 8.0020, 0.0000). Each atom's number in VASP's tables for this cell (a supercell has its own), its site and its fractional coordinates are:

(This output is printed above, under “Field gradients and hyperfine fields at the nuclei of Na4MnSiPt2Pb4CSeF36, polymorph F1”.)

(This table is printed above, under “Field gradients and hyperfine fields at the nuclei of Na4MnSiPt2Pb4CSeF36, polymorph F1”.)

Its holes are made in a supercell of 54 atoms, in which a hole's images lie at least 9.2 Å away. The electron leaves the cell, whose charge a uniform background cancels.

With this electronic permittivity, from r²SCAN for independent particles, the images' energy is 0.912 eV.

```
  frequency dependent      REAL DIELECTRIC FUNCTION (independent particle, no local field effects) density-density
     E(ev)        X           Y           Z
  ------------------------------------------------
    0.000000    2.544471    2.544471    2.455077
```

Only the diagonal is shown and used.

A hole in F2's 1s shell, on a 2×2×2 mesh. The settings with the hole are below, and then the last cycles without it and with it.

(This output is printed above, under “Core-level photoemission of Na4MnSiPt2Pb4CSeF36, polymorph F1”.)

The transitions use 592 bands on a 3×3×3 mesh, and are amplified 20000 times. These are VASP's rows round the strongest, with the energy in eV on its own scale and ε₂ along xx, yy and zz, cut of the off-diagonal columns, which aren't used:

```
    663.059166072829      0.006876842236      0.002847997323      0.004359638445
    663.082320929402      0.068565935505      0.028397833650      0.043468983023
    663.105475785975      0.445617617553      0.184571979815      0.282516084041
    663.128630642548      1.887809990904      0.781967339689      1.196875393293
    663.151785499121      5.213185878071      2.159537444713      3.305245881300
    663.174940355693      9.384340562429      3.887664115020      5.949963326176
    663.198095212266     11.011997432788      4.562246518096      6.982109371278
    663.221250068839      8.423564703756      3.490088405407      5.341048478227
    663.244404925412      4.200474538048      1.740471412547      2.663416261010
    663.267559781985      1.365456932801      0.565815313851      0.865822368100
    663.290714638558      0.289360234752      0.119912313613      0.183484656197
    663.313869495130      0.039974609125      0.016566755291      0.025348673276
    663.337024351703      0.003600118717      0.001492101495      0.002282957966
```

In the strongest row the mean of xx, yy and zz is 7.52, so before any further broadening σ = 663.2 eV × (7.52/20000) × 741 Å³/(ħc = 1973.3 eV Å) = 9.36 Mb, as 1 Å² is 100 Mb. The table's scale differs from the bands' by a constant, and on theirs that row is at -0.18 eV.

With the PAW file's arbitrary constant, the hole changes the energy by (-764.677) − (-588.239) = -176.438 eV, and the lowest empty level is at -0.190 eV. So on the scale with that constant, which isn't the photon's energy, the transitions begin at -176.628 eV. This site stands for F1, F2, F3.

A hole in Na1's 1s shell, on a 2×2×2 mesh. The settings with the hole are below, and then the last cycles without it and with it.

(This output is printed above, under “Core-level photoemission of Na4MnSiPt2Pb4CSeF36, polymorph F1”.)

The transitions use 592 bands on a 3×3×3 mesh, and are amplified 40000 times. These are VASP's rows round the strongest, with the energy in eV on its own scale and ε₂ along xx, yy and zz, cut of the off-diagonal columns, which aren't used:

```
   1042.475814587985      0.527079733568      0.461400350083      0.273176952108
   1042.501321502937      0.258731190458      0.270607845462      0.116817236509
   1042.526828417889      0.152400552948      0.139034208394      0.049206702613
   1042.552335332840      0.319847671845      0.143275156362      0.076907096658
   1042.577842247792      0.826397483652      0.244804333696      0.174608513861
   1042.603349162743      1.495884610949      0.312326933912      0.297360999346
   1042.628856077695      1.806975716020      0.263935311698      0.404500867157
   1042.654362992647      1.456425833601      0.159858257252      0.518765505370
   1042.679869907598      0.826586854911      0.104176103473      0.635460803398
   1042.705376822550      0.386141973758      0.142321115328      0.617057461222
   1042.730883737501      0.177955607006      0.244284725133      0.424970730360
   1042.756390652453      0.088672821705      0.319601494281      0.219739781742
   1042.781897567405      0.065588518684      0.298932070554      0.108547035686
```

In the strongest row the mean of xx, yy and zz is 0.825, so before any further broadening σ = 1042.6 eV × (0.825/40000) × 741 Å³/(ħc = 1973.3 eV Å) = 0.807 Mb, as 1 Å² is 100 Mb. The table's scale differs from the bands' by a constant, and on theirs that row is at 8.88 eV.

With the PAW file's arbitrary constant, the hole changes the energy by (-771.517) − (-588.160) = -183.358 eV, and the lowest empty level is at 1.985 eV. So on the scale with that constant, which isn't the photon's energy, the transitions begin at -181.373 eV. This site stands for Na1.

A hole in Na2's 1s shell, on a 2×2×2 mesh. The settings with the hole are below, and then the last cycles without it and with it.

(This output is printed above, under “Core-level photoemission of Na4MnSiPt2Pb4CSeF36, polymorph F1”.)

The transitions use 592 bands on a 3×3×3 mesh, and are amplified 40000 times. These are VASP's rows round the strongest, with the energy in eV on its own scale and ε₂ along xx, yy and zz, cut of the off-diagonal columns, which aren't used:

```
   1044.315423075175      0.291452133940      0.289034415757      0.117920038473
   1044.340879397717      0.225181400669      0.351860050820      0.100763670053
   1044.366335720259      0.158429698620      0.530514937689      0.104241472088
   1044.391792042802      0.147363347666      0.781825601542      0.158572905118
   1044.417248365344      0.170432328420      0.973714854720      0.255039913415
   1044.442704687887      0.200478144562      1.024985778193      0.370474122386
   1044.468161010429      0.218916198075      0.966944674888      0.466192786695
   1044.493617332971      0.205903909283      0.865549247053      0.495726920019
   1044.519073655514      0.178108840878      0.741370577012      0.467821991012
   1044.544529978056      0.167013639536      0.602131911905      0.465732366408
   1044.569986300598      0.163607590628      0.468963078427      0.518519874751
   1044.595442623141      0.142878077842      0.347597113040      0.533419505687
   1044.620898945683      0.114414267923      0.243690040052      0.468149032163
```

In the strongest row the mean of xx, yy and zz is 0.551, so before any further broadening σ = 1044.5 eV × (0.551/40000) × 741 Å³/(ħc = 1973.3 eV Å) = 0.54 Mb, as 1 Å² is 100 Mb. The table's scale differs from the bands' by a constant, and on theirs that row is at 10.72 eV.

With the PAW file's arbitrary constant, the hole changes the energy by (-771.689) − (-588.124) = -183.565 eV, and the lowest empty level is at 1.968 eV. So on the scale with that constant, which isn't the photon's energy, the transitions begin at -181.597 eV. This site stands for Na2.

### PbSeF6, a competing phase

Within 0.02 Å its space group is P21/c, and its cell of 32 atoms has these vectors in Å, which fix x, y and z: a₁ = (-4.5454, 0.0000, -0.0211); a₂ = (1.7431, 0.0000, -8.1087); a₃ = (0.0000, -12.2635, 0.0000). Each atom's number in VASP's tables for this cell (a supercell has its own), its site and its fractional coordinates are:

(This output is printed above, under “Field gradients and hyperfine fields at the nuclei of Na4MnSiPt2Pb4CSeF36, polymorph F1”.)

(This table is printed above, under “Field gradients and hyperfine fields at the nuclei of Na4MnSiPt2Pb4CSeF36, polymorph F1”.)

Its holes are made in a supercell of 64 atoms, in which a hole's images lie at least 8.6 Å away. The electron leaves the cell, whose charge a uniform background cancels.

With this electronic permittivity, from r²SCAN for independent particles, the images' energy is 0.662 eV.

(This output is printed above, under “Core-level photoemission of Na4MnSiPt2Pb4CSeF36, polymorph F1”.)

A hole in F1's 1s shell, on a 2×2×2 mesh. The settings with the hole are below, and then the last cycles without it and with it.

(This output is printed above, under “Core-level photoemission of Na4MnSiPt2Pb4CSeF36, polymorph F1”.)

The transitions use 720 bands on a 3×3×2 mesh, and are amplified 20000 times. These are VASP's rows round the strongest, with the energy in eV on its own scale and ε₂ along xx, yy and zz, cut of the off-diagonal columns, which aren't used:

```
    664.981551079536      0.011699147959      0.006029277464      0.017844268359
    665.004985671152      0.110750133052      0.057076145002      0.168915566706
    665.028420262768      0.677292792243      0.349048129854      1.032961291581
    665.051854854385      2.675657629684      1.378914028483      4.080576526932
    665.075289446001      6.827842612268      3.518741746752     10.412596362279
    665.098724037617     11.254077495603      5.799768328030     17.162125153817
    665.122158629234     11.980701006664      6.174184243750     18.269641920091
    665.145593220850      8.237041395225      4.244877031741     12.560491340501
    665.169027812466      3.657180043328      1.884676214958      5.576608384340
    665.192462404083      1.048517927260      0.540334836949      1.598780575182
    665.215896995699      0.194100859657      0.100025685583      0.295958179745
    665.239331587316      0.023198954042      0.011955006680      0.035372176985
    665.262766178932      0.001790052920      0.000922454790      0.002729293774
```

In the strongest row the mean of xx, yy and zz is 12.1, so before any further broadening σ = 665.1 eV × (12.1/20000) × 905 Å³/(ħc = 1973.3 eV Å) = 18.5 Mb, as 1 Å² is 100 Mb. The table's scale differs from the bands' by a constant, and on theirs that row is at 1.74 eV.

With the PAW file's arbitrary constant, the hole changes the energy by (-1025.117) − (-848.980) = -176.137 eV, and the lowest empty level is at 1.726 eV. So on the scale with that constant, which isn't the photon's energy, the transitions begin at -174.412 eV. This site stands for F1.

A hole in F2's 1s shell, on a 2×2×2 mesh. The settings with the hole are below, and then the last cycles without it and with it.

(This output is printed above, under “Core-level photoemission of Na4MnSiPt2Pb4CSeF36, polymorph F1”.)

The transitions use 720 bands on a 3×3×2 mesh, and are amplified 20000 times. These are VASP's rows round the strongest, with the energy in eV on its own scale and ε₂ along xx, yy and zz, cut of the off-diagonal columns, which aren't used:

```
    666.340757477503      0.000693161695      0.001002836120      0.002172174618
    666.363802401844      0.008095466886      0.011714218827      0.025369835825
    666.386847326185      0.061896308348      0.089580316023      0.193981061785
    666.409892250526      0.309813950966      0.448461842847      0.970996361060
    666.432937174868      1.015190812341      1.469768867909      3.181922000771
    666.455982099209      2.177715976902      3.153403003724      6.826080687265
    666.479027023550      3.058139493684      4.429067753456      9.586472663320
    666.502071947891      2.811323327503      4.072324953965      8.813464540323
    666.525116872232      1.691827389756      2.451116590268      5.304312360309
    666.548161796573      0.666479413175      0.965762924143      2.089775826394
    666.571206720915      0.171868371558      0.249089317452      0.538953728061
    666.594251645256      0.029011907856      0.042054275971      0.090986482116
    666.617296569597      0.003205677285      0.004647588692      0.010054670203
```

In the strongest row the mean of xx, yy and zz is 5.69, so before any further broadening σ = 666.5 eV × (5.69/20000) × 905 Å³/(ħc = 1973.3 eV Å) = 8.7 Mb, as 1 Å² is 100 Mb. The table's scale differs from the bands' by a constant, and on theirs that row is at 3.10 eV.

With the PAW file's arbitrary constant, the hole changes the energy by (-1026.870) − (-848.949) = -177.921 eV, and the lowest empty level is at 3.100 eV. So on the scale with that constant, which isn't the photon's energy, the transitions begin at -174.821 eV. This site stands for F2, F6.

A hole in F3's 1s shell, on a 2×2×2 mesh. The settings with the hole are below, and then the last cycles without it and with it.

(This output is printed above, under “Core-level photoemission of Na4MnSiPt2Pb4CSeF36, polymorph F1”.)

The transitions use 720 bands on a 3×3×2 mesh, and are amplified 20000 times. These are VASP's rows round the strongest, with the energy in eV on its own scale and ε₂ along xx, yy and zz, cut of the off-diagonal columns, which aren't used:

```
    674.962355656096      0.113363005219      2.002157716854      0.149845557393
    674.985306373525      0.155240848064      1.391201477125      0.081072429325
    675.008257090954      0.207989856754      1.049607184024      0.050449857294
    675.031207808384      0.280193687248      1.218641727793      0.069552555274
    675.054158525813      0.390762599363      1.916524897425      0.132143929510
    675.077109243242      0.483268393830      2.709455913839      0.201118594690
    675.100059960671      0.456952066847      2.861584468828      0.231507718543
    675.123010678101      0.316767737802      2.177503228134      0.217458560595
    675.145961395530      0.172187852775      1.245640814504      0.184285563593
    675.168912112959      0.107931194739      0.689564421151      0.164693076210
    675.191862830388      0.131867922183      0.629089494077      0.204441684722
    675.214813547818      0.206652966671      0.853106355149      0.323690115213
    675.237764265247      0.286536614044      1.132278130390      0.465370867357
```

In the strongest row the mean of xx, yy and zz is 1.18, so before any further broadening σ = 675.1 eV × (1.18/20000) × 905 Å³/(ħc = 1973.3 eV Å) = 1.83 Mb, as 1 Å² is 100 Mb. The table's scale differs from the bands' by a constant, and on theirs that row is at 11.72 eV.

With the PAW file's arbitrary constant, the hole changes the energy by (-1027.580) − (-848.940) = -178.640 eV, and the lowest empty level is at 4.358 eV. So on the scale with that constant, which isn't the photon's energy, the transitions begin at -174.283 eV. This site stands for F3.

A hole in F4's 1s shell, on a 2×2×2 mesh. The settings with the hole are below, and then the last cycles without it and with it.

(This output is printed above, under “Core-level photoemission of Na4MnSiPt2Pb4CSeF36, polymorph F1”.)

The transitions use 720 bands on a 3×3×2 mesh, and are amplified 20000 times. These are VASP's rows round the strongest, with the energy in eV on its own scale and ε₂ along xx, yy and zz, cut of the off-diagonal columns, which aren't used:

```
    666.294360819609      0.005068092446      0.007370884180      0.000239192489
    666.317490308866      0.051481416962      0.074868427189      0.002430040702
    666.340619798123      0.341484752799      0.496586097217      0.016120994804
    666.363749287380      1.479032117106      2.150689741871      0.069831657924
    666.386878776637      4.182540864891      6.081618766084      0.197499198796
    666.410008265894      7.722009620702     11.227682164991      0.364671245055
    666.433137755152      9.307217675773     13.532011126918      0.439574267956
    666.456267244409      7.322870020282     10.646538391753      0.345883379560
    666.479396733666      3.760867624795      5.467662155125      0.177650657834
    666.502526222923      1.260707339278      1.832805188693      0.059554913854
    666.525655712180      0.275826021857      0.400984422661      0.013030378064
    666.548785201437      0.039384662955      0.057254739397      0.001860634685
    666.571914690694      0.003670009935      0.005335134228      0.000173383205
```

In the strongest row the mean of xx, yy and zz is 7.76, so before any further broadening σ = 666.4 eV × (7.76/20000) × 905 Å³/(ħc = 1973.3 eV Å) = 11.9 Mb, as 1 Å² is 100 Mb. The table's scale differs from the bands' by a constant, and on theirs that row is at 3.05 eV.

With the PAW file's arbitrary constant, the hole changes the energy by (-1026.493) − (-848.957) = -177.536 eV, and the lowest empty level is at 3.043 eV. So on the scale with that constant, which isn't the photon's energy, the transitions begin at -174.493 eV. This site stands for F4, F5.

A hole in Se1's 1s shell, on a 2×2×2 mesh. The settings with the hole are below, and then the last cycles without it and with it.

```
ENCUT = 450
LREAL = Auto
NBANDS = 218
ISMEAR = 0
SIGMA = 0.03
METAGGA = R2SCAN
ICORELEVEL = 2
CLNT = 2
CLN = 1
CLL = 0
CLZ = 1
NELECT = 416.0

       N       E                     dE             d eps       ncg     rms          rms(c)
DAV:   7    -0.848996892171E+03   -0.64872E-05   -0.10956E-03  3800   0.946E-02    0.102E-01
DAV:   8    -0.848996834422E+03    0.57749E-04   -0.77509E-05  1984   0.286E-02
   1 F= -.84899683E+03 E0= -.84899683E+03  d E =-.174680E-22
the core state eigenenergies are
  49-  1s -12575.8717  2s  -1629.5449  2p  -1437.4786  3s   -221.3805  3p   -160.0590
       3d    -58.2449

       N       E                     dE             d eps       ncg     rms          rms(c)
DAV:  13    -0.536828504598E+03    0.10383E-03   -0.76186E-04  3504   0.112E-01    0.567E-02
DAV:  14    -0.536828473679E+03    0.30919E-04   -0.10583E-04  2264   0.329E-02
   1 F= -.53682847E+03 E0= -.53682847E+03  d E =-.258308E-27
```

The transitions use 720 bands on a 3×3×2 mesh, and are amplified 6e+06 times. These are VASP's rows round the strongest, with the energy in eV on its own scale and ε₂ along xx, yy and zz, cut of the off-diagonal columns, which aren't used:

```
  12504.807942321477      0.019268745176      0.000481478949      0.010828666369
  12504.832465147656      0.234445642006      0.005701040070      0.132060781060
  12504.856987973835      1.774454685415      0.042003767841      1.001779900966
  12504.881510800014      8.352780175357      0.192625767722      4.725783348940
  12504.906033626194     24.447529452600      0.551467182513     13.860303027748
  12504.930556452373     44.479871680474      1.016082120641     25.269770371561
  12504.955079278552     50.296055307841      1.550838124322     28.665997710729
  12504.979602104731     35.370293013762      4.108109013956     20.477284739586
  12505.004124930911     15.614522961840     15.101991228997     10.300000795006
  12505.028647757090      4.728434137231     40.218265322059      6.469665249810
  12505.053170583269      1.629604575034     67.388733164449      7.266239675876
  12505.077693409448      1.033168284034     69.954845844706      7.179360455933
  12505.102216235628      0.618963405153     44.921334259689      4.592595367563
```

In the strongest row the mean of xx, yy and zz is 26.8, so before any further broadening σ = 12505.0 eV × (26.8/6e+06) × 905 Å³/(ħc = 1973.3 eV Å) = 2.57 Mb, as 1 Å² is 100 Mb. The table's scale differs from the bands' by a constant, and on theirs that row is at 1.41 eV.

With the PAW file's arbitrary constant, the hole changes the energy by (-536.828) − (-848.997) = 312.168 eV, and the lowest empty level is at 0.692 eV. So on the scale with that constant, which isn't the photon's energy, the transitions begin at 312.860 eV. This site stands for Se1.

### SeF6, a competing phase

Within 0.02 Å its space group is Pnma, and its cell of 28 atoms has these vectors in Å, which fix x, y and z: a₁ = (0.0000, 0.0000, -4.7661); a₂ = (0.0000, -8.2284, 0.0000); a₃ = (-9.1279, 0.0000, 0.0000). Each atom's number in VASP's tables for this cell (a supercell has its own), its site and its fractional coordinates are:

(This output is printed above, under “Field gradients and hyperfine fields at the nuclei of Na4MnSiPt2Pb4CSeF36, polymorph F1”.)

(This table is printed above, under “Field gradients and hyperfine fields at the nuclei of Na4MnSiPt2Pb4CSeF36, polymorph F1”.)

Its holes are made in a supercell of 56 atoms, in which a hole's images lie at least 9.5 Å away. The electron leaves the cell, whose charge a uniform background cancels.

With this electronic permittivity, from r²SCAN for independent particles, the images' energy is 1.054 eV.

(This output is printed above, under “Core-level photoemission of Na4MnSiPt2Pb4CSeF36, polymorph F1”.)

A hole in F3's 1s shell, on a 3×3×2 mesh. The settings with the hole are below, and then the last cycles without it and with it.

(This output is printed above, under “Core-level photoemission of Na4MnSiPt2Pb4CSeF36, polymorph F1”.)

The transitions use 608 bands on a 4×4×3 mesh, and are amplified 20000 times. These are VASP's rows round the strongest, with the energy in eV on its own scale and ε₂ along xx, yy and zz, cut of the off-diagonal columns, which aren't used:

```
    661.989567261137      0.013016620576      0.000000039936      0.021076030283
    662.013541014285      0.128760197430      0.000000394557      0.208492397892
    662.037514767433      0.807944114670      0.000002467282      1.308299990496
    662.061488520581      3.215111027011      0.000009765533      5.206414425742
    662.085462273729      8.111972135367      0.000024465021     13.136667076706
    662.109436026876     12.974073383468      0.000038794318     21.011170777024
    662.133409780024     13.150808109191      0.000038936817     21.298088275421
    662.157383533172      8.446269960311      0.000024735231     13.679382541700
    662.181357286320      3.436590805352      0.000009945456      5.565981444923
    662.205331039468      0.885643190730      0.000002530892      1.434445739883
    662.229304792616      0.144537159763      0.000000407612      0.234107460697
    662.253278545763      0.014935357735      0.000000041546      0.024191386002
    662.277252298911      0.000977004812      0.000000002680      0.001582523570
```

In the strongest row the mean of xx, yy and zz is 11.5, so before any further broadening σ = 662.1 eV × (11.5/20000) × 716 Å³/(ħc = 1973.3 eV Å) = 13.8 Mb, as 1 Å² is 100 Mb. The table's scale differs from the bands' by a constant, and on theirs that row is at -1.25 eV.

With the PAW file's arbitrary constant, the hole changes the energy by (-533.958) − (-359.352) = -174.606 eV, and the lowest empty level is at -1.271 eV. So on the scale with that constant, which isn't the photon's energy, the transitions begin at -175.878 eV. This site stands for F1, F2, F3, F4.

A hole in Se1's 1s shell, on a 3×3×2 mesh. The settings with the hole are below, and then the last cycles without it and with it.

```
ENCUT = 450
LREAL = Auto
NBANDS = 201
ISMEAR = 0
SIGMA = 0.03
METAGGA = R2SCAN
ICORELEVEL = 2
CLNT = 2
CLN = 1
CLL = 0
CLZ = 1
NELECT = 384.0

       N       E                     dE             d eps       ncg     rms          rms(c)
DAV:   6    -0.359349679338E+03    0.18732E-03   -0.11896E-03  2912   0.893E-02    0.423E-02
DAV:   7    -0.359349684673E+03   -0.53349E-05   -0.14027E-04  1888   0.266E-02
   1 F= -.35934968E+03 E0= -.35934968E+03  d E =-.144013E-15
the core state eigenenergies are
  49-  1s -12579.1615  2s  -1632.6604  2p  -1440.5964  3s   -224.7484  3p   -163.4221
       3d    -61.5729

       N       E                     dE             d eps       ncg     rms          rms(c)
DAV:  12    -0.441006184448E+02    0.11279E-03   -0.24172E-04  2949   0.102E-01    0.242E-02
DAV:  13    -0.441005641412E+02    0.54304E-04   -0.95699E-05  1950   0.860E-02
   1 F= -.44100564E+02 E0= -.44100564E+02  d E =-.272583E-24
```

The transitions use 608 bands on a 4×4×3 mesh, and are amplified 6e+06 times. These are VASP's rows round the strongest, with the energy in eV on its own scale and ε₂ along xx, yy and zz, cut of the off-diagonal columns, which aren't used:

```
  12505.528452820045     10.352157044773      6.596913829554      2.875197677570
  12505.553086775666     18.381607559841     11.292261068130      6.770093856179
  12505.577720731286     27.996254480017     20.263317386775     16.165723446453
  12505.602354686907     39.084654569031     35.869171469728     36.973270659403
  12505.626988642529     53.021118986745     56.824196454327     69.672321121551
  12505.651622598149     67.234968844955     75.163679617057     97.399125008067
  12505.676256553770     74.036944116352     80.570506019829     96.317353213368
  12505.700890509392     65.616431164834     68.826977296337     66.370823820853
  12505.725524465013     43.472514473962     45.291027996581     32.035660618877
  12505.750158420633     20.320998778309     21.867015342486     11.006655053944
  12505.774792376254      6.451367492948      7.407970399837      2.723413172532
  12505.799426331876      1.357330794125      1.703830539415      0.481566139508
  12505.824060287496      0.186051937129      0.259869085278      0.059212264023
```

In the strongest row the mean of xx, yy and zz is 83.6, so before any further broadening σ = 12505.7 eV × (83.6/6e+06) × 716 Å³/(ħc = 1973.3 eV Å) = 6.33 Mb, as 1 Å² is 100 Mb. The table's scale differs from the bands' by a constant, and on theirs that row is at 2.13 eV.

With the PAW file's arbitrary constant, the hole changes the energy by (-44.101) − (-359.350) = 315.249 eV, and the lowest empty level is at -2.908 eV. So on the scale with that constant, which isn't the photon's energy, the transitions begin at 312.341 eV. This site stands for Se1.

### The spectra

Each is the mean over directions and sites, broadened by a Gaussian of 0.7 eV and a Lorentzian of 0.4 eV. Energies are counted from where the reference's curve first reaches half its greatest height. Two crystals' maxima need not be the same features. So the reference's whole curve is moved, in steps of 0.01 eV up to 4 either way, and scaled, until it fits the other best by least squares, leaving out the last 4 eV. The misfit is the root mean square of what is left, as a share of the curve's own, and the shift is given only where that is under 15%. Transitions are kept up to 20 eV above the lowest empty level (30 eV for Mn), or until bands run out, so an edge with weak low states ends soon after its main peak. A charged cell's images would raise a tightly bound final state by their energy and lower a free one by as much, so they aren't corrected for. The error bar is the largest of the difference between two crystals' image energies, the fit's own uncertainty, taken as half the range of shifts whose misfit is within a tenth of the best, and the spectra's step of 0.05 eV. Pt's edge in Na4MnSiPt2Pb4CSeF36 wasn't calculated, as past barium the hole's short life blurs a K edge too much. Pb's edge in Na4MnSiPt2Pb4CSeF36 wasn't calculated, as past barium the hole's short life blurs a K edge too much. In F1-1 these sites' edges stand in for their element's other sites: F1, F2, F4, F5, F7, F8, F10, F15, F16, F17, F18, F19, F20, F21, F24, F29, F30, F31, F32, F34 and F35 (of 36 sites); Na2 and Na3 (of 4 sites). In F1-1 the edge of F3, F26 and F36 is borrowed from a site whose neighbours aren't of the same elements, so that element's curve may lack peaks. A hole on F closes or all but closes the gap in F1-1 (at F7 and F34 alone), so its charge may spread there. A hole on Mn closes or all but closes the gap in F1-1 and NaMnF4, so its charge may spread there. For scale, the shifts' largest ± is 86% of the Gaussian's width of 0.7 eV.

#### C

The curves' zero, the half height of CF4's, lies at -36.41 eV on the scale with the file's constant. The cross-sections are in Mb per atom.

| Energy (eV) | Na4MnSiPt2Pb4CSeF36 (F1) | CF4 |
| --- | --- | --- |
| -2.90 | 0.247 | 0.237 |
| -2.65 | 0.291 | 0.278 |
| -2.40 | 0.348 | 0.33 |
| -2.15 | 0.425 | 0.398 |
| -1.90 | 0.53 | 0.491 |
| -1.65 | 0.683 | 0.62 |
| -1.40 | 0.918 | 0.811 |
| -1.15 | 1.32 | 1.11 |
| -0.90 | 2.1 | 1.63 |
| -0.65 | 3.91 | 2.68 |
| -0.40 | 8.03 | 5.2 |
| -0.15 | 15.4 | 11.3 |
| +0.10 | 23.7 | 22.5 |
| +0.35 | 28.3 | 33.1 |
| +0.60 | 26.3 | 32.7 |
| +0.85 | 19.4 | 21.9 |
| +1.10 | 11.4 | 10.9 |
| +1.35 | 5.85 | 5.03 |
| +1.60 | 3 | 2.61 |
| +1.85 | 1.73 | 1.6 |
| +2.10 | 1.14 | 1.1 |
| +2.35 | 0.826 | 0.802 |
| +2.60 | 0.636 | 0.615 |
| +2.85 | 0.525 | 0.488 |
| +3.10 | 0.474 | 0.397 |
| +3.35 | 0.468 | 0.33 |
| +3.60 | 0.484 | 0.279 |
| +3.85 | 0.488 | 0.24 |
| +4.10 | 0.45 | 0.209 |
| +4.35 | 0.372 | 0.185 |
| +4.60 | 0.288 | 0.167 |
| +4.85 | 0.224 | 0.155 |
| +5.10 | 0.183 | 0.149 |
| +5.35 | 0.157 | 0.149 |
| +5.60 | 0.141 | 0.158 |
| +5.85 | 0.132 | 0.17 |
| +6.10 | 0.118 | 0.176 |
| +6.35 | 0.103 | 0.171 |
| +6.60 | 0.103 | 0.13 |
| +6.85 | 0.105 | 0.14 |
| +7.10 | 0.12 | 0.146 |
| +7.35 | 0.135 | 0.155 |
| +7.60 | 0.149 | 0.173 |
| +7.85 | 0.156 | 0.195 |
| +8.10 | 0.152 | 0.21 |
| +8.35 | 0.15 | 0.212 |
| +8.60 | 0.155 | 0.207 |
| +8.85 | 0.166 | 0.214 |
| +9.10 | 0.181 | 0.254 |
| +9.35 | 0.197 | 0.307 |
| +9.60 | 0.213 | 0.325 |
| +9.85 | 0.229 | 0.311 |
| +10.10 | 0.253 | 0.306 |
| +10.35 | 0.295 | 0.326 |
| +10.60 | 0.353 | 0.348 |
| +10.85 | 0.413 | 0.356 |
| +11.10 | 0.458 | 0.358 |
| +11.35 | 0.482 | 0.37 |
| +11.60 | 0.489 | 0.393 |
| +11.85 | 0.487 | 0.422 |
| +12.10 | 0.478 | 0.448 |
| +12.35 | 0.464 | 0.461 |
| +12.60 | 0.457 | 0.456 |
| +12.85 | 0.463 | 0.435 |
| +13.10 | 0.48 | 0.408 |
| +13.35 | 0.5 | 0.385 |
| +13.60 | 0.521 | 0.366 |
| +13.85 | 0.548 | 0.345 |
| +14.10 | 0.575 | 0.327 |
| +14.35 | 0.594 | 0.329 |
| +14.60 | 0.599 | 0.353 |
| +14.85 | 0.592 | 0.382 |
| +15.10 | 0.57 | 0.399 |
| +15.35 | 0.539 | 0.405 |
| +15.60 | 0.511 | 0.403 |
| +15.85 | 0.49 | 0.404 |
| +16.10 | 0.473 | 0.417 |
| +16.35 | 0.458 | 0.449 |
| +16.60 | 0.453 | 0.494 |
| +16.85 | 0.458 | 0.537 |
| +17.10 | 0.469 | 0.563 |
| +17.35 | 0.474 | 0.563 |
| +17.60 | 0.467 | 0.55 |
| +17.85 | 0.452 | 0.537 |
| +18.10 | 0.436 | 0.519 |
| +18.35 | 0.421 | 0.495 |
| +18.60 | 0.407 | 0.481 |
| +18.85 | 0.393 | 0.49 |
| +19.10 |  | 0.518 |
| +19.35 |  | 0.552 |

#### F

The curves' zero, the half height of PtPbF6's, lies at -177.02 eV on the scale with the file's constant. The cross-sections are in Mb per atom.

| Energy (eV) | Na4MnSiPt2Pb4CSeF36 (F1) | PtPbF6 | PbF2 | NaMnF4 | CF4 | Na2PtF6 | PbSeF6 | SeF6 |
| --- | --- | --- | --- | --- | --- | --- | --- | --- |
| -3.55 | 0.00177 | 0.00345 | 0 | 0 | 0 | 0.00354 | 0 | 0.00382 |
| -3.30 | 0.00212 | 0.00396 | 0 | 0.000615 | 0 | 0.00404 | 0.00142 | 0.00426 |
| -3.05 | 0.0025 | 0.00458 | 0 | 0.000799 | 0 | 0.00466 | 0.00184 | 0.00479 |
| -2.80 | 0.00293 | 0.00532 | 0 | 0.00104 | 0 | 0.00545 | 0.00213 | 0.00542 |
| -2.55 | 0.00348 | 0.00627 | 0 | 0.00126 | 0 | 0.00645 | 0.00259 | 0.00619 |
| -2.30 | 0.00424 | 0.00748 | 0.00106 | 0.00159 | 0 | 0.00774 | 0.00303 | 0.00714 |
| -2.05 | 0.00529 | 0.0091 | 0.00157 | 0.00198 | 0 | 0.00948 | 0.00358 | 0.00832 |
| -1.80 | 0.00682 | 0.0113 | 0.00202 | 0.00253 | 0 | 0.0119 | 0.00416 | 0.00983 |
| -1.55 | 0.00921 | 0.0145 | 0.00244 | 0.0032 | 0 | 0.0154 | 0.00487 | 0.0118 |
| -1.30 | 0.0136 | 0.0194 | 0.00288 | 0.00407 | 0 | 0.0207 | 0.00562 | 0.0144 |
| -1.05 | 0.0226 | 0.0275 | 0.00341 | 0.0054 | 0 | 0.0296 | 0.00652 | 0.018 |
| -0.80 | 0.0414 | 0.0422 | 0.00412 | 0.00779 | 0 | 0.0468 | 0.00769 | 0.0232 |
| -0.55 | 0.0748 | 0.0735 | 0.00493 | 0.0128 | 0 | 0.086 | 0.00912 | 0.0312 |
| -0.30 | 0.119 | 0.15 | 0.00585 | 0.0243 | 0 | 0.184 | 0.0109 | 0.0444 |
| -0.05 | 0.16 | 0.321 | 0.00687 | 0.0468 | 0 | 0.385 | 0.0131 | 0.0694 |
| +0.20 | 0.189 | 0.572 | 0.00804 | 0.0759 | 0 | 0.63 | 0.0161 | 0.126 |
| +0.45 | 0.2 | 0.717 | 0.00944 | 0.0959 | 0 | 0.706 | 0.0204 | 0.267 |
| +0.70 | 0.182 | 0.598 | 0.0112 | 0.097 | 0 | 0.527 | 0.0267 | 0.565 |
| +0.95 | 0.139 | 0.348 | 0.0134 | 0.0803 | 0 | 0.282 | 0.037 | 0.952 |
| +1.20 | 0.1 | 0.166 | 0.0163 | 0.0544 | 0.0037 | 0.13 | 0.0567 | 1.1 |
| +1.45 | 0.0887 | 0.0836 | 0.0205 | 0.0336 | 0.00586 | 0.0648 | 0.1 | 0.849 |
| +1.70 | 0.103 | 0.0536 | 0.0268 | 0.0251 | 0.00707 | 0.0385 | 0.198 | 0.464 |
| +1.95 | 0.138 | 0.0456 | 0.0376 | 0.0273 | 0.00792 | 0.0264 | 0.376 | 0.215 |
| +2.20 | 0.172 | 0.0481 | 0.0579 | 0.0408 | 0.00876 | 0.02 | 0.597 | 0.108 |
| +2.45 | 0.176 | 0.0519 | 0.0979 | 0.0716 | 0.00973 | 0.0168 | 0.74 | 0.0646 |
| +2.70 | 0.144 | 0.0489 | 0.178 | 0.118 | 0.0109 | 0.016 | 0.699 | 0.0448 |
| +2.95 | 0.109 | 0.0396 | 0.324 | 0.161 | 0.0122 | 0.017 | 0.544 | 0.0343 |
| +3.20 | 0.0965 | 0.0311 | 0.516 | 0.182 | 0.0139 | 0.0177 | 0.427 | 0.0283 |
| +3.45 | 0.108 | 0.0284 | 0.659 | 0.192 | 0.0158 | 0.0163 | 0.383 | 0.0253 |
| +3.70 | 0.127 | 0.0325 | 0.676 | 0.203 | 0.0183 | 0.0136 | 0.367 | 0.0249 |
| +3.95 | 0.141 | 0.0467 | 0.597 | 0.208 | 0.0213 | 0.0119 | 0.349 | 0.0265 |
| +4.20 | 0.151 | 0.0795 | 0.508 | 0.19 | 0.0256 | 0.0117 | 0.323 | 0.0285 |
| +4.45 | 0.161 | 0.14 | 0.464 | 0.144 | 0.0325 | 0.0127 | 0.297 | 0.0291 |
| +4.70 | 0.173 | 0.226 | 0.472 | 0.0971 | 0.0402 | 0.0149 | 0.286 | 0.0283 |
| +4.95 | 0.182 | 0.323 | 0.505 | 0.0676 | 0.0502 | 0.0195 | 0.29 | 0.0282 |
| +5.20 | 0.185 | 0.399 | 0.522 | 0.0529 | 0.0643 | 0.0288 | 0.285 | 0.0307 |
| +5.45 | 0.183 | 0.412 | 0.496 | 0.0457 | 0.0859 | 0.0437 | 0.261 | 0.0368 |
| +5.70 | 0.178 | 0.358 | 0.434 | 0.0427 | 0.122 | 0.0592 | 0.23 | 0.0483 |
| +5.95 | 0.174 | 0.272 | 0.361 | 0.0428 | 0.19 | 0.0676 | 0.206 | 0.0707 |
| +6.20 | 0.183 | 0.193 | 0.297 | 0.0478 | 0.347 | 0.0744 | 0.187 | 0.122 |
| +6.45 | 0.221 | 0.132 | 0.245 | 0.0621 | 0.735 | 0.0979 | 0.172 | 0.245 |
| +6.70 | 0.298 | 0.0934 | 0.194 | 0.0901 | 1.53 | 0.144 | 0.158 | 0.486 |
| +6.95 | 0.386 | 0.0785 | 0.142 | 0.131 | 2.49 | 0.191 | 0.141 | 0.767 |
| +7.20 | 0.419 | 0.0928 | 0.0962 | 0.185 | 2.77 | 0.227 | 0.119 | 0.885 |
| +7.45 | 0.376 | 0.147 | 0.0629 | 0.253 | 2.06 | 0.269 | 0.0962 | 0.833 |
| +7.70 | 0.322 | 0.243 | 0.0432 | 0.33 | 1.11 | 0.319 | 0.0766 | 0.795 |
| +7.95 | 0.313 | 0.332 | 0.0334 | 0.403 | 0.522 | 0.354 | 0.0622 | 0.738 |
| +8.20 | 0.339 | 0.341 | 0.0296 | 0.462 | 0.277 | 0.377 | 0.0525 | 0.544 |
| +8.45 | 0.368 | 0.268 | 0.0294 | 0.507 | 0.184 | 0.415 | 0.0472 | 0.307 |
| +8.70 | 0.384 | 0.189 | 0.032 | 0.547 | 0.15 | 0.495 | 0.0464 | 0.157 |
| +8.95 | 0.387 | 0.151 | 0.0386 | 0.58 | 0.148 | 0.596 | 0.0538 | 0.0936 |
| +9.20 | 0.388 | 0.143 | 0.0534 | 0.595 | 0.185 | 0.653 | 0.0754 | 0.0745 |
| +9.45 | 0.394 | 0.14 | 0.0869 | 0.588 | 0.304 | 0.637 | 0.122 | 0.081 |
| +9.70 | 0.411 | 0.131 | 0.155 | 0.575 | 0.589 | 0.594 | 0.196 | 0.105 |
| +9.95 | 0.437 | 0.127 | 0.261 | 0.575 | 1.03 | 0.578 | 0.28 | 0.13 |
| +10.20 | 0.462 | 0.154 | 0.388 | 0.587 | 1.35 | 0.582 | 0.362 | 0.134 |
| +10.45 | 0.473 | 0.24 | 0.514 | 0.596 | 1.24 | 0.578 | 0.445 | 0.123 |
| +10.70 | 0.471 | 0.374 | 0.587 | 0.595 | 0.86 | 0.565 | 0.512 | 0.116 |
| +10.95 | 0.463 | 0.496 | 0.551 | 0.592 | 0.525 | 0.562 | 0.531 | 0.13 |
| +11.20 | 0.461 | 0.537 | 0.437 | 0.591 | 0.353 | 0.571 | 0.515 | 0.166 |
| +11.45 | 0.466 | 0.488 | 0.333 | 0.585 | 0.293 | 0.57 | 0.494 | 0.195 |
| +11.70 | 0.475 | 0.408 | 0.278 | 0.573 | 0.276 | 0.55 | 0.485 | 0.204 |
| +11.95 | 0.486 | 0.354 | 0.254 | 0.559 | 0.272 | 0.521 | 0.492 | 0.225 |
| +12.20 | 0.499 | 0.342 | 0.244 | 0.547 | 0.28 | 0.497 | 0.509 | 0.286 |
| +12.45 | 0.509 | 0.351 | 0.246 | 0.534 | 0.292 | 0.476 | 0.518 | 0.379 |
| +12.70 | 0.51 | 0.374 | 0.26 | 0.517 | 0.3 | 0.456 | 0.51 | 0.484 |
| +12.95 | 0.503 | 0.423 | 0.282 | 0.498 | 0.308 | 0.433 | 0.481 | 0.581 |
| +13.20 | 0.492 | 0.498 | 0.307 | 0.482 | 0.316 | 0.396 | 0.438 | 0.659 |
| +13.45 | 0.481 | 0.565 | 0.332 | 0.469 | 0.322 | 0.342 | 0.398 | 0.724 |
| +13.70 | 0.468 | 0.599 | 0.354 | 0.457 | 0.314 | 0.293 | 0.37 | 0.764 |
| +13.95 | 0.455 | 0.606 | 0.37 | 0.443 | 0.301 | 0.266 | 0.35 | 0.782 |
| +14.20 | 0.442 | 0.597 | 0.374 | 0.428 | 0.295 | 0.262 | 0.334 | 0.812 |
| +14.45 | 0.428 | 0.572 | 0.365 | 0.411 | 0.311 | 0.268 | 0.315 | 0.854 |
| +14.70 | 0.415 | 0.536 | 0.346 | 0.39 | 0.36 | 0.272 | 0.291 | 0.869 |
| +14.95 | 0.403 | 0.498 | 0.326 | 0.364 | 0.423 | 0.267 | 0.269 | 0.839 |
| +15.20 | 0.392 | 0.464 | 0.307 | 0.334 | 0.443 | 0.255 | 0.254 | 0.772 |
| +15.45 | 0.379 | 0.441 | 0.291 | 0.305 | 0.411 | 0.246 | 0.249 | 0.678 |
| +15.70 | 0.366 | 0.43 | 0.278 | 0.282 | 0.376 | 0.248 | 0.25 | 0.565 |
| +15.95 | 0.354 | 0.424 | 0.272 | 0.267 | 0.37 | 0.267 | 0.252 | 0.453 |
| +16.20 | 0.345 | 0.411 | 0.271 | 0.26 | 0.376 | 0.291 | 0.253 | 0.364 |
| +16.45 | 0.338 | 0.381 | 0.272 | 0.259 | 0.368 | 0.299 | 0.255 | 0.304 |
| +16.70 | 0.332 | 0.335 | 0.28 | 0.262 | 0.349 | 0.279 | 0.261 | 0.265 |
| +16.95 | 0.325 | 0.284 | 0.295 | 0.267 | 0.337 | 0.24 | 0.271 | 0.24 |
| +17.20 | 0.318 | 0.242 | 0.315 | 0.27 | 0.342 | 0.202 | 0.282 | 0.224 |
| +17.45 | 0.308 | 0.217 | 0.332 | 0.271 | 0.35 | 0.18 | 0.287 | 0.214 |
| +17.70 | 0.297 | 0.206 | 0.343 | 0.268 | 0.338 | 0.175 | 0.286 | 0.2 |
| +17.95 | 0.288 | 0.206 | 0.351 | 0.264 | 0.306 | 0.179 | 0.285 | 0.182 |
| +18.20 | 0.283 | 0.213 | 0.357 | 0.258 | 0.268 | 0.184 | 0.286 | 0.165 |
| +18.45 |  | 0.221 | 0.362 | 0.252 | 0.238 | 0.188 | 0.29 | 0.153 |
| +18.70 |  | 0.223 | 0.362 | 0.247 | 0.22 | 0.193 | 0.294 | 0.146 |
| +18.95 |  | 0.219 | 0.357 | 0.241 | 0.214 | 0.196 | 0.297 | 0.142 |
| +19.20 |  | 0.212 | 0.353 | 0.233 | 0.218 | 0.196 | 0.297 | 0.139 |
| +19.45 |  |  | 0.353 |  | 0.227 |  | 0.294 | 0.139 |
| +19.70 |  |  | 0.356 |  | 0.239 |  | 0.293 | 0.145 |
| +19.95 |  |  | 0.358 |  | 0.254 |  | 0.296 | 0.156 |
| +20.20 |  |  | 0.358 |  | 0.268 |  | 0.302 |  |
| +20.45 |  |  | 0.353 |  | 0.273 |  | 0.307 |  |
| +20.70 |  |  | 0.343 |  | 0.27 |  | 0.31 |  |
| +20.95 |  |  | 0.331 |  | 0.268 |  | 0.31 |  |
| +21.20 |  |  | 0.321 |  | 0.268 |  |  |  |
| +21.45 |  |  | 0.312 |  | 0.268 |  |  |  |
| +21.70 |  |  |  |  | 0.271 |  |  |  |
| +21.95 |  |  |  |  | 0.279 |  |  |  |
| +22.20 |  |  |  |  | 0.282 |  |  |  |
| +22.45 |  |  |  |  | 0.271 |  |  |  |
| +22.70 |  |  |  |  | 0.251 |  |  |  |
| +22.95 |  |  |  |  | 0.232 |  |  |  |
| +23.20 |  |  |  |  | 0.217 |  |  |  |
| +23.45 |  |  |  |  | 0.202 |  |  |  |
| +23.70 |  |  |  |  | 0.188 |  |  |  |
| +23.95 |  |  |  |  | 0.176 |  |  |  |
| +24.20 |  |  |  |  | 0.171 |  |  |  |
| +24.45 |  |  |  |  | 0.175 |  |  |  |
| +24.70 |  |  |  |  | 0.185 |  |  |  |
| +24.95 |  |  |  |  | 0.192 |  |  |  |
| +25.20 |  |  |  |  | 0.195 |  |  |  |

#### Na

The cross-sections are in Mb per atom.

| Energy (eV) | Na4MnSiPt2Pb4CSeF36 (F1) | NaMnF4 | Na2PtF6 |
| --- | --- | --- | --- |
| -8.50 | 0 | 0 | 0 |
| -8.25 | 0 | 0 | 0 |
| -8.00 | 0 | 0 | 0 |
| -7.75 | 0 | 0 | 0 |
| -7.50 | 0 | 0 | 0 |
| -7.25 | 0 | 0 | 0 |
| -7.00 | 0 | 0 | 0.000305 |
| -6.75 | 0.000356 | 0 | 0.00043 |
| -6.50 | 0.000478 | 0.000429 | 0.000626 |
| -6.25 | 0.000706 | 0.000779 | 0.000972 |
| -6.00 | 0.00116 | 0.0016 | 0.00175 |
| -5.75 | 0.00198 | 0.00304 | 0.00348 |
| -5.50 | 0.00316 | 0.00443 | 0.00674 |
| -5.25 | 0.00479 | 0.00458 | 0.011 |
| -5.00 | 0.00676 | 0.00362 | 0.014 |
| -4.75 | 0.0084 | 0.00266 | 0.0134 |
| -4.50 | 0.00897 | 0.00229 | 0.00984 |
| -4.25 | 0.00833 | 0.00246 | 0.00605 |
| -4.00 | 0.00718 | 0.00315 | 0.00386 |
| -3.75 | 0.00645 | 0.00453 | 0.00303 |
| -3.50 | 0.00643 | 0.00679 | 0.00294 |
| -3.25 | 0.00747 | 0.00959 | 0.00319 |
| -3.00 | 0.00974 | 0.0121 | 0.00362 |
| -2.75 | 0.0126 | 0.0134 | 0.00427 |
| -2.50 | 0.0158 | 0.0133 | 0.00516 |
| -2.25 | 0.0206 | 0.0127 | 0.00639 |
| -2.00 | 0.0264 | 0.0127 | 0.00826 |
| -1.75 | 0.0309 | 0.0137 | 0.0117 |
| -1.50 | 0.0339 | 0.0163 | 0.0186 |
| -1.25 | 0.0368 | 0.0225 | 0.0304 |
| -1.00 | 0.0398 | 0.0349 | 0.0458 |
| -0.75 | 0.0436 | 0.0555 | 0.0626 |
| -0.50 | 0.0509 | 0.0863 | 0.0833 |
| -0.25 | 0.065 | 0.129 | 0.11 |
| +0.00 | 0.0935 | 0.176 | 0.132 |
| +0.25 | 0.151 | 0.214 | 0.141 |
| +0.50 | 0.235 | 0.234 | 0.144 |
| +0.75 | 0.309 | 0.247 | 0.158 |
| +1.00 | 0.344 | 0.256 | 0.19 |
| +1.25 | 0.352 | 0.257 | 0.23 |
| +1.50 | 0.345 | 0.25 | 0.262 |
| +1.75 | 0.323 | 0.24 | 0.272 |
| +2.00 | 0.296 | 0.231 | 0.268 |
| +2.25 | 0.275 | 0.228 | 0.263 |
| +2.50 | 0.257 | 0.229 | 0.262 |
| +2.75 | 0.241 | 0.228 | 0.262 |
| +3.00 | 0.233 | 0.223 | 0.264 |
| +3.25 | 0.229 | 0.216 | 0.27 |
| +3.50 | 0.22 | 0.211 | 0.271 |
| +3.75 | 0.208 | 0.204 | 0.259 |
| +4.00 | 0.198 | 0.196 | 0.248 |
| +4.25 | 0.194 | 0.191 | 0.249 |
| +4.50 | 0.195 | 0.194 | 0.257 |
| +4.75 | 0.199 | 0.201 | 0.259 |
| +5.00 | 0.201 | 0.208 | 0.249 |
| +5.25 | 0.203 | 0.215 | 0.235 |
| +5.50 | 0.21 | 0.222 | 0.225 |
| +5.75 | 0.218 | 0.232 | 0.218 |
| +6.00 | 0.221 | 0.245 | 0.216 |
| +6.25 | 0.218 | 0.256 | 0.224 |
| +6.50 | 0.212 | 0.264 | 0.242 |
| +6.75 | 0.21 | 0.271 | 0.265 |
| +7.00 | 0.209 | 0.278 | 0.284 |
| +7.25 | 0.21 | 0.279 | 0.289 |
| +7.50 | 0.211 | 0.276 | 0.285 |
| +7.75 | 0.212 | 0.272 | 0.279 |
| +8.00 | 0.209 | 0.269 | 0.268 |
| +8.25 | 0.202 | 0.268 | 0.247 |
| +8.50 | 0.195 | 0.264 | 0.212 |
| +8.75 | 0.19 | 0.258 | 0.173 |
| +9.00 | 0.185 | 0.248 | 0.143 |
| +9.25 | 0.18 | 0.233 | 0.128 |
| +9.50 | 0.176 | 0.213 | 0.126 |
| +9.75 | 0.173 | 0.191 | 0.131 |
| +10.00 | 0.172 | 0.171 | 0.139 |
| +10.25 | 0.17 | 0.155 | 0.146 |
| +10.50 | 0.168 | 0.143 | 0.15 |
| +10.75 | 0.166 | 0.136 | 0.152 |
| +11.00 | 0.165 | 0.134 | 0.151 |
| +11.25 | 0.165 | 0.134 | 0.148 |
| +11.50 | 0.161 | 0.135 | 0.149 |
| +11.75 | 0.155 | 0.135 | 0.157 |
| +12.00 | 0.148 | 0.134 | 0.168 |
| +12.25 | 0.143 | 0.133 | 0.18 |
| +12.50 | 0.141 | 0.132 | 0.186 |
| +12.75 | 0.141 | 0.133 | 0.183 |
| +13.00 | 0.141 | 0.137 | 0.17 |
| +13.25 | 0.139 | 0.143 | 0.151 |
| +13.50 |  |  | 0.133 |
| +13.75 |  |  |  |
| +14.00 |  |  |  |
| +14.25 |  |  |  |
| +14.50 |  |  |  |
| +14.75 |  |  |  |
| +15.00 |  |  |  |
| +15.25 |  |  |  |
| +15.50 |  |  |  |
| +15.75 |  |  |  |
| +16.00 |  |  |  |
| +16.25 |  |  |  |

#### Si

The cross-sections are in Mb per atom.

| Energy (eV) | Na4MnSiPt2Pb4CSeF36 (F1) |
| --- | --- |
| -8.70 | 0 |
| -8.45 | 0 |
| -8.20 | 0 |
| -7.95 | 0 |
| -7.70 | 0 |
| -7.45 | 0 |
| -7.20 | 0 |
| -6.95 | 0 |
| -6.70 | 0 |
| -6.45 | 0 |
| -6.20 | 0 |
| -5.95 | 0 |
| -5.70 | 0 |
| -5.45 | 0 |
| -5.20 | 0.00242 |
| -4.95 | 0.00358 |
| -4.70 | 0.00513 |
| -4.45 | 0.00798 |
| -4.20 | 0.0113 |
| -3.95 | 0.0158 |
| -3.70 | 0.02 |
| -3.45 | 0.0236 |
| -3.20 | 0.0307 |
| -2.95 | 0.0452 |
| -2.70 | 0.064 |
| -2.45 | 0.0781 |
| -2.20 | 0.0833 |
| -1.95 | 0.0832 |
| -1.70 | 0.0841 |
| -1.45 | 0.0912 |
| -1.20 | 0.104 |
| -0.95 | 0.114 |
| -0.70 | 0.12 |
| -0.45 | 0.134 |
| -0.20 | 0.177 |
| +0.05 | 0.265 |
| +0.30 | 0.429 |
| +0.55 | 0.708 |
| +0.80 | 1.1 |
| +1.05 | 1.51 |
| +1.30 | 1.72 |
| +1.55 | 1.57 |
| +1.80 | 1.19 |
| +2.05 | 0.804 |
| +2.30 | 0.537 |
| +2.55 | 0.383 |
| +2.80 | 0.301 |
| +3.05 | 0.244 |
| +3.30 | 0.195 |
| +3.55 | 0.159 |
| +3.80 | 0.136 |
| +4.05 | 0.122 |
| +4.30 | 0.111 |
| +4.55 | 0.105 |
| +4.80 | 0.101 |
| +5.05 | 0.0988 |
| +5.30 | 0.0956 |
| +5.55 | 0.092 |
| +5.80 | 0.089 |
| +6.05 | 0.087 |
| +6.30 | 0.0849 |
| +6.55 | 0.0823 |
| +6.80 | 0.0785 |
| +7.05 | 0.0731 |
| +7.30 | 0.0659 |
| +7.55 | 0.0584 |
| +7.80 | 0.0534 |
| +8.05 | 0.0508 |
| +8.30 | 0.0501 |
| +8.55 | 0.0496 |
| +8.80 | 0.0488 |
| +9.05 | 0.0481 |
| +9.30 | 0.0476 |
| +9.55 | 0.0468 |
| +9.80 | 0.0456 |
| +10.05 | 0.0449 |
| +10.30 | 0.0458 |
| +10.55 | 0.0484 |
| +10.80 | 0.0519 |
| +11.05 | 0.0553 |
| +11.30 | 0.0583 |
| +11.55 | 0.0614 |
| +11.80 | 0.0644 |
| +12.05 | 0.0669 |
| +12.30 | 0.0681 |
| +12.55 | 0.0677 |
| +12.80 | 0.0653 |
| +13.05 | 0.062 |
| +13.30 |  |
| +13.55 |  |
| +13.80 |  |
| +14.05 |  |
| +14.30 |  |
| +14.55 |  |
| +14.80 |  |
| +15.05 |  |
| +15.30 |  |

#### Mn

The curves' zero, the half height of NaMnF4's, lies at -224.49 eV on the scale with the file's constant. The cross-sections are in Mb per atom.

| Energy (eV) | Na4MnSiPt2Pb4CSeF36 (F1) | NaMnF4 |
| --- | --- | --- |
| -15.75 | 0 | 0 |
| -15.50 | 0 | 0 |
| -15.25 | 0 | 0 |
| -15.00 | 0 | 0 |
| -14.75 | 0 | 0 |
| -14.50 | 0 | 0 |
| -14.25 | 0 | 0 |
| -14.00 | 0 | 0 |
| -13.75 | 0 | 0 |
| -13.50 | 0 | 0 |
| -13.25 | 0 | 0 |
| -13.00 | 0 | 0.0000823 |
| -12.75 | 0 | 0.0000969 |
| -12.50 | 0 | 0.0000808 |
| -12.25 | 0 | 0 |
| -12.00 | 0 | 0 |
| -11.75 | 0 | 0 |
| -11.50 | 0 | 0 |
| -11.25 | 0 | 0 |
| -11.00 | 0 | 0.0000871 |
| -10.75 | 0 | 0.000175 |
| -10.50 | 0 | 0.000325 |
| -10.25 | 0 | 0.000459 |
| -10.00 | 0.000126 | 0.000453 |
| -9.75 | 0.000252 | 0.000321 |
| -9.50 | 0.000442 | 0.000194 |
| -9.25 | 0.000598 | 0.000139 |
| -9.00 | 0.000644 | 0.000151 |
| -8.75 | 0.000646 | 0.000234 |
| -8.50 | 0.000661 | 0.000394 |
| -8.25 | 0.000609 | 0.000601 |
| -8.00 | 0.00045 | 0.000789 |
| -7.75 | 0.000288 | 0.000936 |
| -7.50 | 0.00021 | 0.00102 |
| -7.25 | 0.000194 | 0.000998 |
| -7.00 | 0.000179 | 0.00086 |
| -6.75 | 0.000146 | 0.000682 |
| -6.50 | 0.000123 | 0.000549 |
| -6.25 | 0.000134 | 0.000514 |
| -6.00 | 0.000194 | 0.000584 |
| -5.75 | 0.000342 | 0.000757 |
| -5.50 | 0.0006 | 0.00102 |
| -5.25 | 0.000896 | 0.00136 |
| -5.00 | 0.0011 | 0.00177 |
| -4.75 | 0.00117 | 0.00227 |
| -4.50 | 0.00119 | 0.00291 |
| -4.25 | 0.00122 | 0.0037 |
| -4.00 | 0.00127 | 0.0046 |
| -3.75 | 0.00131 | 0.0056 |
| -3.50 | 0.00127 | 0.00683 |
| -3.25 | 0.00109 | 0.0084 |
| -3.00 | 0.000849 | 0.0102 |
| -2.75 | 0.000696 | 0.012 |
| -2.50 | 0.000673 | 0.0137 |
| -2.25 | 0.000728 | 0.0154 |
| -2.00 | 0.000841 | 0.0173 |
| -1.75 | 0.00102 | 0.0195 |
| -1.50 | 0.00124 | 0.022 |
| -1.25 | 0.00151 | 0.0249 |
| -1.00 | 0.00181 | 0.028 |
| -0.75 | 0.00203 | 0.0305 |
| -0.50 | 0.00212 | 0.0322 |
| -0.25 | 0.00226 | 0.0332 |
| +0.00 | 0.00269 | 0.0341 |
| +0.25 | 0.00342 | 0.035 |
| +0.50 | 0.00423 | 0.0357 |
| +0.75 | 0.00499 | 0.036 |
| +1.00 | 0.00576 | 0.0366 |
| +1.25 | 0.00642 | 0.0382 |
| +1.50 | 0.00686 | 0.0411 |
| +1.75 | 0.00723 | 0.0446 |
| +2.00 | 0.00781 | 0.0479 |
| +2.25 | 0.00864 | 0.0513 |
| +2.50 | 0.00962 | 0.0543 |
| +2.75 | 0.0108 | 0.0563 |
| +3.00 | 0.0125 | 0.0581 |
| +3.25 | 0.0144 | 0.0606 |
| +3.50 | 0.016 | 0.0629 |
| +3.75 | 0.0172 | 0.0642 |
| +4.00 | 0.0179 | 0.0651 |
| +4.25 | 0.0184 | 0.0661 |
| +4.50 | 0.0188 | 0.0674 |
| +4.75 | 0.0198 | 0.068 |
| +5.00 | 0.0217 | 0.0675 |
| +5.25 | 0.0246 | 0.0665 |
| +5.50 | 0.0286 | 0.065 |
| +5.75 | 0.0337 | 0.0631 |
| +6.00 | 0.039 | 0.0616 |
| +6.25 | 0.0435 | 0.0611 |
| +6.50 | 0.0471 | 0.0617 |
| +6.75 | 0.0507 | 0.0627 |
| +7.00 | 0.0543 | 0.063 |
| +7.25 | 0.0573 | 0.0618 |
| +7.50 | 0.0597 | 0.0589 |
| +7.75 | 0.0622 | 0.0551 |
| +8.00 | 0.066 | 0.0512 |
| +8.25 | 0.0711 | 0.0484 |
| +8.50 | 0.0764 | 0.0472 |
| +8.75 | 0.0794 | 0.0472 |
| +9.00 | 0.0794 | 0.0477 |
| +9.25 | 0.0776 | 0.0484 |
| +9.50 | 0.0763 | 0.0483 |
| +9.75 | 0.076 | 0.0466 |
| +10.00 | 0.0761 | 0.0436 |
| +10.25 | 0.0759 | 0.0409 |
| +10.50 | 0.075 | 0.0396 |
| +10.75 | 0.0735 | 0.0398 |
| +11.00 | 0.0722 | 0.0409 |
| +11.25 | 0.0714 | 0.0423 |
| +11.50 | 0.0702 | 0.0433 |
| +11.75 | 0.0679 | 0.0436 |
| +12.00 | 0.0647 | 0.0429 |
| +12.25 | 0.0615 | 0.0412 |
| +12.50 | 0.0591 | 0.0391 |
| +12.75 | 0.0575 | 0.0377 |
| +13.00 | 0.0564 | 0.0374 |
| +13.25 | 0.0554 | 0.0383 |
| +13.50 | 0.0544 | 0.0393 |
| +13.75 | 0.0535 | 0.0396 |
| +14.00 | 0.0528 | 0.0389 |
| +14.25 | 0.0524 | 0.0377 |
| +14.50 | 0.0521 | 0.0368 |
| +14.75 | 0.0515 | 0.0365 |
| +15.00 | 0.0501 | 0.0365 |
| +15.25 | 0.0484 | 0.0367 |
| +15.50 | 0.0475 | 0.0367 |
| +15.75 | 0.0482 | 0.0361 |
| +16.00 | 0.0499 | 0.035 |
| +16.25 | 0.0513 |  |
| +16.50 | 0.052 |  |
| +16.75 | 0.0523 |  |
| +17.00 | 0.0523 |  |
| +17.25 | 0.0517 |  |
| +17.50 | 0.0501 |  |
| +17.75 | 0.0481 |  |
| +18.00 | 0.0466 |  |
| +18.25 | 0.0456 |  |
| +18.50 | 0.0444 |  |
| +18.75 | 0.0434 |  |
| +19.00 | 0.0425 |  |
| +19.25 | 0.0415 |  |
| +19.50 | 0.0398 |  |

#### Se

The curves' zero, the half height of PbSeF6's, lies at 312.82 eV on the scale with the file's constant. The cross-sections are in Mb per atom.

| Energy (eV) | Na4MnSiPt2Pb4CSeF36 (F1) | PbSeF6 | SeF6 |
| --- | --- | --- | --- |
| -3.50 | 0.00294 | 0.00258 | 0 |
| -3.25 | 0.00338 | 0.00294 | 0 |
| -3.00 | 0.00394 | 0.00338 | 0 |
| -2.75 | 0.00465 | 0.00394 | 0 |
| -2.50 | 0.00557 | 0.00466 | 0 |
| -2.25 | 0.00682 | 0.0056 | 0 |
| -2.00 | 0.00857 | 0.00687 | 0 |
| -1.75 | 0.0112 | 0.00867 | 0 |
| -1.50 | 0.0153 | 0.0114 | 0 |
| -1.25 | 0.0229 | 0.0158 | 0.00131 |
| -1.00 | 0.0391 | 0.0241 | 0.00169 |
| -0.75 | 0.077 | 0.0421 | 0.00193 |
| -0.50 | 0.151 | 0.0819 | 0.00214 |
| -0.25 | 0.251 | 0.149 | 0.00237 |
| +0.00 | 0.328 | 0.223 | 0.00264 |
| +0.25 | 0.345 | 0.29 | 0.00296 |
| +0.50 | 0.322 | 0.369 | 0.00335 |
| +0.75 | 0.298 | 0.424 | 0.00381 |
| +1.00 | 0.258 | 0.366 | 0.00438 |
| +1.25 | 0.178 | 0.226 | 0.00509 |
| +1.50 | 0.097 | 0.111 | 0.00598 |
| +1.75 | 0.0493 | 0.0536 | 0.00714 |
| +2.00 | 0.0292 | 0.0298 | 0.00867 |
| +2.25 | 0.0208 | 0.0192 | 0.0108 |
| +2.50 | 0.0158 | 0.0137 | 0.0138 |
| +2.75 | 0.0117 | 0.0103 | 0.0182 |
| +3.00 | 0.00863 | 0.00816 | 0.0255 |
| +3.25 | 0.00662 | 0.00668 | 0.0386 |
| +3.50 | 0.00537 | 0.00568 | 0.0669 |
| +3.75 | 0.00457 | 0.00512 | 0.136 |
| +4.00 | 0.00404 | 0.005 | 0.294 |
| +4.25 | 0.00382 | 0.00524 | 0.536 |
| +4.50 | 0.00399 | 0.00564 | 0.7 |
| +4.75 | 0.00449 | 0.00609 | 0.612 |
| +5.00 | 0.00501 | 0.00653 | 0.369 |
| +5.25 | 0.00528 | 0.00671 | 0.176 |
| +5.50 | 0.00526 | 0.00655 | 0.0827 |
| +5.75 | 0.00499 | 0.00623 | 0.0453 |
| +6.00 | 0.00443 | 0.00604 | 0.0288 |
| +6.25 | 0.00403 | 0.006 | 0.0202 |
| +6.50 | 0.00355 | 0.00614 | 0.015 |
| +6.75 | 0.00303 | 0.00579 | 0.0116 |
| +7.00 | 0.00209 | 0.00483 | 0.00931 |
| +7.25 | 0.00159 | 0.00386 | 0.00763 |
| +7.50 | 0.00144 | 0.00274 | 0.00637 |
| +7.75 | 0.0016 | 0.00182 | 0.00541 |
| +8.00 | 0.00198 | 0.00126 | 0.00467 |
| +8.25 | 0.00254 | 0.001 | 0.00407 |
| +8.50 | 0.00313 | 0.000954 | 0.0036 |
| +8.75 | 0.00362 | 0.00104 | 0.00322 |
| +9.00 | 0.00402 | 0.00124 | 0.00293 |
| +9.25 | 0.0045 | 0.00164 | 0.00274 |
| +9.50 | 0.00528 | 0.00241 | 0.00271 |
| +9.75 | 0.0067 | 0.00397 | 0.0029 |
| +10.00 | 0.00915 | 0.00702 | 0.00324 |
| +10.25 | 0.0125 | 0.0122 | 0.00329 |
| +10.50 | 0.0155 | 0.019 | 0.00263 |
| +10.75 | 0.0173 | 0.0253 | 0.00137 |
| +11.00 | 0.0179 | 0.0288 | 0.00107 |
| +11.25 | 0.0178 | 0.0287 | 0.00107 |
| +11.50 | 0.0175 | 0.0257 | 0.00144 |
| +11.75 | 0.0181 | 0.0216 | 0.00227 |
| +12.00 | 0.0205 | 0.0183 | 0.0037 |
| +12.25 | 0.0239 | 0.0166 | 0.00551 |
| +12.50 | 0.0258 | 0.0156 | 0.00718 |
| +12.75 | 0.0242 | 0.0144 | 0.00822 |
| +13.00 | 0.0205 | 0.0134 | 0.00847 |
| +13.25 | 0.017 | 0.0134 | 0.00828 |
| +13.50 | 0.0146 | 0.0144 | 0.00824 |
| +13.75 | 0.0129 | 0.0152 | 0.00836 |
| +14.00 | 0.0117 | 0.0149 | 0.00812 |
| +14.25 | 0.0111 | 0.0139 | 0.00757 |
| +14.50 | 0.0107 | 0.0128 | 0.00708 |
| +14.75 | 0.0104 | 0.012 | 0.00661 |
| +15.00 | 0.0101 | 0.0116 | 0.00605 |
| +15.25 | 0.00983 | 0.0111 | 0.00557 |
| +15.50 | 0.0096 | 0.0105 | 0.00529 |
| +15.75 | 0.00953 | 0.01 | 0.00511 |
| +16.00 | 0.00965 | 0.00971 | 0.00489 |
| +16.25 | 0.00984 | 0.0096 | 0.00465 |
| +16.50 | 0.0101 | 0.00984 | 0.00448 |
| +16.75 | 0.0104 | 0.0104 | 0.0044 |
| +17.00 | 0.011 | 0.011 | 0.00453 |
| +17.25 | 0.012 | 0.0114 | 0.00503 |
| +17.50 | 0.0133 | 0.0117 | 0.00586 |
| +17.75 | 0.0142 | 0.0119 | 0.00649 |
| +18.00 | 0.0143 | 0.0123 | 0.00664 |
| +18.25 | 0.0139 | 0.0126 | 0.00661 |
| +18.50 | 0.0135 | 0.0126 |  |
| +18.75 | 0.0131 | 0.0124 |  |

| Element | Phase | Fitted shift (eV) | The fit's uncertainty (eV) | Difference of image energies (eV) |
| --- | --- | --- | --- | --- |
| C | Na4MnSiPt2Pb4CSeF36 (F1) | -0.06 | 0.03 | 0.60 |

| Element | Phase | Reference | Up to five most prominent maxima, in eV (height in Mb) | Misfit to the reference (%) | Shift that aligns them (eV) |
| --- | --- | --- | --- | --- | --- |
| C | Na4MnSiPt2Pb4CSeF36 (F1) | CF4 | +0.4 (28.4) | 12.7 | -0.06 ± 0.60 |
| C | CF4 | CF4 | +0.4 (34.6) | the reference |  |
| F | Na4MnSiPt2Pb4CSeF36 (F1) | PtPbF6 | +0.5 (0.2), +2.3 (0.18), +7.1 (0.419), +12.6 (0.511) | 47.2 | shapes differ |
| F | PtPbF6 | PtPbF6 | +0.5 (0.717), +5.3 (0.416), +8.1 (0.35), +11.2 (0.537), +13.9 (0.606) | the reference |  |
| F | PbF2 | PtPbF6 | +3.6 (0.685), +5.2 (0.522), +10.7 (0.589), +14.1 (0.375), +18.5 (0.362) | 64.1 | shapes differ |
| F | NaMnF4 | PtPbF6 | +0.6 (0.0989), +3.9 (0.209), +9.2 (0.595), +10.5 (0.596) | 52.3 | shapes differ |
| F | CF4 | PtPbF6 | +7.1 (2.8), +10.2 (1.36), +15.1 (0.444) | 73.9 | shapes differ |
| F | Na2PtF6 | PtPbF6 | +0.4 (0.714), +9.2 (0.655), +16.4 (0.299) | 57.3 | shapes differ |
| F | PbSeF6 | PtPbF6 | +2.5 (0.747), +10.9 (0.531), +12.4 (0.518) | 56.7 | shapes differ |
| F | SeF6 | PtPbF6 | +1.2 (1.11), +7.2 (0.885), +14.6 (0.87) | 54.5 | shapes differ |
| Mn | Na4MnSiPt2Pb4CSeF36 (F1) | NaMnF4 | +8.8 (0.0798), +16.9 (0.0524) | 22.3 | shapes differ |
| Mn | NaMnF4 | NaMnF4 | +4.8 (0.068), +11.7 (0.0436), +13.7 (0.0396) | the reference |  |
| Se | Na4MnSiPt2Pb4CSeF36 (F1) | PbSeF6 | +0.2 (0.347), +12.5 (0.0258) | 19.3 | shapes differ |
| Se | PbSeF6 | PbSeF6 | +0.8 (0.424), +11.1 (0.0292) | the reference |  |
| Se | SeF6 | PbSeF6 | +4.5 (0.704) | 21.0 | shapes differ |

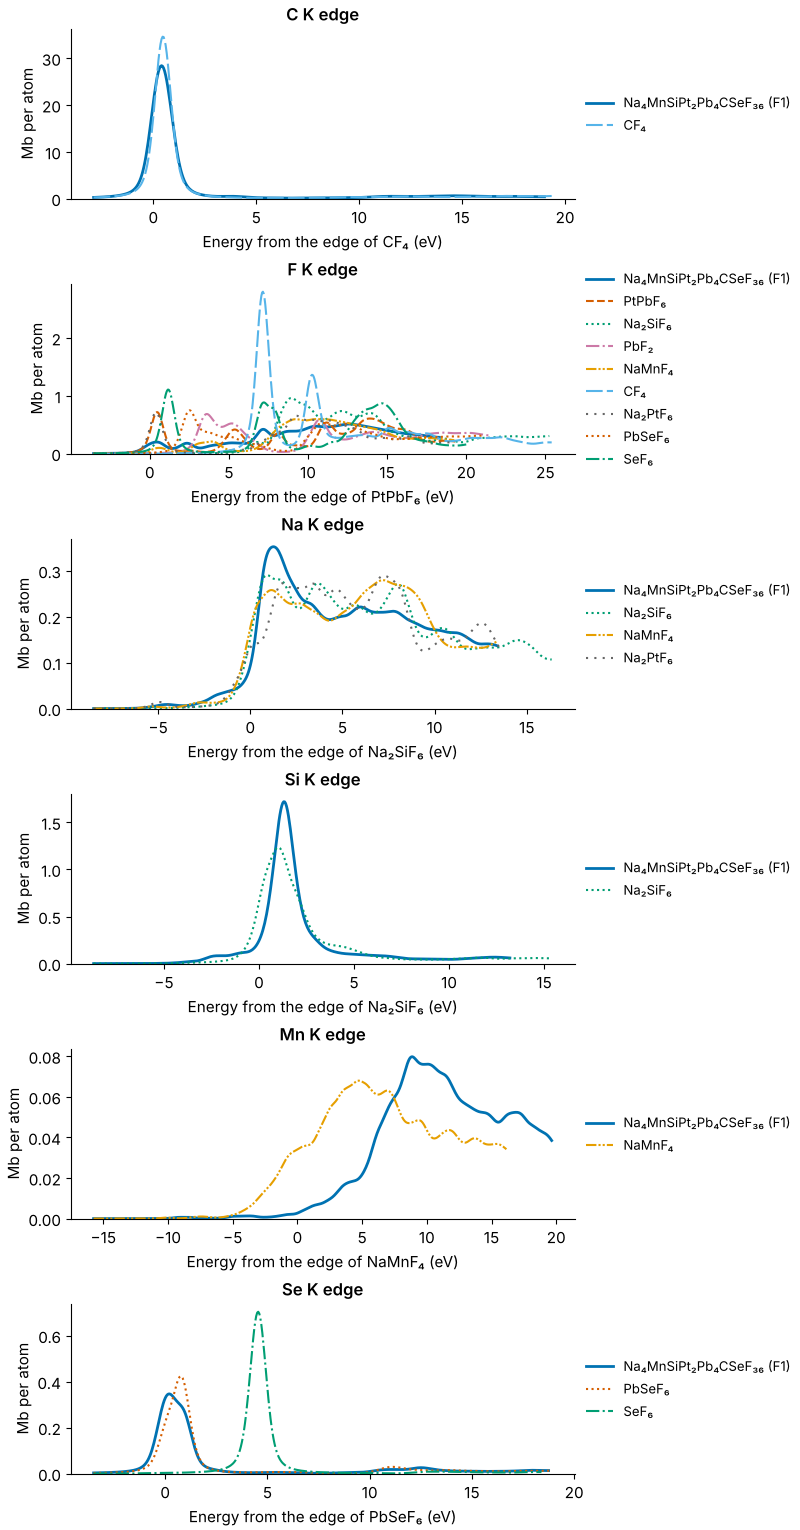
The K edges of a powder of Na4MnSiPt2Pb4CSeF36 (F1) and of its competing phases, with a whole core hole, in r²SCAN+U. Lines are broadened by a Gaussian of 0.7 eV and a Lorentzian of 0.4 eV. The hole's lifetime isn't included, and would blur a heavy element's edge much more.

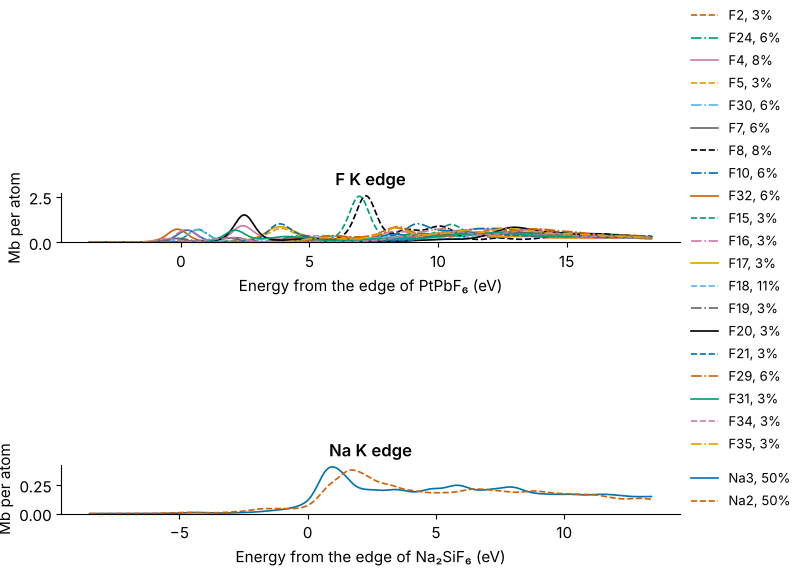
The K edges of single sites of Na4MnSiPt2Pb4CSeF36 (F1-1), each with the share of the element's atoms that it stands for.

### Wall times

Each is the whole time from the start to the converged result. Like runs can differ several times over from one machine to another.

```
VASP, r²SCAN+U, ground state, a hole in C1's 1s and its K edge, Na4MnSiPt2Pb4CSeF36 (F1-1), 100 atoms, 450 eV, 2×2×2 k-points, then 1080 bands on 3×3×3: 32.5 min on 60 virtual CPU cores (AMD EPYC)
VASP, r²SCAN+U, ground state, a hole in F1's 1s and its K edge, Na4MnSiPt2Pb4CSeF36 (F1-1), 100 atoms, 450 eV, 2×2×2 k-points, then 1080 bands on 3×3×3: 31.6 min on 60 virtual CPU cores (AMD EPYC)
VASP, r²SCAN+U, ground state, a hole in F2's 1s and its K edge, Na4MnSiPt2Pb4CSeF36 (F1-1), 100 atoms, 450 eV, 2×2×2 k-points, then 1080 bands on 3×3×3: 48.0 min on 60 virtual CPU cores (AMD EPYC)
VASP, r²SCAN+U, ground state, a hole in F4's 1s and its K edge, Na4MnSiPt2Pb4CSeF36 (F1-1), 100 atoms, 450 eV, 2×2×2 k-points, then 1080 bands on 3×3×3: 35.2 min on 60 virtual CPU cores (AMD EPYC)
VASP, r²SCAN+U, ground state, a hole in F5's 1s and its K edge, Na4MnSiPt2Pb4CSeF36 (F1-1), 100 atoms, 450 eV, 2×2×2 k-points, then 1080 bands on 3×3×3: 35.4 min on 60 virtual CPU cores (AMD EPYC)
VASP, r²SCAN+U, ground state, a hole in F7's 1s and its K edge, Na4MnSiPt2Pb4CSeF36 (F1-1), 100 atoms, 450 eV, 2×2×2 k-points, then 1080 bands on 3×3×3: 38.6 min on 60 virtual CPU cores (AMD EPYC)
VASP, r²SCAN+U, ground state, a hole in F8's 1s and its K edge, Na4MnSiPt2Pb4CSeF36 (F1-1), 100 atoms, 450 eV, 2×2×2 k-points, then 1080 bands on 3×3×3: 39.2 min on 60 virtual CPU cores (AMD EPYC)
VASP, r²SCAN+U, ground state, a hole in F10's 1s and its K edge, Na4MnSiPt2Pb4CSeF36 (F1-1), 100 atoms, 450 eV, 2×2×2 k-points, then 1080 bands on 3×3×3: 30.6 min on 60 virtual CPU cores (AMD EPYC)
VASP, r²SCAN+U, ground state, a hole in F15's 1s and its K edge, Na4MnSiPt2Pb4CSeF36 (F1-1), 100 atoms, 450 eV, 2×2×2 k-points, then 1080 bands on 3×3×3: 29.0 min on 60 virtual CPU cores (AMD EPYC)
VASP, r²SCAN+U, ground state, a hole in F16's 1s and its K edge, Na4MnSiPt2Pb4CSeF36 (F1-1), 100 atoms, 450 eV, 2×2×2 k-points, then 1080 bands on 3×3×3: 33.0 min on 60 virtual CPU cores (AMD EPYC)
VASP, r²SCAN+U, ground state, a hole in F17's 1s and its K edge, Na4MnSiPt2Pb4CSeF36 (F1-1), 100 atoms, 450 eV, 2×2×2 k-points, then 1080 bands on 3×3×3: 55.3 min on 60 virtual CPU cores (AMD EPYC)
VASP, r²SCAN+U, ground state, a hole in F18's 1s and its K edge, Na4MnSiPt2Pb4CSeF36 (F1-1), 100 atoms, 450 eV, 2×2×2 k-points, then 1080 bands on 3×3×3: 33.2 min on 60 virtual CPU cores (AMD EPYC)
VASP, r²SCAN+U, ground state, a hole in F19's 1s and its K edge, Na4MnSiPt2Pb4CSeF36 (F1-1), 100 atoms, 450 eV, 2×2×2 k-points, then 1080 bands on 3×3×3: 77.5 min on 60 virtual CPU cores (AMD EPYC)
VASP, r²SCAN+U, ground state, a hole in F20's 1s and its K edge, Na4MnSiPt2Pb4CSeF36 (F1-1), 100 atoms, 450 eV, 2×2×2 k-points, then 1080 bands on 3×3×3: 41.0 min on 60 virtual CPU cores (Intel(R) Xeon(R) Processor)
VASP, r²SCAN+U, ground state, a hole in F21's 1s and its K edge, Na4MnSiPt2Pb4CSeF36 (F1-1), 100 atoms, 450 eV, 2×2×2 k-points, then 1080 bands on 3×3×3: 29.9 min on 60 virtual CPU cores (AMD EPYC)
VASP, r²SCAN+U, ground state, a hole in F24's 1s and its K edge, Na4MnSiPt2Pb4CSeF36 (F1-1), 100 atoms, 450 eV, 2×2×2 k-points, then 1080 bands on 3×3×3: 55.8 min on 60 virtual CPU cores (Intel(R) Xeon(R) Processor)
VASP, r²SCAN+U, ground state, a hole in F29's 1s and its K edge, Na4MnSiPt2Pb4CSeF36 (F1-1), 100 atoms, 450 eV, 2×2×2 k-points, then 1080 bands on 3×3×3: 38.8 min on 60 virtual CPU cores (Intel(R) Xeon(R) Processor)
VASP, r²SCAN+U, ground state, a hole in F30's 1s and its K edge, Na4MnSiPt2Pb4CSeF36 (F1-1), 100 atoms, 450 eV, 2×2×2 k-points, then 1080 bands on 3×3×3: 97.8 min on 60 virtual CPU cores (AMD EPYC)
VASP, r²SCAN+U, ground state, a hole in F31's 1s and its K edge, Na4MnSiPt2Pb4CSeF36 (F1-1), 100 atoms, 450 eV, 2×2×2 k-points, then 1080 bands on 3×3×3: 67.0 min on 60 virtual CPU cores (AMD EPYC)
VASP, r²SCAN+U, ground state, a hole in F32's 1s and its K edge, Na4MnSiPt2Pb4CSeF36 (F1-1), 100 atoms, 450 eV, 2×2×2 k-points, then 1080 bands on 3×3×3: 56.9 min on 60 virtual CPU cores (AMD EPYC)
VASP, r²SCAN+U, ground state, a hole in F34's 1s and its K edge, Na4MnSiPt2Pb4CSeF36 (F1-1), 100 atoms, 450 eV, 2×2×2 k-points, then 1080 bands on 3×3×3: 85.9 min on 60 virtual CPU cores (Intel(R) Xeon(R) Processor)
VASP, r²SCAN+U, ground state, a hole in F35's 1s and its K edge, Na4MnSiPt2Pb4CSeF36 (F1-1), 100 atoms, 450 eV, 2×2×2 k-points, then 1080 bands on 3×3×3: 59.6 min on 60 virtual CPU cores (AMD EPYC)
VASP, r²SCAN+U, ground state, a hole in Na2's 1s and its K edge, Na4MnSiPt2Pb4CSeF36 (F1-1), 100 atoms, 450 eV, 2×2×2 k-points, then 1080 bands on 3×3×3: 39.9 min on 60 virtual CPU cores (AMD EPYC)
VASP, r²SCAN+U, ground state, a hole in Na3's 1s and its K edge, Na4MnSiPt2Pb4CSeF36 (F1-1), 100 atoms, 450 eV, 2×2×2 k-points, then 1080 bands on 3×3×3: 36.9 min on 60 virtual CPU cores (Intel(R) Xeon(R) Processor)
VASP, r²SCAN+U, ground state, a hole in Si1's 1s and its K edge, Na4MnSiPt2Pb4CSeF36 (F1-1), 100 atoms, 450 eV, 2×2×2 k-points, then 1080 bands on 3×3×3: 42.8 min on 60 virtual CPU cores (AMD EPYC)
VASP, r²SCAN+U, ground state, a hole in Mn1's 1s and its K edge, Na4MnSiPt2Pb4CSeF36 (F1-1), 100 atoms, 450 eV, 2×2×2 k-points, then 1080 bands on 3×3×3: 43.9 min on 60 virtual CPU cores (AMD EPYC)
VASP, r²SCAN+U, ground state, a hole in Se1's 1s and its K edge, Na4MnSiPt2Pb4CSeF36 (F1-1), 100 atoms, 450 eV, 2×2×2 k-points, then 1080 bands on 3×3×3: 33.4 min on 60 virtual CPU cores (AMD EPYC)
VASP, r²SCAN, ground state, a hole in F1's 1s and its K edge, PtPbF6, 48 atoms, 450 eV, 3×2×2 k-points, then 528 bands on 4×3×3: 10.3 min on 16 virtual CPU cores (AMD EPYC)
VASP, r²SCAN, ground state, a hole in F1's 1s and its K edge, PbF2, 48 atoms, 450 eV, 2×2×2 k-points, then 576 bands on 3×3×4: 14.3 min on 16 virtual CPU cores (AMD EPYC)
VASP, r²SCAN, ground state, a hole in F2's 1s and its K edge, PbF2, 48 atoms, 450 eV, 2×2×2 k-points, then 576 bands on 3×3×4: 18.1 min on 16 virtual CPU cores (AMD EPYC)
VASP, r²SCAN+U, ground state, a hole in F1's 1s and its K edge, NaMnF4, 72 atoms, 450 eV, 3×3×2 k-points, then 840 bands on 3×3×3: 33.9 min on 60 virtual CPU cores (Intel(R) Xeon(R) Processor)
VASP, r²SCAN+U, ground state, a hole in F2's 1s and its K edge, NaMnF4, 72 atoms, 450 eV, 3×3×2 k-points, then 840 bands on 3×3×3: 34.3 min on 60 virtual CPU cores (Intel(R) Xeon(R) Processor)
VASP, r²SCAN+U, ground state, a hole in Na1's 1s and its K edge, NaMnF4, 72 atoms, 450 eV, 3×3×2 k-points, then 840 bands on 3×3×3: 36.8 min on 60 virtual CPU cores (Intel(R) Xeon(R) Processor)
VASP, r²SCAN+U, ground state, a hole in Mn1's 1s and its K edge, NaMnF4, 72 atoms, 450 eV, 3×3×2 k-points, then 840 bands on 3×3×3: 46.2 min on 60 virtual CPU cores (Intel(R) Xeon(R) Processor)
VASP, r²SCAN, ground state, a hole in C1's 1s and its K edge, CF4, 60 atoms, 450 eV, 2×2×2 k-points, then 608 bands on 3×3×3: 13.3 min on 16 virtual CPU cores (AMD EPYC)
VASP, r²SCAN, ground state, a hole in F2's 1s and its K edge, CF4, 60 atoms, 450 eV, 2×2×2 k-points, then 608 bands on 3×3×3: 13.4 min on 16 virtual CPU cores (AMD EPYC)
VASP, r²SCAN, ground state, a hole in F2's 1s and its K edge, Na2PtF6, 54 atoms, 450 eV, 2×2×2 k-points, then 592 bands on 3×3×3: 18.6 min on 16 virtual CPU cores (Intel(R) Xeon(R) Processor)
VASP, r²SCAN, ground state, a hole in Na1's 1s and its K edge, Na2PtF6, 54 atoms, 450 eV, 2×2×2 k-points, then 592 bands on 3×3×3: 11.6 min on 16 virtual CPU cores (Intel(R) Xeon(R) Processor)
VASP, r²SCAN, ground state, a hole in Na2's 1s and its K edge, Na2PtF6, 54 atoms, 450 eV, 2×2×2 k-points, then 592 bands on 3×3×3: 12.9 min on 16 virtual CPU cores (AMD EPYC)
VASP, r²SCAN, ground state, a hole in F1's 1s and its K edge, PbSeF6, 64 atoms, 450 eV, 2×2×2 k-points, then 720 bands on 3×3×2: 15.8 min on 16 virtual CPU cores (AMD EPYC)
VASP, r²SCAN, ground state, a hole in F2's 1s and its K edge, PbSeF6, 64 atoms, 450 eV, 2×2×2 k-points, then 720 bands on 3×3×2: 19.4 min on 16 virtual CPU cores (Intel(R) Xeon(R) Processor)
VASP, r²SCAN, ground state, a hole in F3's 1s and its K edge, PbSeF6, 64 atoms, 450 eV, 2×2×2 k-points, then 720 bands on 3×3×2: 16.9 min on 16 virtual CPU cores (AMD EPYC)
VASP, r²SCAN, ground state, a hole in F4's 1s and its K edge, PbSeF6, 64 atoms, 450 eV, 2×2×2 k-points, then 720 bands on 3×3×2: 26.8 min on 16 virtual CPU cores (Intel(R) Xeon(R) Processor)
VASP, r²SCAN, ground state, a hole in Se1's 1s and its K edge, PbSeF6, 64 atoms, 450 eV, 2×2×2 k-points, then 720 bands on 3×3×2: 7.1 min on 16 virtual CPU cores (AMD EPYC)
VASP, r²SCAN, ground state, a hole in F3's 1s and its K edge, SeF6, 56 atoms, 450 eV, 3×3×2 k-points, then 608 bands on 4×4×3: 14.8 min on 16 virtual CPU cores (AMD EPYC)
VASP, r²SCAN, ground state, a hole in Se1's 1s and its K edge, SeF6, 56 atoms, 450 eV, 3×3×2 k-points, then 608 bands on 4×4×3: 16.6 min on 16 virtual CPU cores (AMD EPYC)
```

## Surface energies, cleavage and equilibrium shape of Na₄MnSiPt₂Pb₄CSeF₃₆, polymorph F1

### Set-up

The slabs are cut from polymorph F1, in its state F1-1, as DFT relaxed it. All the spins start parallel. No other order or filling of the orbitals was tried in the slabs. Here U is 2.5 eV on Mn, as calculated for polymorph F3. The crystal's cell and atoms were relaxed without U, and are kept. Miller indices refer to the conventional P1 cell with a = 7.785, b = 9.739 and c = 10.555 Å, α = 110.5°, β = 104.4° and γ = 105.7°.

A face's energy γ is what it costs to make a unit of its area, found from a slab with two faces: γ = (E_slab − N e_crystal)/2A, where the slab has N atoms and A is the area of one side. It sets which faces a crystal shows, where it cleaves, and how much small particles or thin films pay for their surface.

The many faces and cuts are ranked first in PET-OMat, an open machine-learned potential trained on PBE and PBE+U, with the D3 dispersion correction added. D3 alone treats Mn as Cu and Pt as Au. The faces tried are the lattice's densest planes and those whose planes of atoms lie furthest apart. Each is cut between every two planes of atoms, through a plane whose atoms can be shared between the two sides, and along the path that breaks the weakest bonds, which needn't be flat. Every slab has the crystal's own composition. The lowest cuts are relaxed with their middle held, first in their own symmetry and then after a random shake of 0.1 Å.

### The ranking in PET-OMat

| Face | Spacing of lattice planes (Å) | Widest empty space between planes of atoms (Å) | Faces of its kind, with their opposites |
| --- | --- | --- | --- |
| (001) | 9.14 | 0.56 | 2 |
| (010) | 8.39 | 0.64 | 2 |
| (0 1 −1) | 8.30 | 0.76 | 2 |
| (1 0 −1) | 6.94 | 0.67 | 2 |
| (100) | 6.93 | 0.37 | 2 |
| (1 −1 0) | 6.82 | 0.83 | 2 |
| (−1 1 1) | 5.49 | 0.61 | 2 |
| (1 −1 1) | 5.44 | 0.34 | 2 |
| (1 1 −1) | 5.21 | 0.39 | 2 |
| (011) | 5.14 | 0.37 | 2 |

For the cuts that were relaxed the program returned the following, with energies in J/m². Each relaxation has at most 90 steps, and a shake is kept only if it gains over 0.02 J/m² and 4%. A result is rejected if an atom moves over 3 Å, atoms come too close, the slab swells by 2.4 Å or its surface energy falls below −0.03 J/m², which may also drop a real reconstruction. Broken bonds are counted for one surface cell, whose area is given. A bond's cutoff is put in the widest gap among that pair's distances in the crystal, between 1.15 and 1.4 times the shortest, which gives 1.68 Å for C–F, 2.25 Å for Mn–F, 3.04 Å for Pb–F, 2.46 Å for Pt–F, 2.94 Å for Na–F, 2.18 Å for Se–F and 2.10 Å for Si–F.

| Face | Atoms | Area (Å²) | Like sides | Broken bonds | Largest move (Å) | As cut | Relaxed | Shaken |
| --- | --- | --- | --- | --- | --- | --- | --- | --- |
| (010) | 100 | 79.6 | no | 4 Na–F, 2 Pb–F | 1.20 | 0.380 | 0.195 | 0.194 |
| (001) | 50 | 73.0 | no | 5 Pb–F, 3 Na–F | 1.46 | 0.375 | 0.264 | 0.264 |
| (001) | 50 | 73.0 | no | 6 Pb–F, 4 Na–F | 0.99 | 0.384 | 0.284 | 0.283 |
| (1 0 −1) | 100 | 96.2 | no | 1 Na–F, 2 Se–F, 6 Pb–F | 1.99 | 0.754 | 0.303 | 0.303 |
| (0 1 −1) | 100 | 80.4 | no | 5 Pb–F, 6 Na–F, 2 Mn–F | 2.16 | 0.757 | 0.311 | 0.310 |
| (0 1 −1) | 100 | 80.4 | no | 4 Pb–F, 3 Na–F, 1 Se–F | 1.43 | 0.594 | 0.320 | 0.319 |
| (0 1 −1) | 100 | 80.4 | no | 5 Na–F, 5 Pb–F | 1.68 | 0.610 | 0.358 | 0.338 |
| (1 −1 0) | 100 | 97.9 | no | 7 Pb–F, 5 Na–F | 0.93 | 0.487 | 0.346 | 0.341 |
| (011) | 100 | 129.9 | no | 8 Na–F, 8 Pb–F | 1.14 | 0.499 | 0.347 | 0.347 |
| (011) | 100 | 129.9 | no | 7 Na–F, 7 Pb–F | 1.25 | 0.442 | 0.369 | 0.369 |
| (−1 1 1) | 100 | 121.5 | no | 10 Pb–F, 8 Na–F | 1.08 | 0.567 | 0.373 | 0.373 |
| (0 1 −1) | 200 | 160.8 | no | 1 Pt–F, 9 Pb–F, 12 Na–F, 4 Mn–F | 2.00 | 0.899 | 0.406 | 0.401 |
| (1 −1 1) | 200 | 245.3 | no | 15 Pb–F, 4 Pt–F, 18 Na–F, 2 Mn–F | 2.83 | 1.025 | 0.416 | rejected |
| (1 −1 0) | 100 | 97.9 | no | 5 Na–F, 1 Si–F, 1 Pt–F, 4 Pb–F | 1.16 | 0.748 | 0.419 | 0.419 |
| (−1 1 1) | 100 | 121.5 | no | 6 Na–F, 1 Mn–F, 7 Pb–F, 2 Si–F | 2.62 | 1.135 | 0.419 | 0.412 |
| (010) | 100 | 79.6 | no | 3 Na–F, 1 Si–F, 2 Pb–F | 2.14 | 0.812 | 0.422 | 0.421 |
| (1 −1 1) | 100 | 122.7 | no | 7 Pb–F, 2 Pt–F, 9 Na–F, 1 Mn–F | 2.18 | 0.906 | 0.422 | 0.422 |
| (1 −1 0) | 100 | 97.9 | no | 6 Na–F, 9 Pb–F | 1.26 | 0.706 | 0.437 | 0.427 |
| (1 −1 0) | 100 | 97.9 | no | 4 Na–F, 1 Pt–F, 6 Pb–F, 1 Si–F | 1.53 | 0.766 | 0.441 | 0.436 |
| (1 −1 0) | 200 | 195.8 | no | 8 Na–F, 2 Pt–F, 12 Pb–F, 2 Si–F | 1.51 | 0.766 | 0.441 | 0.436 |
| (1 −1 1) | 200 | 245.3 | no | 19 Na–F, 13 Pb–F, 5 Pt–F, 2 Mn–F | 2.07 | 1.028 | 0.483 | 0.479 |
| (010) | 200 | 159.2 | no | 1 C–F, 6 Na–F, 2 Si–F, 4 Pb–F | 2.28 | 1.025 | 0.485 | 0.476 |
| (1 −1 1) | 100 | 122.7 | no | 7 Na–F, 12 Pb–F | 1.16 | 0.684 | 0.493 | 0.493 |
| (0 1 −1) | 200 | 160.8 | no | 10 Pb–F, 5 Mn–F, 12 Na–F | 1.66 | 0.927 | 0.508 (cut to 40 steps, as more were rejected) | rejected |
| (1 −1 1) | 100 | 122.7 | no | 1 Se–F, 11 Pb–F, 4 Na–F, 1 Pt–F | 2.19 | 0.835 | 0.513 | 0.513 |
| (100) | 100 | 96.3 | no | 5 Na–F, 7 Pb–F, 1 Mn–F, 1 C–F | 2.39 | 1.042 | 0.514 | 0.503 |
| (1 −1 0) | 100 | 97.9 | no | 4 Na–F, 2 Pt–F, 4 Pb–F, 1 Si–F | 1.79 | 0.837 | 0.517 | rejected |
| (001) | 100 | 146.0 | no | 2 Pt–F, 8 Na–F, 10 Pb–F | 0.92 | 0.719 | 0.522 | 0.521 |
| (001) | 50 | 73.0 | no | 1 Pt–F, 4 Na–F, 5 Pb–F | 0.92 | 0.719 | 0.522 | 0.522 |
| (1 1 −1) | 100 | 128.2 | no | 8 Pb–F, 1 Mn–F, 9 Na–F, 1 Pt–F | 2.61 | 0.938 | 0.531 | 0.529 |
| (−1 1 1) | 100 | 121.5 | no | 5 Na–F, 1 Se–F, 12 Pb–F | 2.40 | 0.874 | 0.534 | 0.534 |
| (−1 1 1) | 100 | 121.5 | no | 6 Na–F, 12 Pb–F | 1.60 | 0.812 | 0.539 | 0.539 |
| (100) | 200 | 192.5 | no | 9 Na–F, 14 Pb–F, 2 Mn–F, 2 C–F | 2.37 | 1.095 | 0.545 | 0.540 |
| (1 0 −1) | 100 | 96.2 | no | 10 Pb–F, 5 Na–F | 1.09 | 0.875 | 0.545 | 0.545 |
| (010) | 200 | 159.2 | no | 5 Na–F, 3 Si–F, 4 Pb–F | 2.29 | 1.005 | 0.582 | 0.546 |
| (011) | 200 | 259.7 | no | 2 Mn–F, 8 Na–F, 20 Pb–F, 4 Pt–F | 2.56 | 0.949 | 0.550 | 0.550 |
| (011) | 100 | 129.9 | no | 1 Mn–F, 4 Na–F, 10 Pb–F, 2 Pt–F | 2.56 | 0.949 | 0.550 | 0.550 |
| (1 0 −1) | 100 | 96.2 | no | 7 Pb–F, 1 C–F, 3 Na–F, 1 Se–F | 1.69 | 0.976 | 0.562 | 0.562 |
| (010) | 100 | 79.6 | no | 14 Pb–F, 3 Na–F | 2.63 | 1.252 | 0.634 | 0.577 |
| (−1 1 1) | 100 | 121.5 | no | 7 Pb–F, 4 Na–F, 1 Mn–F, 1 Se–F, 2 Si–F | 2.55 | 1.154 | 0.590 | 0.585 |
| (011) | 100 | 129.9 | no | 4 Pb–F, 1 Mn–F, 6 Na–F, 2 Pt–F, 1 Si–F | 2.14 | 1.011 | 0.590 | 0.588 |
| (1 1 −1) | 200 | 256.3 | no | 17 Pb–F, 2 Mn–F, 18 Na–F, 2 Pt–F | 1.63 | 0.993 | 0.596 (cut to 40 steps, as more were rejected) | rejected |
| (100) | 100 | 96.3 | no | 1 Pt–F, 10 Pb–F, 2 Na–F, 1 Se–F | 1.46 | 1.052 | 0.601 | 0.600 |
| (001) | 50 | 73.0 | no | 1 Se–F, 5 Pb–F, 3 Na–F | 1.34 | 0.778 | 0.602 | 0.602 |
| (100) | 100 | 96.3 | no | 8 Pb–F, 2 Mn–F, 3 Na–F | 1.83 | 1.038 | 0.608 | 0.608 |
| (1 1 −1) | 100 | 128.2 | no | 11 Na–F, 8 Pb–F, 2 Pt–F | 2.29 | 0.961 | 0.609 (cut to 40 steps, as more were rejected) | rejected |
| (1 1 −1) | 100 | 128.2 | no | 11 Pb–F, 4 Na–F, 2 Se–F | 2.92 | 0.875 | 0.630 | 0.630 |
| (100) | 100 | 96.3 | no | 5 Na–F, 11 Pb–F | 1.97 | 1.267 | 0.648 | 0.648 |
| (1 1 −1) | 100 | 128.2 | no | 11 Na–F, 9 Pb–F | 1.38 | 1.029 | 0.686 | 0.674 |
| (1 0 −1) | 200 | 192.5 | no | 4 Se–F, 12 Pb–F, 4 Na–F, 2 C–F | 2.05 | 1.160 | 0.694 | 0.694 |
| (1 0 −1) | 100 | 96.2 | no | 2 Se–F, 6 Pb–F, 2 Na–F, 1 C–F | 2.05 | 1.160 | 0.694 | 0.694 |
| (1 1 −1) | 100 | 128.2 | no | 15 Pb–F, 6 Na–F | 1.84 | 1.075 | 0.710 | rejected |
| (−1 1 1) | 100 | 121.5 | no | 2 Se–F, 13 Pb–F, 4 Na–F | 1.69 | 1.034 | 0.728 (cut to 40 steps, as more were rejected) | rejected |
| (011) | 100 | 129.9 | no | 18 Pb–F, 7 Na–F | 1.42 | 0.964 | 0.745 (cut to 40 steps, as more were rejected) | rejected |

A face's best cut is its lowest, though a tie within 5% goes to one with like sides, and then to the one with fewest atoms. The whole ranking took 38 minutes on a machine with 16 CPU cores.

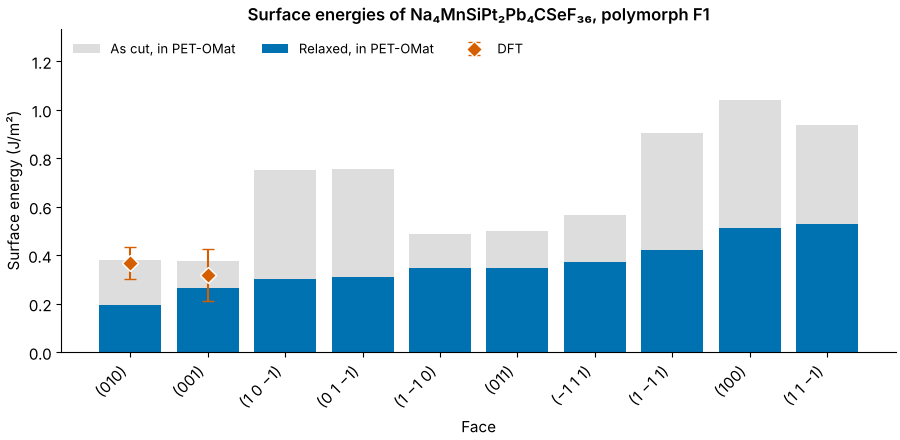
The energy of each face's best cut, before and after relaxing in PET-OMat, and in DFT for the faces that were run there, with their numerical errors where those are larger than the markers.

### The equilibrium shape

By Wulff's construction, the shape of least surface energy for its volume has each face at a distance from the centre in proportion to its γ. A face whose plane lies outside the others' doesn't appear. Where a slab's sides differ, both get their mean energy.

| Face | γ (J/m²) | Share of the area |
| --- | --- | --- |
| (010) | 0.195 | 36% |
| (001) | 0.264 | 22% |
| (1 0 −1) | 0.303 | 20% |
| (0 1 −1) | 0.311 | 9% |
| (1 −1 0) | 0.346 | 11% |
| (011) | 0.347 | none |
| (−1 1 1) | 0.373 | none |
| (1 −1 1) | 0.422 | 1% |
| (100) | 0.514 | none |
| (1 1 −1) | 0.531 | none |

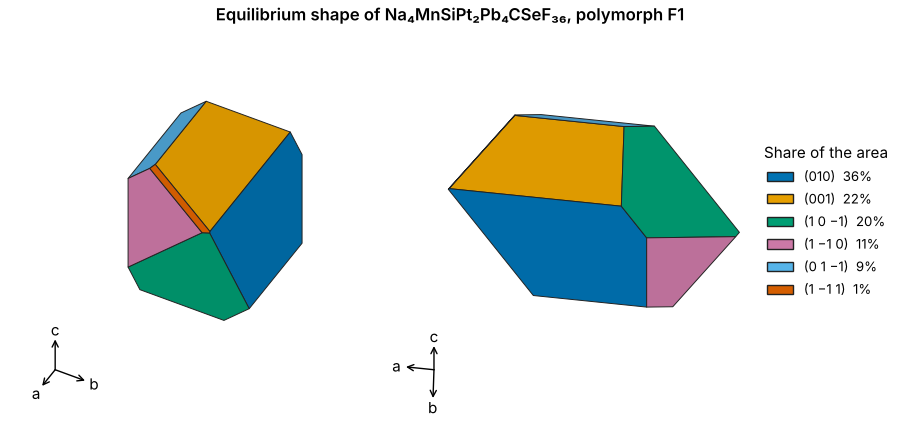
The equilibrium shape by Wulff's construction from PET-OMat's surface energies, seen from two directions. Faces that symmetry makes equal share a colour with their opposites, and the arrows are the cell's edges.

The mean over the area is Σ share × γ = 0.262 J/m², and the faces' spread about it is 22% of that. With the distances in units of γ, the shape has an area of 1.47 and a volume of 0.1285, so its shape factor A/V^(2/3) is 5.77, against (36π)^(1/3) = 4.84 for a sphere. The crystal has 13.35 Å³ an atom, so a particle whose volume is that of a cube of side L has a surface energy per atom of 16.38 meV/Å² × 5.77 × 13.35 Å³/L, which is 25 meV for 5 nm, 6 meV for 20 nm and 1 meV for 100 nm.

### Slabs in DFT

The faces (001) and (010) are calculated in r²SCAN+rVV10+U, in VASP with a 600 eV cutoff. Each run starts from PET-OMat's slab. After each DFT point, the next geometry is the least of PET-OMat's energy with its slope corrected to DFT's forces, within 0.2 Å. For (010) the step also learns from the earlier points where DFT is stiffer, and the correction turns with any bond under 1.6 Å.

#### The (001) face

The slab has 50 atoms in 1 repeat of the crystal, and as cut is 9.8 Å thick between its outermost atoms, with 14.8 Å of vacuum. Its surface cell is 7.785 by 9.739 Å at 105.7°, with an area of 73.01 Å², and its k-mesh is 3×2×1. The cut breaks 5 Pb–F bonds and 3 Na–F bonds in each surface cell. For speed the projectors are applied in real space, here and in the crystal's run. Its two sides differ, so a dipole correction is applied, and the energy is the mean of the two. The 20 atoms nearest the middle are held.

The crystal itself is calculated first, in a cell with the same surface vectors and a 3×2×2 mesh, so that errors of the mesh cancel. VASP printed:

```
  FREE ENERGIE OF THE ION-ELECTRON SYSTEM (eV)
  ---------------------------------------------------
  free  energy   TOTEN  =      -608.61660988 eV

  energy  without entropy=     -608.61660988  energy(sigma->0) =     -608.61660988

 POSITION                                       TOTAL-FORCE (eV/Angst)
 -----------------------------------------------------------------------------------
      5.70851      4.91042      1.60881        -0.002484     -0.001036      0.003715
     -1.18489      8.25306      0.49157        -0.000004     -0.000221     -0.002032
      3.88383      1.99457      2.98040        -0.001549      0.001900     -0.002581
      6.87033     -1.02234      8.69006         0.001070     -0.000499     -0.001421
      7.47178      3.69183      5.89930        -0.002122      0.000858      0.002133
      8.31784      5.04341      8.42982        -0.000302     -0.001354      0.000200
      4.27834     -0.37915      1.53762        -0.038148      0.054851     -0.043408
      1.08955      6.81240      2.47968        -0.096717     -0.064819     -0.003960
      5.40808      4.19185      2.67042         0.000537     -0.002039     -0.000040
      8.36233      0.79691      7.07117        -0.000707     -0.001580      0.003650
      2.42691      3.06958      4.58097         0.000217     -0.002988     -0.001591
      5.58182      5.31754      4.98885         0.001734     -0.000112      0.001463
      5.48881      4.83125      7.78930        -0.001308     -0.000768     -0.000894
      2.30178      3.62129      2.24061         0.000732     -0.003550     -0.003827
      3.10534      6.91977      0.95262         0.030562     -0.060073     -0.099321
      6.92279      4.57592      1.16264         0.010495     -0.005947     -0.006398
      6.07175      2.22308      8.44280        -0.001495     -0.002482     -0.003561
     11.42141     -1.68244      8.02867         0.000147      0.003890      0.001200
      8.89660     -1.74008      7.09945        -0.001230     -0.000106     -0.000531
      4.74490     -0.70913      3.99655        -0.021863      0.038387      0.066546
      7.69527      5.00998      3.92343        -0.003140     -0.002266      0.001926
      6.21937      1.87148      1.51577        -0.000793      0.004153     -0.004155
      2.11709      0.75745      4.03419        -0.000035      0.000596      0.001221
      5.60489      0.22493      6.49339         0.001752      0.000445      0.002794
      2.87767      4.10830      7.25031         0.001080      0.001020     -0.000438
      3.38679      1.55250      7.92420         0.000332     -0.000317      0.002049
      6.18100     -2.38212      6.53667        -0.000584      0.001310      0.001311
      4.81009      4.66339      0.66251        -0.008690     -0.003139     -0.007875
      1.37422      5.73047      5.70563        -0.001290      0.000076      0.002724
      1.96110      1.29328      1.74640         0.000845     -0.000785     -0.000826
      6.73621     -0.56976      2.41567         0.082387      0.056479     -0.002174
      9.97378     -2.08495      4.73270        -0.002428     -0.000126      0.003184
      4.84494      2.71240      5.97194        -0.000055     -0.000754      0.003669
      7.58061     -0.50947      4.90560         0.001591     -0.000916      0.005110
      3.43352      6.51135      3.43128         0.079562     -0.117132      0.088388
      8.30013      2.38885      3.27592         0.002257      0.000993     -0.001951
      5.70709      6.19161      1.91289         0.004268      0.011118      0.002419
      3.39031      5.02136      5.11412        -0.005349     -0.003066     -0.015396
      8.30664      2.90695      7.86893         0.003625      0.000031      0.012106
      1.48079      5.25737      0.95572        -0.006999     -0.011011     -0.003225
      1.91978     -1.08486      2.67331        -0.007080      0.005157      0.010072
      2.19439      2.23447      3.17803        -0.002284      0.003228      0.003041
      2.62142      7.75246      2.47716        -0.025346      0.072726     -0.012635
      7.32926      5.48806      5.52505         0.003316      0.016046      0.003864
      7.23821     -0.77618      6.78796        -0.000071      0.000423      0.000751
      4.48082      3.16070      7.82975        -0.000304     -0.001672     -0.000838
      3.16510     -0.29182      6.23818        -0.000581     -0.001840      0.000670
      6.20073      1.42101      3.91238         0.007897      0.012283      0.000719
      4.21381      1.61894      0.27979        -0.001834      0.003953     -0.003171
      5.15418     -3.24901      8.86533         0.000384      0.000676     -0.002676
 -----------------------------------------------------------------------------------
    total drift:                                0.003106      0.019007      0.013640
```

Its 50 atoms have −608.6166 eV, or −12.17233 eV each, and its largest force is 0.167 eV/Å. Those leftover forces are taken off the slab's, and the work that they do is added back to its energy, so that only the face moves the atoms.

The slab's point 1:

```
       N       E                     dE             d eps       ncg     rms          rms(c)
DAV:   1    -0.605413227437E+03   -0.60541E+03   -0.76185E+00  6680   0.220E+01    0.622E+00
DAV:   2    -0.605399647449E+03    0.13580E-01   -0.17822E+00  7344   0.116E+01    0.294E+00
DAV:   3    -0.605368739775E+03    0.30908E-01   -0.17605E-01  7880   0.274E+00    0.223E+00
DAV:   4    -0.605342547709E+03    0.26192E-01   -0.90473E-02  7496   0.237E+00    0.110E+00
DAV:   5    -0.605339465996E+03    0.30817E-02   -0.28223E-02  7792   0.116E+00    0.627E-01
DAV:   6    -0.605334659799E+03    0.48062E-02   -0.79088E-03  7520   0.686E-01    0.288E-01
DAV:   7    -0.605332179298E+03    0.24805E-02   -0.26127E-03  7472   0.437E-01    0.150E-01
DAV:   8    -0.605330879388E+03    0.12999E-02   -0.11826E-03  7568   0.276E-01    0.112E-01
DAV:   9    -0.605329540327E+03    0.13391E-02   -0.43503E-04  7216   0.379E-01    0.564E-02
DAV:  10    -0.605328912716E+03    0.62761E-03   -0.95516E-04  7288   0.320E-01    0.403E-02
DAV:  11    -0.605328837889E+03    0.74827E-04   -0.76414E-04  7424   0.204E-01    0.380E-02
DAV:  12    -0.605328785771E+03    0.52119E-04   -0.21969E-04  6376   0.108E-01    0.319E-02
DAV:  13    -0.605328854467E+03   -0.68697E-04   -0.98635E-05  4464   0.290E-01    0.283E-02
DAV:  14    -0.605329057484E+03   -0.20302E-03   -0.55464E-04  6920   0.220E-01    0.264E-02
DAV:  15    -0.605329144996E+03   -0.87511E-04   -0.31619E-04  6864   0.759E-02    0.307E-02
DAV:  16    -0.605329208875E+03   -0.63879E-04   -0.10312E-05  3200   0.255E-02    0.241E-02
DAV:  17    -0.605329395420E+03   -0.18655E-03   -0.14065E-05  3184   0.877E-02    0.894E-03
DAV:  18    -0.605329460054E+03   -0.64634E-04   -0.58991E-05  4288   0.315E-02    0.720E-03
DAV:  19    -0.605329502764E+03   -0.42710E-04   -0.10610E-05  3064   0.305E-02    0.552E-03
DAV:  20    -0.605329581818E+03   -0.79054E-04   -0.10145E-05  3048   0.277E-02    0.575E-03
DAV:  21    -0.605329643246E+03   -0.61428E-04   -0.14131E-05  3256   0.295E-02    0.583E-03
DAV:  22    -0.605329694329E+03   -0.51083E-04   -0.13080E-05  3128   0.270E-02    0.492E-03
DAV:  23    -0.605329706503E+03   -0.12175E-04   -0.12606E-05  3272   0.280E-02
   1 F= -.60532971E+03 E0= -.60532971E+03  d E =-.234338E-28  mag=     3.0000

  FREE ENERGIE OF THE ION-ELECTRON SYSTEM (eV)
  ---------------------------------------------------
  free  energy   TOTEN  =      -605.32970650 eV

  energy  without entropy=     -605.32970650  energy(sigma->0) =     -605.32970650

 dipolmoment           0.000000      0.000000     -0.342791 electrons x Angstroem

 POSITION                                       TOTAL-FORCE (eV/Angst)
 -----------------------------------------------------------------------------------
      5.71972      4.98774     14.21293         0.028944      0.032792     -0.109080
      5.02338      0.66800      6.73344         0.300246     -0.340064      1.250513
      5.81417      2.52647      8.24313        -0.086108     -0.078310      0.134394
      2.52297      3.94391      8.38872        -0.041877     -0.031760      0.290063
      3.42149      0.88039      8.51624         0.310118      0.008898     -0.047170
      7.05417      0.11861      8.05926        -0.501702      0.133964      0.132507
      2.30139      8.17367      8.52184         0.114556      0.662449     -0.091832
     -0.36226      7.39212      9.43921        -0.039134      0.069054      0.231666
      0.38241      4.70002      9.90444        -0.002394      0.006628      0.089642
      1.01955      2.15171      9.97783         0.012562     -0.036488      0.078612
      3.19397      5.37109     10.55774        -0.222847     -0.215765      0.000946
      3.72824      2.83409     10.58602         0.324192      0.001205     -0.085297
     -2.29068      8.68247     10.73689        -0.203444      0.114234     -0.124725
      2.94799      0.02776     11.27587        -0.036745     -0.045910     -0.067591
      6.00366      6.12667     11.41077         0.042417      0.153064      0.137767
      6.25306      2.89173     11.51525        -0.058362      0.036966     -0.036848
      5.77702      0.23992     11.91639         0.060531     -0.054069     -0.088890
      0.90340      6.79726     11.92937        -0.012151      0.042591     -0.030061
      1.70197      3.55183     12.17663        -0.209136     -0.001573      0.089202
     -1.18489      8.25306     13.12327         0.064903      0.177366      0.285694
      4.81009      4.66339     13.29421         0.091407     -0.083317      0.423888
      3.10534      6.91977     13.58431         0.001050      0.037635      0.165951
     -0.86244      4.57592     13.79434        -0.076169      0.010410      0.059772
      6.21937      1.87148     14.14747        -0.008013      0.210069      0.300189
      1.65081      8.99851     14.16932         0.048651     -0.141782      0.275643
      1.60021      1.38748     14.55123         0.037650      0.048231      0.155338
      5.75102      6.29090     14.37778        -0.053349     -0.165986      0.094621
      1.87513      3.67282     15.10559         0.047032     -0.158026      0.101890
      4.11687      8.87447     15.12627         0.029705      0.010118     -0.037006
      1.11404      6.79083     15.22909         0.031847     -0.021394     -0.089455
      5.43429      4.39728     15.36591         0.030841      0.013184     -0.152210
      3.75957      2.12972     15.34692         0.033338     -0.021491      0.084135
      0.44447      2.31548     16.54431         0.266621     -0.026313     -0.257247
      3.54835      6.56184     16.07819        -0.055380     -0.006073     -0.069140
      2.16651      8.67236     16.64475         0.053998     -0.020746     -0.166943
      2.28823      0.74798     16.69528        -0.069944      0.165552     -0.046357
      2.71408      3.03737     17.29294        -0.289586     -0.123937     -0.211422
      1.36956      0.18450      8.73907        -0.002364     -0.018531     -0.020413
      3.13829      7.48113     11.35550        -0.124590     -0.117331     -0.101233
      1.48079      5.25737     13.58741         0.001108     -0.046883     -0.016700
     -0.48141      8.48102     15.21499         0.021714      0.059998     -0.033840
      2.07792      2.26994     15.99760         0.035592     -0.063733      0.109610
      2.66098      7.73260     15.14586        -0.060712      0.098426      0.159017
      5.25255      0.56826      8.45551         0.091218     -0.392990     -1.059912
      2.06476      3.78538     10.23772         0.056510     -0.004715     -0.310357
     -0.68754      7.73488     11.31632         0.033083      0.069462     -0.188262
      5.72345      4.28351      9.76660         0.051254     -0.092876     -0.199414
     -0.01417      1.32517     12.35191         0.508725      0.126370     -0.124023
      4.21381      1.61894     12.91149        -0.525695      0.055683     -0.745816
      5.92073      1.45274     16.38364        -0.050109     -0.034283     -0.139818
 -----------------------------------------------------------------------------------
    total drift:                               -0.038954      0.004187      0.152485
```

The slab's point 2:

```
       N       E                     dE             d eps       ncg     rms          rms(c)
DAV:   1    -0.544542692087E+03   -0.54454E+03   -0.78124E+03  5788   0.408E+02    0.184E+01
DAV:   2    -0.603546927838E+03   -0.59004E+02   -0.59455E+02  7760   0.127E+02    0.647E+00
DAV:   3    -0.605893098655E+03   -0.23462E+01   -0.24173E+01  6696   0.219E+01    0.670E+00
DAV:   4    -0.605844192840E+03    0.48906E-01   -0.24943E+00  7880   0.878E+00    0.578E+00
DAV:   5    -0.605474093778E+03    0.37010E+00   -0.16960E+00  7680   0.912E+00    0.231E+00
DAV:   6    -0.605607707600E+03   -0.13361E+00   -0.85151E-01  7656   0.456E+00    0.276E+00
DAV:   7    -0.605509546944E+03    0.98161E-01   -0.42943E-01  7664   0.512E+00    0.747E-01
DAV:   8    -0.605527002976E+03   -0.17456E-01   -0.12583E-01  7192   0.131E+00    0.584E-01
DAV:   9    -0.605524806722E+03    0.21963E-02   -0.87918E-03  7120   0.772E-01    0.374E-01
DAV:  10    -0.605525187259E+03   -0.38054E-03   -0.12002E-02  7392   0.672E-01    0.152E-01
DAV:  11    -0.605525514465E+03   -0.32721E-03   -0.20160E-03  7088   0.324E-01    0.858E-02
DAV:  12    -0.605525937291E+03   -0.42283E-03   -0.85908E-04  6920   0.147E-01    0.617E-02
DAV:  13    -0.605526007432E+03   -0.70141E-04   -0.20672E-04  6584   0.117E-01    0.231E-02
DAV:  14    -0.605526191364E+03   -0.18393E-03   -0.14675E-04  6344   0.709E-02    0.227E-02
DAV:  15    -0.605526398605E+03   -0.20724E-03   -0.26116E-05  3640   0.556E-02    0.126E-02
DAV:  16    -0.605526510952E+03   -0.11235E-03   -0.47776E-05  4272   0.512E-02    0.841E-03
DAV:  17    -0.605526626061E+03   -0.11511E-03   -0.26106E-05  3536   0.398E-02    0.912E-03
DAV:  18    -0.605526737270E+03   -0.11121E-03   -0.28628E-05  3696   0.466E-02    0.582E-03
DAV:  19    -0.605526807985E+03   -0.70715E-04   -0.33518E-05  3888   0.393E-02    0.601E-03
DAV:  20    -0.605526862403E+03   -0.54417E-04   -0.13425E-05  3168   0.320E-02    0.644E-03
DAV:  21    -0.605526862684E+03   -0.28100E-06   -0.11167E-05  3248   0.293E-02
   1 F= -.60552686E+03 E0= -.60552686E+03  d E =-.105690E-34  mag=     3.0000

  FREE ENERGIE OF THE ION-ELECTRON SYSTEM (eV)
  ---------------------------------------------------
  free  energy   TOTEN  =      -605.52686268 eV

  energy  without entropy=     -605.52686268  energy(sigma->0) =     -605.52686268

 dipolmoment           0.000000      0.000000     -0.266703 electrons x Angstroem
```

The slab's point 3:

```
       N       E                     dE             d eps       ncg     rms          rms(c)
DAV:   1    -0.559193154656E+03   -0.55919E+03   -0.62644E+03  5732   0.361E+02    0.151E+01
DAV:   2    -0.603984345926E+03   -0.44791E+02   -0.44989E+02  7608   0.112E+02    0.576E+00
DAV:   3    -0.605828320457E+03   -0.18440E+01   -0.19175E+01  6944   0.201E+01    0.567E+00
DAV:   4    -0.605756384822E+03    0.71936E-01   -0.18453E+00  7768   0.766E+00    0.464E+00
DAV:   5    -0.605563999711E+03    0.19239E+00   -0.14491E+00  7520   0.809E+00    0.190E+00
DAV:   6    -0.605647853677E+03   -0.83854E-01   -0.44044E-01  7608   0.261E+00    0.217E+00
DAV:   7    -0.605592109435E+03    0.55744E-01   -0.28109E-01  7792   0.391E+00    0.640E-01
DAV:   8    -0.605601256581E+03   -0.91471E-02   -0.57376E-02  6560   0.888E-01    0.445E-01
DAV:   9    -0.605600861903E+03    0.39468E-03   -0.56496E-03  7576   0.615E-01    0.267E-01
DAV:  10    -0.605601533864E+03   -0.67196E-03   -0.70620E-03  7272   0.500E-01    0.155E-01
DAV:  11    -0.605601819724E+03   -0.28586E-03   -0.18334E-03  6984   0.360E-01    0.577E-02
DAV:  12    -0.605602173710E+03   -0.35399E-03   -0.71675E-04  6928   0.107E-01    0.499E-02
DAV:  13    -0.605602210464E+03   -0.36755E-04   -0.11357E-04  5768   0.927E-02    0.258E-02
DAV:  14    -0.605602631357E+03   -0.42089E-03   -0.27229E-04  6240   0.933E-02    0.281E-02
DAV:  15    -0.605602775049E+03   -0.14369E-03   -0.49781E-05  4704   0.655E-02    0.141E-02
DAV:  16    -0.605602946169E+03   -0.17112E-03   -0.53702E-05  4456   0.475E-02    0.881E-03
DAV:  17    -0.605603084008E+03   -0.13784E-03   -0.52965E-05  4168   0.320E-02    0.105E-02
DAV:  18    -0.605603169297E+03   -0.85289E-04   -0.10056E-05  3064   0.288E-02    0.700E-03
DAV:  19    -0.605603310706E+03   -0.14141E-03   -0.34328E-05  3840   0.304E-02    0.430E-03
DAV:  20    -0.605603350713E+03   -0.40007E-04   -0.10346E-05  3296   0.275E-02    0.316E-03
DAV:  21    -0.605603361819E+03   -0.11106E-04   -0.77461E-06  3040   0.228E-02
   1 F= -.60560336E+03 E0= -.60560336E+03  d E =-.567151E-30  mag=     3.0000

  FREE ENERGIE OF THE ION-ELECTRON SYSTEM (eV)
  ---------------------------------------------------
  free  energy   TOTEN  =      -605.60336182 eV

  energy  without entropy=     -605.60336182  energy(sigma->0) =     -605.60336182

 dipolmoment           0.000000      0.000000     -0.253870 electrons x Angstroem
```

The slab's point 4:

```
       N       E                     dE             d eps       ncg     rms          rms(c)
DAV:   1    -0.567850810445E+03   -0.56785E+03   -0.55400E+03  5800   0.310E+02    0.147E+01
DAV:   2    -0.604404668277E+03   -0.36554E+02   -0.37092E+02  7864   0.931E+01    0.498E+00
DAV:   3    -0.605866429909E+03   -0.14618E+01   -0.15046E+01  6656   0.158E+01    0.522E+00
DAV:   4    -0.605825383455E+03    0.41046E-01   -0.14391E+00  7960   0.656E+00    0.451E+00
DAV:   5    -0.605583676427E+03    0.24171E+00   -0.10969E+00  7520   0.726E+00    0.174E+00
DAV:   6    -0.605678287634E+03   -0.94611E-01   -0.55750E-01  7560   0.333E+00    0.219E+00
DAV:   7    -0.605614876997E+03    0.63411E-01   -0.29015E-01  7624   0.405E+00    0.496E-01
DAV:   8    -0.605623108493E+03   -0.82315E-02   -0.57097E-02  6192   0.795E-01    0.343E-01
DAV:   9    -0.605623467124E+03   -0.35863E-03   -0.42198E-03  7408   0.415E-01    0.252E-01
DAV:  10    -0.605623746926E+03   -0.27980E-03   -0.26344E-03  7184   0.364E-01    0.987E-02
DAV:  11    -0.605624084511E+03   -0.33759E-03   -0.72987E-04  6280   0.128E-01    0.555E-02
DAV:  12    -0.605624265665E+03   -0.18115E-03   -0.28867E-04  6992   0.114E-01    0.241E-02
DAV:  13    -0.605624375713E+03   -0.11005E-03   -0.47704E-05  4496   0.452E-02    0.161E-02
DAV:  14    -0.605624567254E+03   -0.19154E-03   -0.28223E-05  3440   0.440E-02    0.935E-03
DAV:  15    -0.605624720329E+03   -0.15307E-03   -0.67407E-05  4632   0.415E-02    0.678E-03
DAV:  16    -0.605624792823E+03   -0.72495E-04   -0.17382E-05  3320   0.363E-02    0.705E-03
DAV:  17    -0.605624893595E+03   -0.10077E-03   -0.21982E-05  3464   0.327E-02    0.550E-03
DAV:  18    -0.605624993048E+03   -0.99453E-04   -0.18615E-05  3248   0.396E-02    0.347E-03
DAV:  19    -0.605625054044E+03   -0.60996E-04   -0.41784E-05  3944   0.320E-02    0.413E-03
DAV:  20    -0.605625056679E+03   -0.26348E-05   -0.10877E-05  3184   0.316E-02
   1 F= -.60562506E+03 E0= -.60562506E+03  d E =-.183036E-26  mag=     3.0000

  FREE ENERGIE OF THE ION-ELECTRON SYSTEM (eV)
  ---------------------------------------------------
  free  energy   TOTEN  =      -605.62505668 eV

  energy  without entropy=     -605.62505668  energy(sigma->0) =     -605.62505668

 dipolmoment           0.000000      0.000000     -0.296067 electrons x Angstroem
```

The slab's point 5:

```
       N       E                     dE             d eps       ncg     rms          rms(c)
DAV:   1    -0.573809238313E+03   -0.57381E+03   -0.46709E+03  5632   0.274E+02    0.140E+01
DAV:   2    -0.604698707559E+03   -0.30889E+02   -0.31360E+02  7792   0.825E+01    0.496E+00
DAV:   3    -0.605862283847E+03   -0.11636E+01   -0.12994E+01  6380   0.141E+01    0.500E+00
DAV:   4    -0.605779066160E+03    0.83218E-01   -0.12731E+00  8024   0.601E+00    0.405E+00
DAV:   5    -0.605611090331E+03    0.16798E+00   -0.11762E+00  7368   0.679E+00    0.160E+00
DAV:   6    -0.605672922879E+03   -0.61833E-01   -0.32688E-01  7544   0.204E+00    0.182E+00
DAV:   7    -0.605633958418E+03    0.38964E-01   -0.21399E-01  7760   0.294E+00    0.433E-01
DAV:   8    -0.605636405196E+03   -0.24468E-02   -0.24659E-02  6432   0.666E-01    0.279E-01
DAV:   9    -0.605637387261E+03   -0.98206E-03   -0.27929E-03  7688   0.264E-01    0.143E-01
DAV:  10    -0.605637950693E+03   -0.56343E-03   -0.61517E-04  6504   0.111E-01    0.682E-02
DAV:  11    -0.605638349761E+03   -0.39907E-03   -0.21875E-04  5880   0.111E-01    0.289E-02
DAV:  12    -0.605638500003E+03   -0.15024E-03   -0.99750E-05  5248   0.437E-02    0.191E-02
DAV:  13    -0.605638622266E+03   -0.12226E-03   -0.16254E-05  3384   0.398E-02    0.129E-02
DAV:  14    -0.605638856205E+03   -0.23394E-03   -0.78821E-05  4312   0.343E-02    0.763E-03
DAV:  15    -0.605638887196E+03   -0.30991E-04   -0.11177E-05  3472   0.316E-02    0.459E-03
DAV:  16    -0.605638940999E+03   -0.53803E-04   -0.12247E-05  3088   0.198E-02    0.343E-03
DAV:  17    -0.605638984620E+03   -0.43621E-04   -0.72290E-06  3280   0.232E-02    0.187E-03
DAV:  18    -0.605639004683E+03   -0.20063E-04   -0.80076E-06  3096   0.190E-02    0.133E-03
DAV:  19    -0.605639018803E+03   -0.14120E-04   -0.61501E-06  3232   0.215E-02
   1 F= -.60563902E+03 E0= -.60563902E+03  d E =-.259664E-24  mag=     3.0000

  FREE ENERGIE OF THE ION-ELECTRON SYSTEM (eV)
  ---------------------------------------------------
  free  energy   TOTEN  =      -605.63901880 eV

  energy  without entropy=     -605.63901880  energy(sigma->0) =     -605.63901880

 dipolmoment           0.000000      0.000000     -0.291557 electrons x Angstroem
```

The slab's point 6:

```
       N       E                     dE             d eps       ncg     rms          rms(c)
DAV:   1    -0.581173127329E+03   -0.58117E+03   -0.41624E+03  5784   0.253E+02    0.122E+01
DAV:   2    -0.604756754127E+03   -0.23584E+02   -0.24093E+02  7632   0.709E+01    0.451E+00
DAV:   3    -0.605821082517E+03   -0.10643E+01   -0.11039E+01  6636   0.129E+01    0.454E+00
DAV:   4    -0.605759977173E+03    0.61105E-01   -0.10522E+00  8056   0.529E+00    0.371E+00
DAV:   5    -0.605628857719E+03    0.13112E+00   -0.88120E-01  7392   0.594E+00    0.151E+00
DAV:   6    -0.605689923764E+03   -0.61066E-01   -0.28460E-01  7616   0.203E+00    0.169E+00
DAV:   7    -0.605655540378E+03    0.34383E-01   -0.18587E-01  7720   0.294E+00    0.393E-01
DAV:   8    -0.605658373227E+03   -0.28328E-02   -0.26501E-02  6088   0.612E-01    0.255E-01
DAV:   9    -0.605659070676E+03   -0.69745E-03   -0.25763E-03  7512   0.257E-01    0.165E-01
DAV:  10    -0.605659655151E+03   -0.58448E-03   -0.66956E-04  6744   0.129E-01    0.628E-02
DAV:  11    -0.605659982404E+03   -0.32725E-03   -0.23317E-04  6280   0.825E-02    0.300E-02
DAV:  12    -0.605660208890E+03   -0.22649E-03   -0.64808E-05  4912   0.445E-02    0.174E-02
DAV:  13    -0.605660365324E+03   -0.15643E-03   -0.21181E-05  3456   0.353E-02    0.107E-02
DAV:  14    -0.605660599868E+03   -0.23454E-03   -0.67511E-05  4248   0.377E-02    0.620E-03
DAV:  15    -0.605660654954E+03   -0.55086E-04   -0.15563E-05  3416   0.308E-02    0.468E-03
DAV:  16    -0.605660726074E+03   -0.71120E-04   -0.13217E-05  3176   0.295E-02    0.267E-03
DAV:  17    -0.605660758277E+03   -0.32203E-04   -0.12228E-05  3320   0.270E-02    0.221E-03
DAV:  18    -0.605660792051E+03   -0.33774E-04   -0.12473E-05  3048   0.267E-02    0.171E-03
DAV:  19    -0.605660814747E+03   -0.22696E-04   -0.91902E-06  3216   0.261E-02    0.146E-03
DAV:  20    -0.605660830325E+03   -0.15577E-04   -0.80198E-06  3040   0.234E-02    0.107E-03
DAV:  21    -0.605660833693E+03   -0.33686E-05   -0.65129E-06  3160   0.230E-02
   1 F= -.60566083E+03 E0= -.60566083E+03  d E =-.103648E-24  mag=     3.0000

  FREE ENERGIE OF THE ION-ELECTRON SYSTEM (eV)
  ---------------------------------------------------
  free  energy   TOTEN  =      -605.66083369 eV

  energy  without entropy=     -605.66083369  energy(sigma->0) =     -605.66083369

 dipolmoment           0.000000      0.000000     -0.303359 electrons x Angstroem
```

The slab's point 7:

```
       N       E                     dE             d eps       ncg     rms          rms(c)
DAV:   1    -0.562213490122E+03   -0.56221E+03   -0.63903E+03  5672   0.321E+02    0.169E+01
DAV:   2    -0.604225134037E+03   -0.42012E+02   -0.42617E+02  7768   0.939E+01    0.594E+00
DAV:   3    -0.605984484660E+03   -0.17594E+01   -0.18826E+01  6528   0.170E+01    0.602E+00
DAV:   4    -0.605903419999E+03    0.81065E-01   -0.19828E+00  8056   0.744E+00    0.502E+00
DAV:   5    -0.605630796415E+03    0.27262E+00   -0.13169E+00  7408   0.753E+00    0.198E+00
DAV:   6    -0.605746589005E+03   -0.11579E+00   -0.67315E-01  7760   0.376E+00    0.235E+00
DAV:   7    -0.605674996370E+03    0.71593E-01   -0.35392E-01  7600   0.426E+00    0.550E-01
DAV:   8    -0.605681787790E+03   -0.67914E-02   -0.58124E-02  6528   0.856E-01    0.400E-01
DAV:   9    -0.605682033655E+03   -0.24587E-03   -0.51616E-03  7312   0.480E-01    0.227E-01
DAV:  10    -0.605682597529E+03   -0.56387E-03   -0.24812E-03  7248   0.252E-01    0.124E-01
DAV:  11    -0.605683108573E+03   -0.51104E-03   -0.60128E-04  6416   0.193E-01    0.452E-02
DAV:  12    -0.605683395536E+03   -0.28696E-03   -0.25590E-04  6256   0.672E-02    0.239E-02
DAV:  13    -0.605683511191E+03   -0.11566E-03   -0.35008E-05  4152   0.531E-02    0.190E-02
DAV:  14    -0.605683818742E+03   -0.30755E-03   -0.11320E-04  5064   0.565E-02    0.119E-02
DAV:  15    -0.605683889350E+03   -0.70608E-04   -0.24716E-05  3648   0.422E-02    0.726E-03
DAV:  16    -0.605683978476E+03   -0.89126E-04   -0.19886E-05  3224   0.313E-02    0.591E-03
DAV:  17    -0.605684001691E+03   -0.23215E-04   -0.11362E-05  3280   0.298E-02    0.340E-03
DAV:  18    -0.605684049552E+03   -0.47861E-04   -0.14474E-05  3048   0.293E-02    0.290E-03
DAV:  19    -0.605684073065E+03   -0.23512E-04   -0.17077E-05  3336   0.333E-02    0.190E-03
DAV:  20    -0.605684075383E+03   -0.23183E-05   -0.15530E-05  3176   0.279E-02
   1 F= -.60568408E+03 E0= -.60568408E+03  d E =-.199911E-29  mag=     3.0000

  FREE ENERGIE OF THE ION-ELECTRON SYSTEM (eV)
  ---------------------------------------------------
  free  energy   TOTEN  =      -605.68407538 eV

  energy  without entropy=     -605.68407538  energy(sigma->0) =     -605.68407538

 dipolmoment           0.000000      0.000000     -0.273398 electrons x Angstroem
```

The slab's point 8, which is its lowest:

```
       N       E                     dE             d eps       ncg     rms          rms(c)
DAV:   1    -0.559520269771E+03   -0.55952E+03   -0.56440E+03  5664   0.320E+02    0.141E+01
DAV:   2    -0.604528424586E+03   -0.45008E+02   -0.45067E+02  7896   0.112E+02    0.498E+00
DAV:   3    -0.605968616041E+03   -0.14402E+01   -0.15051E+01  6756   0.168E+01    0.517E+00
DAV:   4    -0.605911692564E+03    0.56923E-01   -0.15011E+00  8048   0.667E+00    0.442E+00
DAV:   5    -0.605669701906E+03    0.24199E+00   -0.10786E+00  7440   0.689E+00    0.181E+00
DAV:   6    -0.605769957621E+03   -0.10026E+00   -0.63952E-01  7680   0.373E+00    0.231E+00
DAV:   7    -0.605695902821E+03    0.74055E-01   -0.39162E-01  7608   0.455E+00    0.578E-01
DAV:   8    -0.605706380056E+03   -0.10477E-01   -0.77397E-02  6472   0.946E-01    0.459E-01
DAV:   9    -0.605705320763E+03    0.10593E-02   -0.54405E-03  6672   0.584E-01    0.312E-01
DAV:  10    -0.605705678850E+03   -0.35809E-03   -0.81468E-03  7024   0.532E-01    0.159E-01
DAV:  11    -0.605705823263E+03   -0.14441E-03   -0.20369E-03  6776   0.313E-01    0.713E-02
DAV:  12    -0.605706047989E+03   -0.22473E-03   -0.63905E-04  6800   0.115E-01    0.315E-02
DAV:  13    -0.605706093708E+03   -0.45718E-04   -0.58882E-05  4944   0.557E-02    0.176E-02
DAV:  14    -0.605706272837E+03   -0.17913E-03   -0.10518E-04  5560   0.579E-02    0.201E-02
DAV:  15    -0.605706391705E+03   -0.11887E-03   -0.28607E-05  3760   0.548E-02    0.675E-03
DAV:  16    -0.605706411904E+03   -0.20199E-04   -0.20918E-05  3488   0.321E-02    0.691E-03
DAV:  17    -0.605706476563E+03   -0.64659E-04   -0.13003E-05  3072   0.326E-02    0.661E-03
DAV:  18    -0.605706495774E+03   -0.19211E-04   -0.12191E-05  3168   0.283E-02    0.398E-03
DAV:  19    -0.605706509133E+03   -0.13359E-04   -0.90965E-06  3056   0.289E-02
   1 F= -.60570651E+03 E0= -.60570651E+03  d E =-.328404E-31  mag=     3.0000

  FREE ENERGIE OF THE ION-ELECTRON SYSTEM (eV)
  ---------------------------------------------------
  free  energy   TOTEN  =      -605.70650913 eV

  energy  without entropy=     -605.70650913  energy(sigma->0) =     -605.70650913

 dipolmoment           0.000000      0.000000     -0.294439 electrons x Angstroem

 POSITION                                       TOTAL-FORCE (eV/Angst)
 -----------------------------------------------------------------------------------
      5.71092      4.94422     14.22799         0.002164     -0.016760      0.002878
      5.63057      0.18791      7.11127         0.039402      0.151170     -0.021746
      6.11514      2.44399      8.25046         0.027680     -0.050162     -0.009270
      2.54158      3.89495      8.40785         0.013496     -0.007243      0.000999
      4.25418      0.66799      8.98008         0.022303      0.021691      0.008762
      0.00691      0.21985      8.07600         0.014053     -0.022314      0.007866
      3.25630      8.10337      9.07557         0.031236     -0.054155     -0.023776
     -0.28307      7.41370      9.45919         0.017208     -0.002843      0.010504
      0.37639      4.68573      9.93510         0.001709     -0.002946      0.015374
      1.07503      2.11548     10.02008        -0.000224     -0.001517     -0.000675
      3.19397      5.37109     10.55774        -0.252690     -0.247527     -0.022340
      3.72824      2.83409     10.58602         0.402778     -0.017346     -0.035246
     -2.29068      8.68247     10.73689        -0.041479      0.157458      0.060188
      2.94799      0.02776     11.27587        -0.105049      0.054558     -0.050588
      6.00366      6.12667     11.41077         0.085577      0.047187     -0.026954
      6.25306      2.89173     11.51525        -0.020990      0.055793     -0.140032
      5.77702      0.23992     11.91639         0.071846      0.009443     -0.043910
      0.90340      6.79726     11.92937        -0.007835      0.029936      0.001066
      1.70197      3.55183     12.17663        -0.254151      0.044527      0.109346
     -1.18489      8.25306     13.12327        -0.072727     -0.005184      0.298719
      4.81009      4.66339     13.29421         0.085969     -0.048538      0.247352
      3.10534      6.91977     13.58431         0.024122     -0.059530     -0.015719
     -0.86244      4.57592     13.79434        -0.009100      0.017044     -0.020971
      6.21937      1.87148     14.14747        -0.079440      0.099091      0.161642
      1.65081      8.99851     14.16932         0.111120     -0.117623      0.054591
      1.92265      1.34062     14.37330        -0.005940      0.007039     -0.017694
      5.72391      6.23015     14.48574         0.002935      0.014594     -0.017929
      2.41874      3.60853     14.81174        -0.016701      0.027077      0.027839
      4.15364      8.83852     15.07198         0.075818      0.059139     -0.008819
      1.11500      6.80150     15.20652        -0.092584     -0.073780     -0.006312
      5.42811      4.27228     15.33585        -0.002937      0.005377      0.004244
      3.85089      1.89561     15.69877        -0.018598      0.018797     -0.048165
      0.44609      2.62576     15.80561        -0.000033      0.003374     -0.043450
      3.51129      6.55564     16.07101         0.088296     -0.114099      0.084469
      2.19162      8.69979     16.60171        -0.022532      0.036528      0.067795
      1.84505      0.86309     16.65666         0.022035      0.008553     -0.015009
      2.38673      3.16578     17.18285         0.038105     -0.078601      0.028244
      2.07605      0.31204      8.88466        -0.010913      0.000330      0.003401
      3.13829      7.48113     11.35550        -0.077584     -0.131858     -0.153582
      1.48079      5.25737     13.58741         0.050910     -0.065518     -0.023181
     -0.40817      8.54724     15.19400        -0.025027      0.012659     -0.011059
      2.13060      2.31122     15.83540        -0.023715      0.023170     -0.013461
      2.66079      7.73461     15.13022        -0.024272      0.076216     -0.031849
      6.07493      0.48301      8.72317        -0.016797     -0.063636      0.085224
      2.07454      3.78364     10.25223        -0.011453      0.000855     -0.001892
     -0.68754      7.73488     11.31632        -0.047208      0.021843      0.164196
      5.76439      4.24493      9.72656        -0.006034      0.023909      0.002643
     -0.01417      1.32517     12.35191         0.537174      0.007731     -0.128134
      4.21381      1.61894     12.91149        -0.544543      0.130259     -0.518214
      6.15004      1.40220     16.35017         0.024619      0.015832      0.002636
 -----------------------------------------------------------------------------------
    total drift:                               -0.025041      0.001079     -0.142084

 magnetization (x)

# of ion       s       p       d       f       tot
--------------------------------------------------
    1        0.000   0.000  -0.000   0.000   0.000
    2       -0.000   0.000   0.000   0.000   0.000
    3        0.000   0.000  -0.000   0.000   0.000
    4        0.000   0.000  -0.000   0.000   0.000
    5       -0.000   0.000   0.000   0.000   0.000
    6       -0.000  -0.000  -0.000   0.000  -0.000
    7       -0.000  -0.000   0.000   0.000  -0.000
    8       -0.000  -0.000   0.000   0.000  -0.000
    9       -0.000  -0.000  -0.000   0.000  -0.000
   10        0.000   0.000   0.000   0.000   0.000
   11       -0.000  -0.000   0.000   0.000  -0.000
   12       -0.000  -0.000  -0.000   0.000  -0.000
   13        0.000   0.000   0.000   0.000   0.000
   14        0.000   0.000  -0.000   0.000   0.000
   15        0.000  -0.000   0.000   0.000  -0.000
   16       -0.000  -0.000  -0.000   0.000  -0.000
   17        0.000   0.000   0.000   0.000   0.000
   18        0.000   0.000   0.000   0.000   0.000
   19       -0.000  -0.000   0.000   0.000  -0.000
   20        0.000   0.000   0.000   0.000   0.000
   21        0.000   0.000   0.000   0.000   0.000
   22        0.001   0.019   0.002   0.000   0.021
   23        0.000  -0.000   0.000   0.000  -0.000
   24        0.000  -0.000  -0.000   0.000  -0.000
   25        0.000   0.005   0.001   0.000   0.006
   26        0.000  -0.000   0.000   0.000  -0.000
   27        0.000   0.000   0.000   0.000   0.000
   28        0.000   0.000   0.000   0.000   0.000
   29        0.000   0.002   0.001   0.000   0.004
   30        0.000   0.007   0.001   0.000   0.009
   31        0.000   0.000   0.000   0.000   0.000
   32        0.000   0.000   0.000   0.000   0.000
   33        0.000   0.000   0.000   0.000   0.000
   34        0.001   0.044   0.002   0.000   0.047
   35        0.000   0.006   0.001   0.000   0.008
   36        0.000  -0.000   0.000   0.000  -0.000
   37        0.000   0.000   0.000   0.000   0.000
   38        0.000   0.000   0.000   0.000   0.000
   39       -0.000  -0.000   0.000   0.000  -0.000
   40        0.000   0.000   0.000   0.000   0.001
   41        0.000   0.000   0.000   0.000   0.000
   42        0.000   0.000   0.000   0.000   0.000
   43        0.012   0.014   2.805   0.000   2.831
   44        0.000  -0.000  -0.000   0.000  -0.000
   45       -0.000   0.000  -0.000  -0.000  -0.000
   46        0.000   0.000   0.000   0.000   0.000
   47       -0.000   0.000   0.000  -0.000  -0.000
   48       -0.000   0.000   0.000   0.000   0.000
   49       -0.001  -0.000  -0.000   0.000  -0.001
   50       -0.000   0.002  -0.000   0.000   0.002
--------------------------------------------------
tot          0.015   0.101   2.813   0.000   2.929
```

The whole job in r²SCAN+rVV10+U, with the crystal's run, took 299 minutes on a machine with 16 CPU cores. For each point the relaxation's driver returned the following. Its force is the largest on a free atom, after the crystal's are taken off.

| Point | Energy (eV) | Work added back (eV) | Largest force (eV/Å) | Surface energy (J/m²) | Expected further fall (J/m²) | Electronic cycles |
| --- | --- | --- | --- | --- | --- | --- |
| 1 | −605.3297 | −0.0029 | 1.331 | 0.3603 | 0.0296 | 23 |
| 2 | −605.5269 | −0.0081 | 0.240 | 0.3381 | 0.0109 | 21 |
| 3 | −605.6034 | −0.0078 | 0.176 | 0.3298 | 0.0079 | 21 |
| 4 | −605.6251 | −0.0071 | 0.166 | 0.3275 | 0.0088 | 20 |
| 5 | −605.6390 | −0.0068 | 0.249 | 0.3260 | 0.0073 | 19 |
| 6 | −605.6608 | −0.0047 | 0.191 | 0.3238 | 0.0076 | 21 |
| 7 | −605.6841 | −0.0057 | 0.208 | 0.3212 | 0.0083 | 20 |
| 8 | −605.7065 | −0.0033 | 0.159 | 0.3190 | 0.0072 | 19 |

At the lowest point, γ = (E_slab + W − N e_crystal)/2A = (−605.7065 + (−0.0033) − 50 × (−12.17233))/(2 × 73.01) = 0.01991 eV/Å², or 0.319 J/m². PET-OMat gave 0.264. The largest force on a held atom is 0.76 eV/Å. The relaxation was stopped before it finished, and a further step is expected to gain 0.007 J/m², so this is an upper bound.

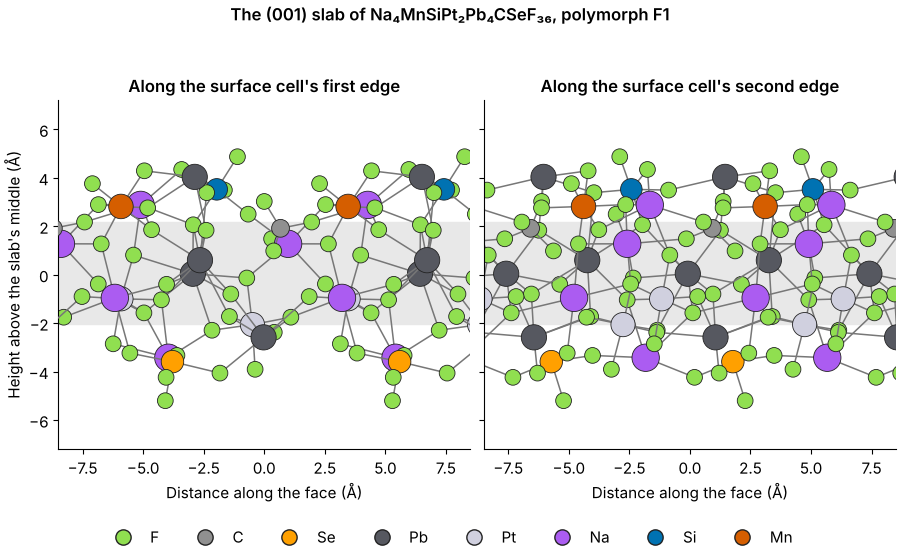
The (001) slab at its lowest point in DFT, seen edge on from two directions, with vacuum above and below. The grey band spans the atoms that were held where the crystal has them.

To test the thickness, the same cut is relaxed in PET-OMat with more repeats and a deeper skin of free atoms, in the cut's own symmetry. It returned:

| Atoms | Thickness (Å) | Energy (eV) | Crystal's energy per atom (eV) | γ (J/m²) |
| --- | --- | --- | --- | --- |
| 50 | 9.80 | −234.9552 | −4.747266 | 0.2642 |
| 100 | 18.95 | −472.7723 | −4.747266 | 0.2144 |
| 150 | 28.09 | −710.6446 | −4.747266 | 0.1586 |

The last repeat changes γ about as much as the one before, or more, so this test hasn't settled. The freed atoms may be relaxing as they would in the crystal, and not because of the face.

To test the mesh, the first point is run again on 4×3×1, with the crystal on 4×3×3. The crystal's energy and then the slab's:

```
  FREE ENERGIE OF THE ION-ELECTRON SYSTEM (eV)
  ---------------------------------------------------
  free  energy   TOTEN  =      -608.61690700 eV

  energy  without entropy=     -608.61690700  energy(sigma->0) =     -608.61690700

  FREE ENERGIE OF THE ION-ELECTRON SYSTEM (eV)
  ---------------------------------------------------
  free  energy   TOTEN  =      -605.32937052 eV

  energy  without entropy=     -605.32937052  energy(sigma->0) =     -605.32937052
```

With −0.0030 eV of work added back, they give 0.3604 J/m² against 0.3603, a change of +0.0001.

Once relaxed it has F outermost. The atom that moved most is F 6, by 1.77 Å. The atoms are numbered in the order of VASP's output. In the table x and y lie in the face and z is the height above the slab's middle, all in Å. The move is from the atom's place in the crystal, and a positive outward move is away from the middle. Neighbours are counted out to the bonds' cutoffs.

| Atom | x | y | z | Move | Outward | Neighbours in the crystal, as cut and relaxed |
| --- | --- | --- | --- | --- | --- | --- |
| C 1 | 5.711 | 4.944 | 1.917 | 0.036 | −0.013 | 4, 4, 4 |
| F 2 | 5.631 | 0.188 | −5.200 | 0.562 | +0.299 | 1, 1, 1 |
| F 3 | 6.115 | 2.444 | −4.061 | 1.311 | −0.031 | 3, 2, 2 |
| F 4 | 2.542 | 3.895 | −3.903 | 0.214 | −0.016 | 2, 1, 1 |
| F 5 | 4.254 | 0.668 | −3.331 | 1.323 | −0.505 | 2, 2, 2 |
| F 6 | 7.792 | 0.220 | −4.235 | 1.767 | +1.116 | 2, 2, 2 |
| F 7 | 3.256 | 8.103 | −3.236 | 1.015 | +0.310 | 2, 2, 2 |
| F 8 | −0.283 | 7.414 | −2.852 | 0.133 | −0.001 | 3, 2, 2 |
| F 9 | 0.376 | 4.686 | −2.376 | 0.136 | +0.045 | 3, 2, 2 |
| F 10 | 1.075 | 2.115 | −2.291 | 0.099 | +0.003 | 3, 3, 3 |
| F 11 | 3.194 | 5.371 | −1.754 | held |  | 3, 3, 3 |
| F 12 | 3.728 | 2.834 | −1.725 | held |  | 3, 3, 3 |
| F 13 | −2.291 | 8.682 | −1.574 | held |  | 4, 4, 4 |
| F 14 | 2.948 | 0.028 | −1.035 | held |  | 2, 2, 3 |
| F 15 | 6.004 | 6.127 | −0.901 | held |  | 2, 2, 2 |
| F 16 | 6.253 | 2.892 | −0.796 | held |  | 3, 3, 3 |
| F 17 | 5.777 | 0.240 | −0.395 | held |  | 3, 3, 3 |
| F 18 | 0.903 | 6.797 | −0.382 | held |  | 3, 3, 3 |
| F 19 | 1.702 | 3.552 | −0.135 | held |  | 3, 3, 3 |
| F 20 | −1.185 | 8.253 | 0.812 | held |  | 3, 3, 3 |
| F 21 | 4.810 | 4.663 | 0.983 | held |  | 1, 1, 1 |
| F 22 | 3.105 | 6.920 | 1.273 | held |  | 3, 3, 3 |
| F 23 | −0.862 | 4.576 | 1.483 | held |  | 2, 2, 2 |
| F 24 | 6.219 | 1.871 | 1.836 | held |  | 3, 3, 3 |
| F 25 | 1.651 | 8.999 | 1.858 | held |  | 3, 3, 3 |
| F 26 | 1.923 | 1.341 | 2.062 | 0.061 | −0.005 | 4, 4, 4 |
| F 27 | 5.724 | 6.230 | 2.174 | 0.072 | −0.059 | 2, 2, 2 |
| F 28 | 2.419 | 3.609 | 2.500 | 0.132 | −0.061 | 2, 2, 2 |
| F 29 | 4.154 | 8.839 | 2.761 | 0.060 | +0.025 | 2, 2, 2 |
| F 30 | 1.115 | 6.801 | 2.895 | 0.099 | +0.095 | 3, 3, 3 |
| F 31 | 5.428 | 4.272 | 3.025 | 0.089 | +0.034 | 1, 1, 1 |
| F 32 | 3.851 | 1.896 | 3.387 | 0.136 | +0.087 | 3, 3, 3 |
| F 33 | 0.446 | 2.626 | 3.494 | 0.267 | −0.102 | 2, 2, 2 |
| F 34 | 3.511 | 6.556 | 3.760 | 0.090 | +0.008 | 2, 1, 1 |
| F 35 | 2.192 | 8.700 | 4.290 | 0.085 | −0.027 | 3, 2, 2 |
| F 36 | 1.845 | 0.863 | 4.345 | 0.292 | −0.009 | 3, 2, 2 |
| F 37 | 2.387 | 3.166 | 4.872 | 0.108 | −0.030 | 2, 1, 1 |
| Na 38 | 2.076 | 0.312 | −3.427 | 1.263 | −0.284 | 7, 5, 6 |
| Na 39 | 3.138 | 7.481 | −0.956 | held |  | 6, 6, 6 |
| Na 40 | 1.481 | 5.257 | 1.276 | held |  | 6, 6, 6 |
| Na 41 | −0.408 | 8.547 | 2.883 | 0.408 | −0.111 | 7, 6, 6 |
| Si 42 | 2.131 | 2.311 | 3.524 | 0.103 | +0.026 | 6, 6, 6 |
| Mn 43 | 2.661 | 7.735 | 2.819 | 0.048 | +0.021 | 6, 6, 6 |
| Se 44 | 6.075 | 0.483 | −3.588 | 1.334 | +0.288 | 5, 5, 5 |
| Pt 45 | 2.075 | 3.784 | −2.059 | 0.027 | +0.022 | 6, 6, 6 |
| Pt 46 | −0.688 | 7.735 | −0.995 | held |  | 6, 6, 6 |
| Pb 47 | 5.764 | 4.245 | −2.585 | 0.041 | −0.002 | 8, 6, 6 |
| Pb 48 | −0.014 | 1.325 | 0.041 | held |  | 8, 8, 8 |
| Pb 49 | 4.214 | 1.619 | 0.600 | held |  | 8, 8, 8 |
| Pb 50 | 6.150 | 1.402 | 4.039 | 0.201 | −0.194 | 8, 5, 5 |

These are the cut slab's bonds that have an atom within 2 Å of the outermost ones, with the same pairs of atoms after relaxing.

| Bond | Count | Mean and range as cut (Å) | Relaxed (Å) |
| --- | --- | --- | --- |
| C–F | 1 | 1.317 (1.32) | 1.326 (1.33) |
| Mn–F | 3 | 1.802 (1.76 to 1.84) | 1.787 (1.73 to 1.82) |
| Pb–F | 7 | 2.544 (2.40 to 2.75) | 2.463 (2.25 to 2.82) |
| Pt–F | 1 | 1.932 (1.93) | 1.906 (1.91) |
| Na–F | 13 | 2.412 (2.21 to 2.86) | 2.381 (2.21 to 2.93) |
| Se–F | 5 | 1.843 (1.71 to 1.97) | 1.844 (1.70 to 2.02) |
| Si–F | 6 | 1.695 (1.65 to 1.73) | 1.706 (1.62 to 1.78) |

No surface stress is taken from this slab, since a held atom is under more than 0.5 eV/Å or has lost a neighbour.

By Tersoff and Hamann's rule, an STM's current follows the density of the states between the Fermi level and the bias, at the tip. The tip is set to follow the density that those states have on average 2.5 Å above the outermost atom, or 8 times their largest near 5 Å if that is more. From VASP's partial densities the program returned:

| States | Window on the slab's zero (eV) | Levels in it | Density followed (e/Å³) | Lowest and highest tip (Å) | Corrugation (Å) |
| --- | --- | --- | --- | --- | --- |
| empty | −2.70 to −2.19 | 8 | 2.46e−05 | −1.84 and 2.18 | at least 4.02 |

The tip is kept between −2.0 and 5 Å. An image that rests on few levels depends on the k-mesh. A crystal with a gap would have to be doped, or be a thin film on a conductor, to be imaged.

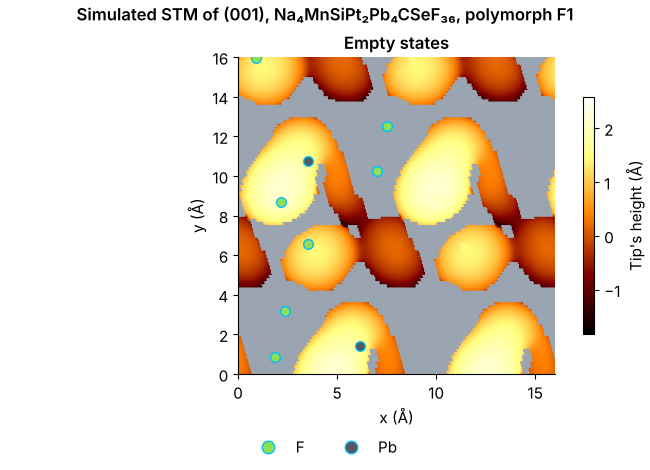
The (001) slab's upper side in a simulated constant-current STM, from its empty states within 0.5 eV of the gap. Heights are from the outermost atom, and the atoms within 1.2 Å of that are marked in the left half. In the grey areas the tip came within 1.5 Å of an atom, or within 0.15 Å of its lowest allowed height, before it reached that current, and gaps of under about 1 Å between such areas are grey too. The tip is a point, so it sinks into hollows that a real tip couldn't enter, and negative heights exaggerate the contrast.

#### The (010) face

The slab has 100 atoms in 2 repeats of the crystal, and as cut is 17.1 Å thick between its outermost atoms, with 14.8 Å of vacuum. Its surface cell is 7.785 by 10.555 Å at 75.6°, with an area of 79.61 Å², and its k-mesh is 3×2×1. The cut breaks 4 Na–F bonds and 2 Pb–F bonds in each surface cell. For speed the projectors are applied in real space, here and in the crystal's run. Its two sides differ, so a dipole correction is applied, and the energy is the mean of the two. The 37 atoms nearest the middle are held.

The crystal itself is calculated first, in a cell with the same surface vectors and a 3×2×2 mesh, so that errors of the mesh cancel. VASP printed:

```
  FREE ENERGIE OF THE ION-ELECTRON SYSTEM (eV)
  ---------------------------------------------------
  free  energy   TOTEN  =      -608.61916375 eV

  energy  without entropy=     -608.61916375  energy(sigma->0) =     -608.61916375

 POSITION                                       TOTAL-FORCE (eV/Angst)
 -----------------------------------------------------------------------------------
      5.69785     13.07506      8.05115        -0.001699     -0.004206      0.001629
      6.60033      1.14929      2.15385        -0.000480      0.001127      0.001023
      3.87317     10.54399      6.05688         0.002303      0.001823      0.000393
     -0.92556      4.08789      5.91282         0.000341      0.000450     -0.000299
      2.30342      4.49768      0.49355        -0.001851     -0.002181      0.001326
      3.14949      2.83909      2.83435         0.000484     -0.000042      0.001709
      4.26768     10.77250      3.28850        -0.037691      0.065294      0.032641
      3.70642      8.95202      1.75473        -0.096564     -0.023940     -0.058721
      5.39742     11.80416      7.88338        -0.000257     -0.001783     -0.001270
      0.56644      6.34959      6.81570         0.000610     -0.002250     -0.000993
      2.41625      9.59339      7.73433         0.001691     -0.002272      0.001917
      8.19869      6.03920      1.54024         0.001152     -0.001497     -0.000599
      0.32046      3.31704      2.35807         0.000171      0.000520      0.001533
      2.29112     11.93332      7.18082         0.001726      0.004228     -0.001695
      5.72221     10.36580      1.16765         0.032859      0.063951     -0.099039
      6.91213     13.32447      7.55240         0.012581      0.002747     -0.007687
      0.90340      1.56583      0.31776        -0.001374      0.000321     -0.002749
      3.62553      4.38412      5.02659         0.000834     -0.001208      0.005676
      1.10071      5.18940      4.55935         0.000146     -0.000388      0.001920
      4.73424      8.42571      4.09335        -0.022636     -0.041225      0.066542
      2.52692      6.85449      0.78856        -0.002112     -0.001750     -0.003286
      6.20871     11.79884      5.29161         0.000476      0.007102      0.005389
      2.10643      9.04810      5.42185        -0.000284     -0.002850     -0.001236
      5.59423      6.61047      6.04568         0.001388     -0.002445      0.003080
      5.49454      3.47568      1.47038        -0.000865     -0.000665      0.002244
      3.37613      5.92468      7.87307        -0.001780     -0.002295      0.000207
      6.17034      5.40552      3.73339         0.000891     -0.001221      0.003170
      4.79943     13.81089      7.40690        -0.008822      0.006131     -0.006554
      3.99109      5.58286      2.23019         0.000962     -0.003631      0.003378
      1.95044     11.33392      4.87766         0.000334      0.003159     -0.001780
      6.72555      9.90194      3.51081         0.084298      0.027915      0.050112
      2.17790      7.15187      3.19218        -0.001742     -0.000821      0.004152
      4.83428      8.18957      8.03712         0.001500     -0.002020      0.001376
      7.56995      7.70200      4.67857         0.001785     -0.003007      0.003629
      6.05039      7.96627      1.91118         0.079795     -0.131326     -0.064966
      0.50425     10.45607      6.54171        -0.001255      0.002246      0.001963
      8.32396      9.18123      0.94598         0.004486      0.004103      0.013705
      6.00718      5.79467      1.33139        -0.005197     -0.010665     -0.007557
      3.13829      2.38501      0.67267        -0.004491      0.009221     -0.013626
      1.47013     13.81438      8.06929         0.007964     -0.010210     -0.028516
      1.90912      9.44109      3.16538        -0.016847     -0.009238     -0.004361
      2.18373     10.47456      6.35984        -0.001076     -0.000341      0.004198
      5.23829      9.37480      2.59437        -0.025180      0.046864      0.060550
      2.16091      5.63592      1.93261        -0.015057      0.004929      0.012067
     -0.55767      5.89918      5.28210        -0.000008     -0.000154      0.000053
      7.09769      2.53356      0.88209         0.000421     -0.000102     -0.001250
      3.15444      6.60756      5.46935        -0.000394     -0.000790      0.001245
      6.19007      9.45388      5.96082         0.007467      0.003918      0.013627
      1.58628      2.56600      4.51284        -0.000803      0.006846      0.005176
      5.14352      2.93506      3.99978         0.001797      0.001628      0.000558
 -----------------------------------------------------------------------------------
    total drift:                               -0.022172     -0.010797     -0.030204
```

Its 50 atoms have −608.6192 eV, or −12.17238 eV each, and its largest force is 0.167 eV/Å. Those leftover forces are taken off the slab's, and the work that they do is added back to its energy, so that only the face moves the atoms.

The slab's point 1:

```
       N       E                     dE             d eps       ncg     rms          rms(c)
DAV:   1    -0.121355649152E+04   -0.12136E+04   -0.10886E-03  7905   0.176E-01    0.466E-02
DAV:   2    -0.121355648696E+04    0.45554E-05   -0.12191E-04  6240   0.769E-02    0.426E-02
DAV:   3    -0.121355647884E+04    0.81184E-05   -0.70059E-05  5955   0.567E-02    0.300E-02
DAV:   4    -0.121355646974E+04    0.91061E-05   -0.49559E-05  5865   0.616E-02    0.196E-02
DAV:   5    -0.121355647317E+04   -0.34364E-05   -0.33345E-05  5730   0.456E-02
   1 F= -.12135565E+04 E0= -.12135565E+04  d E =-.197370E-45  mag=     6.0000

  FREE ENERGIE OF THE ION-ELECTRON SYSTEM (eV)
  ---------------------------------------------------
  free  energy   TOTEN  =     -1213.55647317 eV

  energy  without entropy=    -1213.55647317  energy(sigma->0) =    -1213.55647317

 dipolmoment           0.000000      0.000000      1.054254 electrons x Angstroem

 POSITION                                       TOTAL-FORCE (eV/Angst)
 -----------------------------------------------------------------------------------
      2.83367      2.53908      7.53350        -0.021282     -0.024861     -0.174917
      8.23868      7.04478     16.44130         0.009620     -0.010891      0.138204
      2.52726      3.51737      6.67714         0.080638     -0.678125      0.672836
      4.01793      1.99876      7.15536        -0.872163      0.358197      0.285472
      3.86372      5.58796      7.61562         0.081436      0.163711      0.405819
      1.86698      1.61449      7.50804         0.839540      0.615420      0.119441
      4.23268      8.34353      8.21997         0.015218     -0.289421      0.230263
      6.16673      6.33337      8.50845        -0.245219     -0.021901      0.204365
      7.76328      8.79645      8.46971        -0.042045      0.174143      0.499183
      5.81950      0.87254      8.97311        -0.628597     -0.540303      0.529483
      2.98342      3.03196      8.77959        -0.178840     -0.316975     -0.977721
      7.98644      4.11549      9.07240         0.092363      0.036633      0.429870
      2.50693      6.82107      9.78267         0.273478      0.000133     -0.144379
      3.44916      0.32041      9.55840         0.355588     -0.017505     -0.097992
      6.11398      3.04798     10.36281         0.085127     -0.006863     -0.155723
      0.58506      1.81343     10.16793         0.145387      0.062139     -0.006932
      4.43837      4.97418     10.18395         0.024926      0.151669     -0.209375
      9.57305      9.38975     10.23609        -0.280908      0.155653      0.005605
      4.92250      7.64330     10.78864        -0.094369     -0.055540     -0.195175
      8.08758      7.42766     11.17193         0.083904     -0.133034     -0.040822
      5.15407      0.95021     11.50052         0.058319     -0.022050     -0.188259
      7.22894      5.02648     11.37224         0.083662     -0.221619     -0.130577
      1.74180      3.85638     11.31738        -0.302060     -0.064750     -0.061347
      3.51207      9.65645     12.13119        -0.003841     -0.056510     -0.053306
      7.49046      2.66673     12.44100         0.081581      0.119360     -0.305916
      6.25138      9.42221     12.89225         0.008746     -0.051772     -0.017930
      2.32555      1.67172     13.06872         0.213591      0.254348     -0.314827
      4.49126      5.30364     13.26781        -0.039708      0.098979     -0.265847
      8.78322      8.57912     13.41673        -0.005353      0.111608      0.089429
      8.74954      5.76856     13.68176        -0.111256      0.025714     -0.526096
      4.64725      3.01783     13.81200        -0.044470     -0.118153     -0.239075
      4.23214      8.28289     14.30297         0.024111      0.110902     -0.265082
      0.34982      0.58019     14.43583         0.041806      0.027771     -0.039796
      6.41399      4.51371     14.44702         0.121440      0.008967     -0.197183
      3.04507      4.42579     14.93185         0.016330     -0.011770     -0.096127
      3.10727      0.31931     15.20585        -0.003904     -0.102948     -0.248242
      4.83194      5.90305     15.57097         0.022043     -0.029542     -0.130437
      7.34025      7.78062     15.79704        -0.034244      0.001721     -0.072983
      9.45295      7.29419     15.94254         0.000612     -0.000644     -0.038401
      4.95707      3.56311     16.12448        -0.008743      0.054259     -0.208440
      8.53382     10.11968     16.26321        -0.118798     -0.096682     -0.324295
      7.93824      5.77388     16.27353         0.001400     -0.000424     -0.034647
      7.37510      2.15929     16.42726         0.085869      0.215596     -0.311032
      3.43356      9.95584     17.09495         0.139649     -0.088872     -0.138268
      2.21672      2.66240     17.27074        -0.047561     -0.032174     -0.139796
      2.44021      5.01921     17.56576        -0.086249      0.191728      0.020981
      8.23726      7.34596     17.72317        -0.039841     -0.015620     -0.119373
      5.63550      8.53053     17.94484         0.035445      0.104395     -0.192388
      5.40784      1.64041     18.24757         0.163459     -0.056504     -0.042909
      8.11198      4.20392     18.31744        -0.110434      0.085805     -0.106620
      3.61971      7.11675     18.53193        -0.160373      0.015044     -0.086057
      5.96369      6.13099     18.68837         0.043986     -0.007161     -0.044090
      9.13050      9.53930     18.93104         0.112601      0.153261     -0.088126
      3.89421      3.73613     18.96949        -0.071032      0.009501     -0.062551
      8.00967      1.49014     19.13283        -0.070707     -0.046915     -0.175163
      3.02154      1.08026     19.73031        -0.041009      0.009169     -0.055400
      2.08699      5.29110     20.03383        -0.010190     -0.008515     -0.084892
      4.20941      8.95989     20.09156        -0.024920      0.018927     -0.028284
      6.63595      8.08565     20.30592         0.064869      0.024094      0.000175
      5.71486      3.77666     20.82951        -0.006690     -0.018285      0.082492
      4.65643      6.60957     20.87903        -0.015371     -0.017724     -0.022366
      8.45187      3.35698     21.38609        -0.118417      0.043653      0.040614
      7.44217      5.90011     21.63113         0.014078      0.095448     -0.003479
      9.30372      9.70497     22.34560         0.069870     -0.254690      0.251862
      3.24259      2.59585     22.02954         0.057877     -0.083046     -0.181975
      6.11433     10.06359     22.25162        -0.008615      0.021666     -0.150407
      2.01127      7.43731     21.92064         0.017818     -0.087536      0.045083
      6.43421      2.38802     22.97572         0.034032      0.188258     -0.240541
      5.44242      5.04169     23.27160         0.172526     -0.195798     -0.396401
      3.70793      8.87630     22.89258        -0.029558     -0.069777     -0.031424
      8.26924      7.93247     23.72565         0.310687      0.127738     -0.245237
      8.25041      4.50666     23.70462         0.003011      0.033971     -0.159555
      9.96808      9.35208     24.70945        -0.023101     -0.415554     -0.648304
      2.75157      7.00551     24.09811        -0.238409      0.447244     -0.329409
      5.68065      4.02398      8.39804        -0.020891      0.085412      0.072392
      8.23098      6.46668      9.12597         0.011233      0.035017      0.043902
      3.92494      9.94822      9.82955        -0.002315     -0.019275      0.012471
      4.02430      3.11563     11.52436         0.030952      0.022300      0.055781
      4.01095      7.78410     16.45944         0.022055      0.005816      0.198029
      3.05158      0.54973     17.44986         0.021272     -0.002794      0.474974
      5.92048      3.95939     18.10858        -0.024478     -0.003641      0.181399
      9.50357      7.55301     19.77738         0.006812     -0.075588      0.053199
      4.72455      4.44428     14.74999        -0.051353      0.051625      0.396494
      9.87677      8.42644     23.36828         0.033906     -0.035639      0.373320
      7.83193      3.39261     10.76385        -0.147976     -0.023093      0.189449
      5.14559      7.54766     19.38555        -0.036317      0.021262      0.407343
      7.76051      9.83320      9.96716         0.456652      0.162181     -0.562906
      2.07420      3.80064     18.70980         0.181409     -0.364009      0.514952
      4.35507      6.64773      9.16435         0.074793     -0.172827     -0.151298
      4.60002     10.09418     13.67225        -0.061649     -0.060635      0.399610
      7.01098      0.69828     17.65928        -0.286959      0.089314      0.843829
      6.92433      4.15236     22.31805         0.012559     -0.051263      0.175454
      2.42714      7.18643     12.29090        -0.055928      0.061529      0.208779
      6.67935      6.77333     12.86608         0.002334      0.034376      0.251909
      5.69527      0.57728     13.85950         0.009807     -0.088885      0.394948
      0.94567      3.42361     14.35097        -0.132244      0.106739      0.688680
      4.97231      1.29855     21.03613        -0.067154      0.107864      0.237323
      1.43664      0.77498     21.40704         0.087133      0.048182      0.116999
      2.67889      4.94731     22.41318        -0.051032      0.070406      0.106056
      6.07186      7.72493     22.71502         0.039011     -0.050741      0.111632
 -----------------------------------------------------------------------------------
    total drift:                               -0.050168     -0.050992     -0.005541

 magnetization (x)

# of ion       s       p       d       f       tot
--------------------------------------------------
    1        0.000   0.000  -0.000   0.000   0.000
    2        0.000   0.000  -0.000   0.000   0.000
    3        0.000  -0.000   0.000   0.000  -0.000
    4       -0.000  -0.000   0.000   0.000  -0.000
    5       -0.000  -0.000   0.000   0.000  -0.000
    6        0.000   0.000   0.000   0.000   0.000
    7       -0.000  -0.000   0.000   0.000  -0.000
    8        0.000   0.000   0.000   0.000   0.000
    9        0.000   0.000   0.000   0.000   0.000
   10        0.000   0.000   0.000   0.000   0.000
   11        0.000  -0.000   0.000   0.000  -0.000
   12        0.000   0.001   0.001   0.000   0.003
   13        0.000   0.000   0.000   0.000   0.000
   14        0.000   0.000   0.000   0.000   0.000
   15        0.001   0.012   0.002   0.000   0.015
   16        0.001   0.031   0.002   0.000   0.033
   17        0.000   0.000   0.000   0.000   0.000
   18        0.000  -0.000   0.000   0.000   0.000
   19       -0.000   0.000   0.000   0.000   0.000
   20        0.000  -0.000   0.000   0.000  -0.000
   21        0.000   0.000   0.000   0.000   0.000
   22        0.000   0.007   0.001   0.000   0.009
   23        0.001   0.016   0.001   0.000   0.018
   24        0.000   0.000   0.000   0.000   0.000
   25        0.000  -0.002   0.001   0.000  -0.001
   26       -0.000  -0.000  -0.000   0.000  -0.000
   27        0.000   0.000   0.000   0.000   0.000
   28       -0.000  -0.000  -0.000   0.000  -0.000
   29       -0.000  -0.000  -0.000   0.000  -0.000
   30        0.000  -0.000   0.000   0.000   0.000
   31        0.000   0.000   0.000   0.000   0.000
   32       -0.000  -0.000   0.000   0.000  -0.000
   33        0.000  -0.000   0.000   0.000  -0.000
   34        0.000   0.000   0.000   0.000   0.000
   35       -0.000  -0.000   0.000   0.000  -0.000
   36       -0.000  -0.000   0.000   0.000  -0.000
   37        0.000   0.000   0.000   0.000   0.000
   38        0.000  -0.000   0.000   0.000  -0.000
   39        0.000  -0.000   0.000   0.000  -0.000
   40       -0.000  -0.000   0.000   0.000  -0.000
   41       -0.000  -0.000   0.000   0.000  -0.000
   42        0.000  -0.000   0.000   0.000   0.000
   43        0.000   0.000   0.000   0.000   0.000
   44        0.000   0.000   0.000   0.000   0.000
   45        0.000  -0.000   0.000   0.000  -0.000
   46       -0.000  -0.000   0.000   0.000  -0.000
   47        0.000   0.000   0.000   0.000   0.000
   48        0.000   0.012   0.002   0.000   0.014
   49        0.000   0.000   0.000   0.000   0.000
   50       -0.000  -0.000  -0.000   0.000  -0.000
   51        0.000   0.010   0.002   0.000   0.013
   52        0.001   0.027   0.002   0.000   0.030
   53        0.000   0.000   0.000   0.000   0.000
   54        0.000   0.000   0.000   0.000   0.000
   55        0.000   0.000   0.000   0.000   0.000
   56        0.000   0.000   0.000   0.000   0.000
   57        0.000   0.000   0.000   0.000   0.000
   58        0.001   0.009   0.001   0.000   0.011
   59        0.001   0.009   0.001   0.000   0.011
   60        0.000   0.000   0.000   0.000   0.000
   61        0.001   0.007   0.001   0.000   0.009
   62       -0.000  -0.000  -0.000   0.000  -0.000
   63        0.000   0.000   0.000   0.000   0.000
   64        0.000  -0.000   0.000   0.000  -0.000
   65       -0.000  -0.001  -0.000   0.000  -0.001
   66        0.000   0.000   0.000   0.000   0.000
   67        0.000   0.000   0.000   0.000   0.000
   68       -0.000  -0.000   0.000   0.000  -0.000
   69       -0.000  -0.000   0.000   0.000  -0.000
   70        0.000   0.000   0.000   0.000   0.000
   71        0.000   0.000   0.000   0.000   0.000
   72       -0.000  -0.000   0.000   0.000  -0.000
   73        0.000   0.000  -0.000   0.000   0.000
   74       -0.000   0.000   0.000   0.000   0.000
   75        0.000   0.000   0.000   0.000   0.001
   76        0.000   0.000   0.000   0.000   0.000
   77       -0.000  -0.000   0.000   0.000  -0.000
   78        0.000   0.000   0.000   0.000   0.000
   79        0.000   0.000   0.000   0.000   0.001
   80        0.000   0.000   0.000   0.000   0.000
   81       -0.000  -0.000   0.000   0.000  -0.000
   82        0.000   0.000   0.000   0.000   0.000
   83        0.000  -0.000   0.000   0.000   0.000
   84        0.000  -0.000   0.000   0.000   0.000
   85        0.012   0.015   2.828   0.000   2.855
   86        0.012   0.015   2.815   0.000   2.843
   87        0.000   0.000  -0.000   0.000   0.000
   88       -0.000  -0.000  -0.000   0.000  -0.000
   89        0.000   0.000  -0.000   0.000  -0.000
   90        0.000   0.000  -0.000   0.000  -0.000
   91        0.000   0.000   0.000   0.000   0.000
   92        0.000   0.000  -0.000   0.000  -0.000
   93       -0.000   0.000   0.000   0.000   0.000
   94       -0.001  -0.001  -0.000  -0.000  -0.002
   95       -0.000   0.000  -0.000  -0.000  -0.000
   96       -0.000   0.001  -0.000   0.000   0.001
   97       -0.000   0.000  -0.000   0.000   0.000
   98       -0.001  -0.000  -0.000  -0.000  -0.002
   99       -0.000   0.000  -0.000  -0.000  -0.000
  100        0.000   0.002  -0.000   0.000   0.002
--------------------------------------------------
tot          0.028   0.172   5.660   0.000   5.861
```

The whole job in r²SCAN+rVV10+U, with the crystal's run, took 272 minutes on a machine with 60 CPU cores. For each point the relaxation's driver returned the following. Its force is the largest on a free atom, after the crystal's are taken off.

| Point | Energy (eV) | Work added back (eV) | Largest force (eV/Å) | Surface energy (J/m²) | Expected further fall (J/m²) | Electronic cycles |
| --- | --- | --- | --- | --- | --- | --- |
| 1 | −1213.5565 | −0.0174 | 1.048 | 0.3688 | 0.0581 | 5 |

At the lowest point, γ = (E_slab + W − N e_crystal)/2A = (−1213.5565 + (−0.0174) − 100 × (−12.17238))/(2 × 79.61) = 0.02302 eV/Å², or 0.369 J/m². PET-OMat gave 0.195. The largest force on a held atom is 0.90 eV/Å. No step was taken in DFT, so this is its energy at PET-OMat's geometry, and a step is expected to gain 0.0581 J/m².

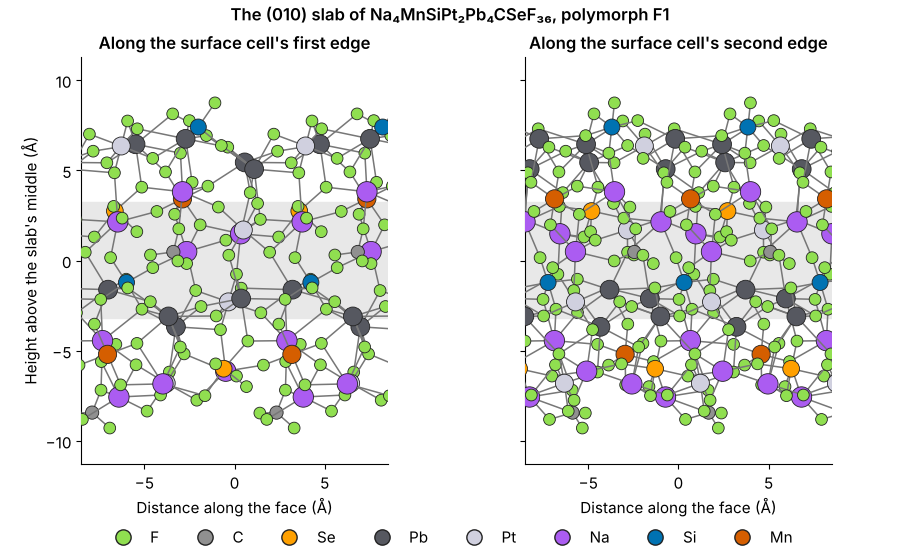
The (010) slab as PET-OMat relaxed it, seen edge on from two directions, with vacuum above and below. The grey band spans the atoms that were held where the crystal has them.

To test the thickness, the same cut is relaxed in PET-OMat with more repeats and a deeper skin of free atoms, in the cut's own symmetry. It returned:

| Atoms | Thickness (Å) | Energy (eV) | Crystal's energy per atom (eV) | γ (J/m²) |
| --- | --- | --- | --- | --- |
| 100 | 17.10 | −472.8445 | −4.747777 | 0.1945 |
| 150 | 25.49 | −710.5523 | −4.747777 | 0.1624 |

Once relaxed it has F outermost. The atom that moved most is F 4, by 1.20 Å. The atoms are numbered in the order of VASP's output. In the table x and y lie in the face and z is the height above the slab's middle, all in Å. The move is from the atom's place in the crystal, and a positive outward move is away from the middle. Neighbours are counted out to the bonds' cutoffs.

| Atom | x | y | z | Move | Outward | Neighbours in the crystal, as cut and relaxed |
| --- | --- | --- | --- | --- | --- | --- |
| C 1 | 2.834 | 2.539 | −8.427 | 0.655 | +0.521 | 4, 4, 4 |
| C 2 | 8.239 | 7.045 | 0.481 | held |  | 4, 4, 4 |
| F 3 | 2.527 | 3.517 | −9.284 | 0.813 | +0.733 | 1, 1, 1 |
| F 4 | 4.018 | 1.999 | −8.805 | 1.203 | +0.400 | 2, 2, 2 |
| F 5 | 3.864 | 5.588 | −8.345 | 0.647 | +0.261 | 2, 1, 2 |
| F 6 | 1.867 | 1.614 | −8.453 | 0.989 | +0.378 | 1, 1, 1 |
| F 7 | 4.233 | 8.344 | −7.741 | 0.646 | −0.180 | 3, 2, 2 |
| F 8 | 6.167 | 6.333 | −7.452 | 0.615 | +0.199 | 3, 3, 3 |
| F 9 | 7.763 | 8.796 | −7.491 | 0.523 | +0.414 | 2, 2, 2 |
| F 10 | 5.819 | 0.873 | −6.988 | 0.781 | +0.206 | 1, 1, 1 |
| F 11 | 2.983 | 3.032 | −7.181 | 0.577 | +0.557 | 2, 2, 3 |
| F 12 | 7.986 | 4.115 | −6.888 | 0.600 | +0.485 | 3, 3, 3 |
| F 13 | 2.507 | 6.821 | −6.178 | 0.926 | +0.078 | 4, 4, 3 |
| F 14 | 3.449 | 0.320 | −6.402 | 0.693 | +0.372 | 2, 2, 2 |
| F 15 | 6.114 | 3.048 | −5.598 | 0.285 | −0.218 | 3, 3, 3 |
| F 16 | 0.585 | 1.813 | −5.793 | 0.286 | +0.133 | 2, 2, 2 |
| F 17 | 4.438 | 4.974 | −5.777 | 0.695 | +0.360 | 3, 3, 3 |
| F 18 | 9.573 | 9.390 | −5.725 | 0.692 | +0.384 | 2, 2, 2 |
| F 19 | 4.923 | 7.643 | −5.172 | 0.572 | −0.040 | 2, 2, 4 |
| F 20 | 8.088 | 7.428 | −4.789 | 0.454 | +0.053 | 3, 3, 3 |
| F 21 | 5.154 | 0.950 | −4.460 | 0.475 | +0.082 | 3, 3, 3 |
| F 22 | 7.229 | 5.026 | −4.589 | 0.593 | +0.306 | 3, 3, 3 |
| F 23 | 1.742 | 3.856 | −4.643 | 0.639 | +0.584 | 2, 2, 2 |
| F 24 | 3.512 | 9.656 | −3.830 | 0.064 | −0.008 | 3, 3, 3 |
| F 25 | 7.490 | 2.667 | −3.520 | 0.349 | +0.042 | 3, 3, 2 |
| F 26 | 6.251 | 9.422 | −3.069 | 0.069 | +0.057 | 3, 3, 3 |
| F 27 | 2.326 | 1.672 | −2.892 | held |  | 2, 2, 3 |
| F 28 | 4.491 | 5.304 | −2.693 | held |  | 4, 4, 4 |
| F 29 | 8.783 | 8.579 | −2.544 | held |  | 3, 3, 3 |
| F 30 | 8.750 | 5.769 | −2.279 | held |  | 3, 3, 3 |
| F 31 | 4.647 | 3.018 | −2.149 | held |  | 3, 3, 3 |
| F 32 | 4.232 | 8.283 | −1.658 | held |  | 3, 3, 3 |
| F 33 | 0.350 | 0.580 | −1.525 | held |  | 3, 3, 3 |
| F 34 | 6.414 | 4.514 | −1.514 | held |  | 3, 3, 3 |
| F 35 | 3.045 | 4.426 | −1.029 | held |  | 2, 2, 2 |
| F 36 | 3.107 | 0.319 | −0.755 | held |  | 3, 3, 3 |
| F 37 | 4.832 | 5.903 | −0.390 | held |  | 2, 2, 2 |
| F 38 | 7.340 | 7.781 | −0.164 | held |  | 1, 1, 1 |
| F 39 | 9.453 | 7.294 | −0.018 | held |  | 2, 2, 2 |
| F 40 | 4.957 | 3.563 | 0.164 | held |  | 2, 2, 2 |
| F 41 | 8.534 | 10.120 | 0.302 | held |  | 2, 2, 2 |
| F 42 | 7.938 | 5.774 | 0.313 | held |  | 1, 1, 1 |
| F 43 | 7.375 | 2.159 | 0.466 | held |  | 3, 3, 3 |
| F 44 | 3.434 | 9.956 | 1.134 | held |  | 3, 3, 3 |
| F 45 | 2.217 | 2.662 | 1.310 | held |  | 2, 2, 2 |
| F 46 | 2.440 | 5.019 | 1.605 | held |  | 1, 1, 1 |
| F 47 | 8.237 | 7.346 | 1.762 | held |  | 2, 2, 2 |
| F 48 | 5.636 | 8.531 | 1.984 | held |  | 3, 3, 3 |
| F 49 | 5.408 | 1.640 | 2.287 | held |  | 4, 4, 4 |
| F 50 | 8.112 | 4.204 | 2.357 | held |  | 2, 2, 2 |
| F 51 | 3.620 | 7.117 | 2.571 | held |  | 3, 3, 3 |
| F 52 | 5.964 | 6.131 | 2.728 | held |  | 2, 2, 2 |
| F 53 | 9.130 | 9.539 | 2.970 | held |  | 3, 3, 2 |
| F 54 | 3.894 | 3.736 | 3.009 | 0.041 | −0.038 | 2, 2, 2 |
| F 55 | 8.010 | 1.490 | 3.172 | 0.013 | −0.002 | 2, 2, 2 |
| F 56 | 3.022 | 1.080 | 3.770 | 0.147 | +0.119 | 3, 3, 3 |
| F 57 | 2.087 | 5.291 | 4.073 | 0.069 | +0.064 | 3, 3, 3 |
| F 58 | 4.209 | 8.960 | 4.131 | 0.045 | +0.026 | 3, 3, 3 |
| F 59 | 6.636 | 8.086 | 4.345 | 0.026 | +0.018 | 2, 2, 2 |
| F 60 | 5.715 | 3.777 | 4.869 | 0.529 | +0.319 | 3, 3, 3 |
| F 61 | 4.656 | 6.610 | 4.918 | 0.023 | +0.008 | 3, 3, 3 |
| F 62 | 0.667 | 3.357 | 5.425 | 0.351 | +0.050 | 3, 3, 3 |
| F 63 | 7.442 | 5.900 | 5.670 | 0.183 | +0.175 | 2, 2, 2 |
| F 64 | 9.304 | 9.705 | 6.385 | 0.799 | +0.691 | 4, 4, 3 |
| F 65 | 3.243 | 2.596 | 6.069 | 0.375 | +0.226 | 3, 3, 3 |
| F 66 | 6.114 | 10.064 | 6.291 | 0.209 | +0.183 | 3, 3, 3 |
| F 67 | 2.011 | 7.437 | 5.960 | 0.358 | −0.278 | 3, 3, 3 |
| F 68 | 6.434 | 2.388 | 7.015 | 0.463 | +0.286 | 3, 2, 2 |
| F 69 | 5.442 | 5.042 | 7.311 | 0.526 | +0.449 | 3, 3, 3 |
| F 70 | 3.708 | 8.876 | 6.932 | 0.194 | +0.059 | 3, 3, 3 |
| F 71 | 8.269 | 7.932 | 7.765 | 0.802 | +0.407 | 2, 2, 2 |
| F 72 | 8.250 | 4.507 | 7.744 | 0.113 | +0.112 | 3, 2, 2 |
| F 73 | 9.968 | 9.352 | 8.749 | 1.059 | +0.751 | 2, 1, 1 |
| F 74 | 2.752 | 7.006 | 8.137 | 0.957 | −0.413 | 2, 1, 2 |
| Na 75 | 5.681 | 4.024 | −7.563 | 1.101 | −0.326 | 6, 4, 7 |
| Na 76 | 8.231 | 6.467 | −6.835 | 0.145 | −0.063 | 6, 5, 6 |
| Na 77 | 3.925 | 9.948 | −6.131 | 0.557 | −0.108 | 7, 6, 6 |
| Na 78 | 4.024 | 3.116 | −4.436 | 0.519 | +0.031 | 7, 7, 8 |
| Na 79 | 4.011 | 7.784 | 0.499 | held |  | 6, 6, 6 |
| Na 80 | 3.052 | 0.550 | 1.489 | held |  | 6, 6, 6 |
| Na 81 | 5.920 | 3.959 | 2.148 | held |  | 7, 7, 7 |
| Na 82 | 9.504 | 7.553 | 3.817 | 0.202 | −0.165 | 7, 7, 6 |
| Si 83 | 4.725 | 4.444 | −1.211 | held |  | 6, 6, 6 |
| Si 84 | 9.877 | 8.426 | 7.408 | 0.314 | +0.231 | 6, 6, 6 |
| Mn 85 | 7.832 | 3.393 | −5.197 | 0.232 | +0.221 | 6, 6, 6 |
| Mn 86 | 5.146 | 7.548 | 3.425 | 0.017 | +0.014 | 6, 6, 6 |
| Se 87 | 7.761 | 9.833 | −5.994 | 0.567 | +0.356 | 5, 5, 5 |
| Se 88 | 2.074 | 3.801 | 2.749 | held |  | 5, 5, 5 |
| Pt 89 | 4.355 | 6.648 | −6.796 | 0.177 | +0.108 | 6, 6, 6 |
| Pt 90 | 4.600 | 10.094 | −2.289 | held |  | 6, 6, 6 |
| Pt 91 | 7.011 | 0.698 | 1.699 | held |  | 6, 6, 6 |
| Pt 92 | 6.924 | 4.152 | 6.357 | 0.349 | +0.259 | 6, 6, 6 |
| Pb 93 | 2.427 | 7.186 | −3.670 | 0.144 | +0.099 | 8, 8, 8 |
| Pb 94 | 6.679 | 6.773 | −3.095 | 0.075 | +0.037 | 8, 8, 8 |
| Pb 95 | 5.695 | 0.577 | −2.101 | held |  | 8, 8, 7 |
| Pb 96 | 0.946 | 3.424 | −1.610 | held |  | 8, 8, 7 |
| Pb 97 | 4.972 | 1.299 | 5.075 | 0.337 | +0.259 | 8, 8, 7 |
| Pb 98 | 1.437 | 0.775 | 5.446 | 0.140 | +0.117 | 8, 8, 8 |
| Pb 99 | 2.679 | 4.947 | 6.452 | 0.458 | +0.167 | 8, 7, 8 |
| Pb 100 | 6.072 | 7.725 | 6.754 | 0.113 | −0.023 | 8, 7, 7 |

These are the cut slab's bonds that have an atom within 2 Å of the outermost ones, with the same pairs of atoms after relaxing.

| Bond | Count | Mean and range as cut (Å) | Relaxed (Å) |
| --- | --- | --- | --- |
| C–F | 4 | 1.324 (1.32 to 1.34) | 1.344 (1.34 to 1.36) |
| Pb–F | 11 | 2.637 (2.40 to 2.93) | 2.603 (2.38 to 2.90) |
| Pt–F | 6 | 1.947 (1.94 to 1.95) | 1.951 (1.94 to 1.97) |
| Na–F | 7 | 2.410 (2.21 to 2.86) | 2.403 (2.16 to 2.90) |
| Se–F | 1 | 1.840 (1.84) | 1.821 (1.82) |
| Si–F | 6 | 1.695 (1.65 to 1.73) | 1.719 (1.63 to 1.76) |

No surface stress is taken from this slab, since a held atom is under more than 0.5 eV/Å or has lost a neighbour.

### What the slabs give

| Face | DFT (J/m²) | PET-OMat (J/m²) | Ratio | 2γ in DFT (meV/Å²) |
| --- | --- | --- | --- | --- |
| (001) | 0.319 | 0.264 | 1.21 | 39.8 |
| (010) | 0.369 | 0.195 | 1.90 | 46.0 |

The errors of (001) in J/m² are 0.007 for further relaxation, 0.106 for the thickness and 0.000 for the mesh, which combine as √(0.007² + 0.106² + 0.000²) = 0.106. The errors of (010) in J/m² are 0.058 for further relaxation, 0.032 for the thickness and 0.000 for the mesh, which combine as √(0.058² + 0.032² + 0.000²) = 0.066. The mesh's was found on (001), and is taken for every face. The error bars cover further relaxation, the thickness and the mesh. They don't cover any difference between the slab's and the crystal's filling of the orbitals or the functional's own error.

The least work that parts the crystal along (001) is that of making two faces, 2γ = 0.638 J/m², or less once the slab is fully relaxed.

### Result

Of the 2 faces calculated in r²SCAN+rVV10+U, the lowest is (001) at 0.32 ± 0.11 J/m², with F outermost. Its cut breaks 5 Pb–F bonds and 3 Na–F bonds in each surface cell. Making two such faces takes at most 2γ = 0.64 J/m², or 40 meV/Å². Next comes (010) at 0.37 ± 0.07 J/m². Within the error bars (001) ties with (010). PET-OMat gives 0.26 and 0.19 for these. The error bars cover further relaxation, the thickness and the mesh. They don't cover any difference between the slab's and the crystal's filling of the orbitals or the functional's own error. In PET-OMat the 10 faces run from 0.19 to 0.53 J/m².

By PET-OMat's energies the equilibrium crystal has the most area on (010) (36% of its area), (001) (22%) and (1 0 −1) (20%), with a mean of 0.26 J/m².

### Limits

The faces are clean, in vacuum and at 0 K, and have the crystal's own composition. A rearrangement that one shake missed, a reconstruction in a larger cell, another termination or adsorbed molecules could lower them. The relaxation of (001) ended with forces of up to 0.16 eV/Å. Its next step was expected to gain 0.007 J/m², and later ones could gain more. The relaxation of (010) ended with forces of up to 1.05 eV/Å. Its next step was expected to gain 0.058 J/m², and later ones could gain more. (010) has one DFT point, at PET-OMat's geometry. The two sides of (001) differ, so its energy is their mean. The two sides of (010) differ, so its energy is their mean. In PET-OMat an atom moves over 2 Å on (0 1 −1), (1 −1 1), (100) and (1 1 −1), which may be a reaction. DFT didn't check that, and the ranking depends on it. In PET-OMat the crystal itself gains by a distortion that fits the cell of (010) and (1 0 −1), enough to make over a tenth of those energies. PET-OMat's γ is far from DFT's, so its ranking, its choice of cuts and the shape are unreliable, and no error bar covers that. Spin–orbit coupling is left out, though it is strong in Pt and Pb. The middle of the (001) slab holds an electric field, so its γ may change with the thickness by more than PET-OMat's test shows. The middle of the (010) slab holds an electric field, so its γ may change with the thickness by more than PET-OMat's test shows. PET-OMat's test of the thickness didn't settle on (001), so that part of its error bar is unsure.

In DFT the net moment is held at the crystal's, 3 μB for 50 atoms, as an earlier run of this polymorph had fallen into a higher spin state. So a face or molecule can't change it here, though a real one might.

## Adsorption of small molecules on Na₄MnSiPt₂Pb₄CSeF₃₆, polymorph F1

### Set-up

The slabs are cut from polymorph F1, in its state F1-1, as DFT relaxed it. Its indices are those of the surface energies.

The adsorption energy is E = E_both − E_slab − E_molecule, which is negative where the molecule binds. It bears on how the crystal takes to air, and on its use as a sensor or a catalyst.

The face is (001), on its best cut, which breaks Pb–F and Na–F bonds. This face was taken because its slab is smaller than that of the lowest-ranked face, (010), once each is wide enough for a molecule. It is the upper side of the (001) slab, whose other side differs and isn't searched. It is in a slab of 50 atoms whose surface cell is 7.79 by 9.74 Å at 105.7°, with one molecule in it. The sites are searched in PET-MAD, an open machine-learned potential trained on r²SCAN, with the D3 dispersion correction added. D3 alone treats Mn as Cu and Pt as Au. In each try the molecule is turned at random, lowered at a random place until it touches, and relaxed together with 16 of the slab's atoms. Those over 4 Å under the top are held. So are the magnetic atoms and their nearest neighbours, out to 1.15 times each one's shortest distance, where PET-OMat had relaxed them, since PET-MAD has no spin. Any binding to them is therefore unsure, in either direction. Water is also started split, as OH and H. A molecule counts as split if its own bonds have changed. After each try the molecule is taken away and the face relaxed again. If that lies over 0.05 eV under the clean face, the molecule has also set off a change of the face, and E_slab is the changed face's energy. A try doesn't count if it gains over 6 eV, if it only swaps an H with the slab, or if the molecule or a piece of it ends over 4.5 Å from the slab.

### The search

PET-MAD returned −260.7513 eV for the clean slab, and the following for the molecules alone.

| Molecule | Energy (eV) | Bonds (Å) |
| --- | --- | --- |
| H₂O | −15.3019 | O–H 0.96, O–H 0.96 |
| CO₂ | −24.7570 | C–O 1.16, C–O 1.16 |
| CO | −16.0395 | O–C 1.13 |
| NH₃ | −20.7768 | N–H 1.01, N–H 1.01, N–H 1.01 |

#### H₂O

The contacts are the shortest distance from each of the molecule's elements to the slab, and name the molecule's atom first. The height is its mean above the face's outermost atom.

| Started | Ended | Energy (eV) | E_slab (eV) | Adsorption energy (eV) | Its bonds (Å) | Closest contacts (Å) | Height (Å) | Face's largest move (Å) | Counts |
| --- | --- | --- | --- | --- | --- | --- | --- | --- | --- |
| whole | whole | −276.9257 | −260.7513 | −0.872 | O–H 0.96, O–H 0.98 | H–F 1.75, O–Pb 2.54 | 0.40 | 0.22 | yes |
| split | whole | −276.9246 | −260.7513 | −0.871 | O–H 0.96, O–H 0.98 | H–F 1.74, O–Pb 2.53 | 0.36 | 0.19 | yes |
| whole | whole | −276.9112 | −260.7513 | −0.858 | O–H 0.96, O–H 0.98 | H–F 1.75, O–Pb 2.63 | 1.00 | 0.13 | yes |
| whole | whole | −276.9112 | −260.7513 | −0.858 | O–H 0.96, O–H 0.98 | H–F 1.76, O–Pb 2.64 | 0.99 | 0.11 | yes |
| split | whole | −276.9107 | −260.7513 | −0.857 | O–H 0.96, O–H 0.98 | H–F 1.75, O–Pb 2.63 | 0.99 | 0.11 | yes |
| whole | whole | −276.8733 | −260.7513 | −0.820 | O–H 0.96, O–H 0.98 | H–F 1.65, O–Pb 2.63 | 0.70 | 0.20 | yes |
| whole | whole | −276.8721 | −260.7513 | −0.819 | O–H 0.96, O–H 0.98 | H–F 1.66, O–F 2.63 | 0.71 | 0.21 | yes |
| split | whole | −276.8283 | −260.7513 | −0.775 | O–H 0.96, O–H 0.98 | H–F 1.62, O–F 2.60 | 1.28 | 0.09 | yes |
| whole | whole | −276.8173 | −260.7513 | −0.764 | O–H 0.96, O–H 0.98 | H–F 1.63, O–F 2.60 | 1.24 | 0.14 | yes |
| whole | whole | −276.7508 | −260.7513 | −0.698 | O–H 0.96, O–H 0.98 | H–F 1.78, O–Pb 2.75 | 1.36 | 0.31 | yes |
| whole | whole | −276.7507 | −260.7513 | −0.697 | O–H 0.96, O–H 0.98 | H–F 1.80, O–F 2.74 | 1.33 | 0.31 | yes |
| whole | whole | −276.7504 | −260.7513 | −0.697 | O–H 0.96, O–H 0.98 | H–F 1.77, O–Pb 2.74 | 1.34 | 0.34 | yes |
| split | whole | −276.7380 | −260.7513 | −0.685 | O–H 0.96, O–H 0.98 | H–F 1.81, O–Pb 2.76 | 1.00 | 0.43 | yes |
| whole | whole | −276.7341 | −260.7513 | −0.681 | O–H 0.96, O–H 0.97 | H–F 2.04, O–F 2.61 | 0.54 | 0.16 | yes |
| split | whole | −276.7337 | −260.7513 | −0.680 | O–H 0.96, O–H 0.98 | H–F 1.81, O–Pb 2.76 | 0.92 | 0.43 | yes |
| whole | whole | −276.7336 | −260.7513 | −0.680 | O–H 0.96, O–H 0.98 | H–F 1.79, O–Pb 2.75 | 1.14 | 0.39 | yes |
| whole | whole | −276.6713 | −260.7513 | −0.618 | O–H 0.96, O–H 0.96 | H–F 2.18, O–Na 2.39 | 0.24 | 0.12 | yes |
| whole | whole | −276.6198 | −260.7513 | −0.567 | O–H 0.96, O–H 0.96 | H–F 2.02, O–F 2.84 | 0.06 | 0.33 | yes |
| split | whole | −276.5103 | −260.7513 | −0.457 | O–H 0.96, O–H 0.96 | H–F 2.30, O–F 2.83 | 0.35 | 0.34 | yes |
| whole | whole | −276.4352 | −260.7513 | −0.382 | O–H 0.96, O–H 0.96 | H–F 2.23, O–F 2.70 | 1.71 | 0.06 | yes |
| split | split | −275.3515 | −260.7513 | 0.702 | O–H 0.98 | H–F 1.16, O–Pb 2.37 | 1.03 | 0.79 | yes, though still falling |
| split | split | −275.1942 | −260.7513 | 0.859 | O–H 0.96 | H–F 0.98, O–Pb 2.18 | −0.07 | 0.86 | yes |
| split | split | −274.9252 | −260.7513 | 1.128 | O–H 0.97 | H–F 0.98, O–Pb 2.14 | −0.49 | 1.66 | yes |
| split | split | −274.9222 | −260.7513 | 1.131 | O–H 0.96 | H–F 1.00, O–Pb 2.16 | −0.58 | 1.75 | yes |
| split | split | −274.9216 | −260.7513 | 1.132 | O–H 0.97 | H–F 0.98, O–Pb 2.14 | −0.53 | 1.63 | yes |
| split | split | −274.8662 | −260.7513 | 1.187 | O–H 0.96 | H–F 0.96, O–Pb 2.11 | 0.49 | 1.43 | yes |
| split | split | −274.7797 | −260.7513 | 1.274 | O–H 0.96 | H–F 0.98, O–Pb 2.11 | −0.06 | 0.90 | yes |
| split | split | −274.7459 | −260.7513 | 1.307 | O–H 0.96 | H–F 0.99, O–Pb 2.13 | −0.39 | 2.71 | yes |

#### CO₂

| Started | Ended | Energy (eV) | E_slab (eV) | Adsorption energy (eV) | Its bonds (Å) | Closest contacts (Å) | Height (Å) | Face's largest move (Å) | Counts |
| --- | --- | --- | --- | --- | --- | --- | --- | --- | --- |
| whole | whole | −286.1219 | −260.7513 | −0.614 | C–O 1.16, C–O 1.16 | O–Na 2.48, C–F 2.78 | 0.47 | 0.17 | yes |
| whole | whole | −286.1205 | −260.7513 | −0.612 | C–O 1.16, C–O 1.16 | O–Na 2.48, C–F 2.78 | 0.49 | 0.16 | yes |
| whole | whole | −286.0249 | −260.7513 | −0.517 | C–O 1.15, C–O 1.16 | O–Na 2.43, C–F 2.76 | 1.03 | 0.09 | yes |
| whole | whole | −286.0090 | −260.7513 | −0.501 | C–O 1.16, C–O 1.16 | C–F 2.68, O–F 2.76 | 1.63 | 0.04 | yes |
| whole | whole | −286.0086 | −260.7513 | −0.500 | C–O 1.16, C–O 1.16 | C–F 2.70, O–F 2.76 | 1.64 | 0.07 | yes |
| whole | whole | −285.9946 | −260.7513 | −0.486 | C–O 1.15, C–O 1.16 | O–F 2.90, C–F 2.91 | 0.78 | 0.20 | yes |
| whole | whole | −285.9683 | −260.7513 | −0.460 | C–O 1.15, C–O 1.17 | C–F 2.57, O–F 2.85 | 2.07 | 0.12 | yes |
| whole | whole | −285.9665 | −260.7513 | −0.458 | C–O 1.15, C–O 1.16 | C–F 2.58, O–F 2.86 | 2.23 | 0.14 | yes |
| whole | whole | −285.9516 | −260.7513 | −0.443 | C–O 1.16, C–O 1.16 | C–F 2.76, O–F 2.92 | 1.95 | 0.16 | yes |
| whole | whole | −285.9475 | −260.7513 | −0.439 | C–O 1.16, C–O 1.16 | C–F 2.68, O–F 2.89 | 2.23 | 0.15 | yes |
| whole | whole | −285.9464 | −260.7513 | −0.438 | C–O 1.16, C–O 1.16 | C–F 2.72, O–F 2.92 | 2.22 | 0.12 | yes |
| whole | whole | −285.9443 | −260.7513 | −0.436 | C–O 1.16, C–O 1.16 | C–F 2.67, O–F 2.91 | 2.10 | 0.20 | yes |
| whole | whole | −285.8930 | −260.7513 | −0.385 | C–O 1.16, C–O 1.16 | C–F 2.76, O–F 2.81 | 1.12 | 0.22 | yes |
| whole | whole | −285.8750 | −260.7513 | −0.367 | C–O 1.16, C–O 1.16 | C–F 2.62, O–F 2.79 | 1.93 | 0.08 | yes |

#### CO

| Started | Ended | Energy (eV) | E_slab (eV) | Adsorption energy (eV) | Its bonds (Å) | Closest contacts (Å) | Height (Å) | Face's largest move (Å) | Counts |
| --- | --- | --- | --- | --- | --- | --- | --- | --- | --- |
| whole | whole | −277.1435 | −260.7513 | −0.353 | O–C 1.12 | C–Na 2.70, O–F 3.28 | 0.57 | 0.20 | yes |
| whole | whole | −277.1049 | −260.7513 | −0.314 | O–C 1.12 | C–Na 2.71, O–F 3.13 | 1.09 | 0.11 | yes |
| whole | whole | −277.0965 | −260.7513 | −0.306 | O–C 1.12 | C–F 2.92, O–F 3.10 | 0.69 | 0.11 | yes |
| whole | whole | −277.0871 | −260.7513 | −0.296 | O–C 1.12 | C–F 2.83, O–F 3.06 | 1.90 | 0.10 | yes |
| whole | whole | −277.0606 | −260.7513 | −0.270 | O–C 1.13 | C–F 2.85, O–F 2.97 | 1.73 | 0.11 | yes |
| whole | whole | −277.0514 | −260.7513 | −0.261 | O–C 1.12 | C–F 2.67, O–F 2.94 | 2.26 | 0.10 | yes |
| whole | whole | −277.0431 | −260.7513 | −0.252 | O–C 1.12 | C–F 2.69, O–F 2.96 | 2.18 | 0.09 | yes |
| whole | whole | −277.0417 | −260.7513 | −0.251 | O–C 1.12 | C–F 3.01, O–F 3.20 | 0.81 | 0.24 | yes |
| whole | whole | −277.0348 | −260.7513 | −0.244 | O–C 1.12 | C–F 3.02, O–F 3.11 | 2.28 | 0.11 | yes |
| whole | whole | −277.0247 | −260.7513 | −0.234 | O–C 1.13 | C–F 2.95, O–F 3.14 | 2.22 | 0.08 | yes |
| whole | whole | −277.0231 | −260.7513 | −0.232 | O–C 1.13 | C–F 2.93, O–F 3.14 | 2.30 | 0.06 | yes |
| whole | whole | −277.0223 | −260.7513 | −0.232 | O–C 1.13 | O–F 2.99, C–F 3.08 | 1.54 | 0.15 | yes |
| whole | whole | −276.9973 | −260.7513 | −0.207 | O–C 1.13 | C–F 2.94, O–F 3.09 | 2.29 | 0.05 | yes |
| whole | whole | −276.9455 | −260.7513 | −0.155 | O–C 1.12 | O–F 2.89, C–F 2.92 | 1.27 | 0.21 | yes |

#### NH₃

| Started | Ended | Energy (eV) | E_slab (eV) | Adsorption energy (eV) | Its bonds (Å) | Closest contacts (Å) | Height (Å) | Face's largest move (Å) | Counts |
| --- | --- | --- | --- | --- | --- | --- | --- | --- | --- |
| whole | whole | −282.5403 | −260.7513 | −1.012 | N–H 1.01, N–H 1.01, N–H 1.02 | H–F 1.90, N–Pb 2.58 | 0.64 | 0.30 | yes |
| whole | whole | −282.5398 | −260.7513 | −1.012 | N–H 1.01, N–H 1.01, N–H 1.02 | H–F 1.88, N–Pb 2.58 | 0.62 | 0.30 | yes |
| whole | whole | −282.4042 | −260.7513 | −0.876 | N–H 1.01, N–H 1.01, N–H 1.02 | H–F 1.86, N–Pb 2.72 | 1.05 | 0.19 | yes |
| whole | whole | −282.4040 | −260.7513 | −0.876 | N–H 1.01, N–H 1.01, N–H 1.02 | H–F 1.85, N–Pb 2.72 | 1.02 | 0.20 | yes |
| whole | whole | −282.3974 | −260.7513 | −0.869 | N–H 1.01, N–H 1.01, N–H 1.02 | H–F 1.86, N–Pb 2.70 | 1.49 | 0.11 | yes |
| whole | whole | −282.3969 | −260.7513 | −0.869 | N–H 1.01, N–H 1.01, N–H 1.02 | H–F 1.88, N–Pb 2.70 | 1.48 | 0.15 | yes |
| whole | whole | −282.3280 | −260.7513 | −0.800 | N–H 1.01, N–H 1.01, N–H 1.01 | H–F 2.05, N–Pb 2.73 | 1.35 | 0.21 | yes |
| whole | whole | −282.2861 | −260.7513 | −0.758 | N–H 1.01, N–H 1.01, N–H 1.02 | H–F 1.99, N–Pb 2.81 | 1.58 | 0.24 | yes |
| whole | whole | −282.2720 | −260.7513 | −0.744 | N–H 1.01, N–H 1.01, N–H 1.01 | H–F 2.16, N–Na 2.44 | 0.20 | 0.34 | yes |
| whole | whole | −282.2663 | −260.7513 | −0.738 | N–H 1.01, N–H 1.01, N–H 1.01 | H–F 2.46, N–F 2.74 | 1.03 | 0.21 | yes |
| whole | whole | −282.2569 | −260.7513 | −0.729 | N–H 1.01, N–H 1.01, N–H 1.01 | H–F 2.29, N–F 2.79 | 1.50 | 0.23 | yes |
| whole | whole | −282.0628 | −260.7513 | −0.535 | N–H 1.01, N–H 1.01, N–H 1.01 | H–F 2.17, N–F 2.94 | 0.61 | 0.17 | yes |
| whole | whole | −281.8832 | −260.7513 | −0.355 | N–H 1.01, N–H 1.01, N–H 1.01 | H–F 2.14, N–F 2.95 | 1.60 | 0.20 | yes |
| whole | whole | −281.8307 | −260.7513 | −0.303 | N–H 1.01, N–H 1.01, N–H 1.01 | H–F 2.01, N–F 3.02 | 2.68 | 0.11 | yes |

For the most strongly bound try, NH₃, E = −282.5403 − (−260.7513) − (−20.7768) = −1.012 eV. The whole search took 7 minutes on a machine with 60 CPU cores.

### The check in DFT

These lowest tries are run as they are in r²SCAN+rVV10+U, with a dipole correction, a 600 eV cutoff and a 2×2×1 mesh. Forces remain, since DFT relaxes nothing here and the held atoms never moved. All the spins start parallel. No other order or filling of the orbitals was tried in the slabs. Here U is 2.5 eV on Mn, as calculated for polymorph F3. The crystal's cell and atoms were relaxed without U, and are kept. For the clean slab VASP printed:

```
       N       E                     dE             d eps       ncg     rms          rms(c)
DAV:   1    -0.605567369940E+03   -0.60557E+03   -0.82046E+00  6664   0.229E+01    0.617E+00
DAV:   2    -0.605569173093E+03   -0.18032E-02   -0.19006E+00  6976   0.117E+01    0.300E+00
DAV:   3    -0.605536262522E+03    0.32911E-01   -0.17969E-01  7648   0.283E+00    0.236E+00
DAV:   4    -0.605502640674E+03    0.33622E-01   -0.14468E-01  7088   0.276E+00    0.103E+00
DAV:   5    -0.605501179458E+03    0.14612E-02   -0.35697E-02  7664   0.112E+00    0.654E-01
DAV:   6    -0.605496036884E+03    0.51426E-02   -0.69328E-03  7056   0.651E-01    0.319E-01
DAV:   7    -0.605493022114E+03    0.30148E-02   -0.32584E-03  7520   0.476E-01    0.145E-01
DAV:   8    -0.605491559898E+03    0.14622E-02   -0.12503E-03  6696   0.304E-01    0.101E-01
DAV:   9    -0.605489942499E+03    0.16174E-02   -0.49308E-04  5392   0.448E-01    0.560E-02
DAV:  10    -0.605489658783E+03    0.28372E-03   -0.16142E-03  6848   0.242E-01    0.482E-02
DAV:  11    -0.605489373630E+03    0.28515E-03   -0.45336E-05  3176   0.210E-01    0.357E-02
DAV:  12    -0.605489344749E+03    0.28881E-04   -0.47327E-04  4912   0.379E-01
   1 F= -.60548934E+03 E0= -.60548934E+03  d E =-.306029-119  mag=     3.0000

  FREE ENERGIE OF THE ION-ELECTRON SYSTEM (eV)
  ---------------------------------------------------
  free  energy   TOTEN  =      -605.48934475 eV

  energy  without entropy=     -605.48934475  energy(sigma->0) =     -605.48934475

 dipolmoment           0.000000      0.000000     -0.383444 electrons x Angstroem
```

With NH₃:

```
       N       E                     dE             d eps       ncg     rms          rms(c)
DAV:   1    -0.626689469269E+03   -0.62669E+03   -0.84427E+00  6816   0.228E+01    0.604E+00
DAV:   2    -0.626667962824E+03    0.21506E-01   -0.16878E+00  7352   0.114E+01    0.300E+00
DAV:   3    -0.626637265670E+03    0.30697E-01   -0.16831E-01  7784   0.283E+00    0.231E+00
DAV:   4    -0.626609877647E+03    0.27388E-01   -0.11872E-01  7256   0.219E+00    0.107E+00
DAV:   5    -0.626608440285E+03    0.14374E-02   -0.30708E-02  7920   0.103E+00    0.625E-01
DAV:   6    -0.626603655914E+03    0.47844E-02   -0.90678E-03  7520   0.671E-01    0.269E-01
DAV:   7    -0.626601531110E+03    0.21248E-02   -0.21897E-03  7568   0.369E-01    0.137E-01
DAV:   8    -0.626600304484E+03    0.12266E-02   -0.81259E-04  6744   0.262E-01    0.932E-02
DAV:   9    -0.626599458136E+03    0.84635E-03   -0.35883E-04  5392   0.248E-01    0.649E-02
DAV:  10    -0.626598579197E+03    0.87894E-03   -0.45753E-04  5000   0.435E-01    0.361E-02
DAV:  11    -0.626598703366E+03   -0.12417E-03   -0.18727E-03  7008   0.226E-01    0.382E-02
DAV:  12    -0.626598737967E+03   -0.34601E-04   -0.26559E-04  4816   0.108E-01
   1 F= -.62659874E+03 E0= -.62659874E+03  d E =-.142634E-70  mag=     3.0000

  FREE ENERGIE OF THE ION-ELECTRON SYSTEM (eV)
  ---------------------------------------------------
  free  energy   TOTEN  =      -626.59873797 eV

  energy  without entropy=     -626.59873797  energy(sigma->0) =     -626.59873797

 dipolmoment           0.000000      0.000000     -0.773614 electrons x Angstroem

 POSITION                                       TOTAL-FORCE (eV/Angst)
 -----------------------------------------------------------------------------------
      4.76453      9.13894     19.42022         0.007303     -0.040786      0.138711
      4.63876      8.20705     18.07313         0.063344     -0.151446     -0.000648
     -1.94564      9.36762     18.18987         0.046292     -0.041375      0.003560
      5.93292      5.05100     15.33138         0.062663     -0.018635     -0.126461
      4.87621      9.12932     18.41703        -0.147043      0.220313     -0.099394
      5.02338      0.66800      7.29836         0.300995     -0.340087      1.247638
      5.81417      2.52647      8.80805        -0.088183     -0.076743      0.125235
      2.52297      3.94391      8.95364        -0.042477     -0.032858      0.287217
      3.42149      0.88039      9.08116         0.307646      0.008512     -0.048810
      7.05417      0.11861      8.62418        -0.506598      0.133896      0.120146
      2.30139      8.17367      9.08676         0.111194      0.658571     -0.093227
     -0.36226      7.39212     10.00413        -0.042412      0.076993      0.276065
      0.38241      4.70002     10.46936         0.007536      0.008098      0.088784
      1.01955      2.15171     10.54275         0.022296     -0.023618      0.075730
      3.19397      5.37109     11.12266        -0.222938     -0.205147      0.024312
      3.72824      2.83409     11.15094         0.327306     -0.015314     -0.066767
     -2.29068      8.68247     11.30181        -0.188867      0.081836     -0.121919
      2.94799      0.02776     11.84079        -0.017203     -0.035241     -0.046611
      6.00366      6.12667     11.97569        -0.006902      0.098272      0.239659
      6.25306      2.89173     12.08017        -0.093433      0.103904     -0.022414
      5.77702      0.23992     12.48131        -0.005382     -0.070602     -0.057608
      0.90340      6.79726     12.49429         0.015874      0.041004      0.011435
      1.70197      3.55183     12.74155        -0.212714      0.017217      0.104541
     -1.18489      8.25306     13.68819        -0.041426     -0.055034      0.349756
      4.87587      4.73051     14.61707        -0.078103     -0.031683     -0.013974
      3.10534      6.91977     14.14923         0.042424      0.101172      0.293952
     -0.75428      4.67503     14.67447         0.048112     -0.029027     -0.002414
      6.22909      1.92637     14.70194         0.011398      0.000679      0.086968
      1.65081      8.99851     14.73424         0.192469     -0.302201      0.289927
      1.65889      1.37562     15.06864        -0.000750     -0.022928      0.033880
      5.98089      6.36063     15.51895        -0.009043      0.072136      0.036054
      1.98760      3.67116     15.63025         0.010932      0.058164     -0.033770
      4.11687      8.87447     15.69119         0.038847     -0.210525     -0.288479
      1.11404      6.79083     15.79401         0.156087     -0.025178     -0.042055
      5.89262      4.44377     16.50536         0.002209     -0.030756      0.035245
      3.74373      2.06229     15.98175        -0.047060      0.018147      0.047818
      0.44718      2.36285     16.93632         0.033176      0.000681     -0.080461
      3.54835      6.56184     16.64311         0.063049     -0.079017      0.197760
      2.16651      8.67236     17.20967        -0.145123     -0.345368     -0.166419
      2.17453      0.71699     17.25934         0.039655     -0.011848     -0.027053
      2.59352      2.99121     17.88063         0.025734      0.052918      0.031470
      1.36956      0.18450      9.30399        -0.007683     -0.011919     -0.028467
      3.13829      7.48113     11.92042        -0.114388     -0.114976     -0.162203
      1.51390      5.26140     14.16026        -0.006203     -0.103399     -0.116994
     -0.36356      8.52270     15.68965        -0.100168      0.047164     -0.042967
      2.10139      2.26299     16.51324        -0.003083     -0.093967     -0.040751
      2.66098      7.73260     15.71078        -0.221229      0.310453     -0.257614
      5.25255      0.56826      9.02043         0.114780     -0.412944     -1.045748
      2.06476      3.78538     10.80264         0.026475     -0.019933     -0.329507
     -0.68754      7.73488     11.88124        -0.023914      0.029380     -0.270108
      5.72345      4.28351     10.33152         0.067997     -0.096728     -0.195071
     -0.01417      1.32517     12.91683         0.361025      0.251434     -0.018560
      4.21381      1.61894     13.47641        -0.209112      0.282857     -0.504551
      6.04583      1.36150     17.02192         0.074617      0.375483      0.205163
 -----------------------------------------------------------------------------------
    total drift:                                0.012684     -0.022345      0.138441
```

For NH₃ alone:

```
  FREE ENERGIE OF THE ION-ELECTRON SYSTEM (eV)
  ---------------------------------------------------
  free  energy   TOTEN  =       -20.19720939 eV

  energy  without entropy=      -20.19720939  energy(sigma->0) =      -20.19720939
```

So E = −626.5987 − (−605.4893) − (−20.1972) = −0.912 eV, against PET-MAD's −1.012. The largest force on the molecule's atoms is 0.28 eV/Å.

With H₂O:

```
       N       E                     dE             d eps       ncg     rms          rms(c)
DAV:   1    -0.621453236497E+03   -0.62145E+03   -0.83669E+00  6688   0.229E+01    0.587E+00
DAV:   2    -0.621450787551E+03    0.24489E-02   -0.16387E+00  7344   0.109E+01    0.297E+00
DAV:   3    -0.621420377134E+03    0.30410E-01   -0.16231E-01  7920   0.272E+00    0.227E+00
DAV:   4    -0.621395108536E+03    0.25269E-01   -0.11975E-01  7288   0.228E+00    0.102E+00
DAV:   5    -0.621394191142E+03    0.91739E-03   -0.27712E-02  7880   0.999E-01    0.623E-01
DAV:   6    -0.621389848756E+03    0.43424E-02   -0.75959E-03  7408   0.641E-01    0.268E-01
DAV:   7    -0.621388000426E+03    0.18483E-02   -0.22261E-03  7424   0.358E-01    0.139E-01
DAV:   8    -0.621386951809E+03    0.10486E-02   -0.78225E-04  6736   0.237E-01    0.994E-02
DAV:   9    -0.621386085489E+03    0.86632E-03   -0.14054E-04  4200   0.257E-01    0.571E-02
DAV:  10    -0.621385293211E+03    0.79228E-03   -0.64429E-04  5552   0.347E-01    0.403E-02
DAV:  11    -0.621385179483E+03    0.11373E-03   -0.11592E-03  6624   0.354E-01    0.302E-02
DAV:  12    -0.621385300567E+03   -0.12108E-03   -0.10053E-03  6840   0.152E-01    0.383E-02
DAV:  13    -0.621385337657E+03   -0.37090E-04   -0.65432E-05  3120   0.630E-02
   1 F= -.62138534E+03 E0= -.62138534E+03  d E =-.201808E-42  mag=     3.0000

  FREE ENERGIE OF THE ION-ELECTRON SYSTEM (eV)
  ---------------------------------------------------
  free  energy   TOTEN  =      -621.38533766 eV

  energy  without entropy=     -621.38533766  energy(sigma->0) =     -621.38533766

 dipolmoment           0.000000      0.000000     -0.409629 electrons x Angstroem

 POSITION                                       TOTAL-FORCE (eV/Angst)
 -----------------------------------------------------------------------------------
      4.83072      8.39068     18.24275         0.048768     -0.129520     -0.000501
      0.73586      0.16543     18.17530         0.004544     -0.020938     -0.019495
      5.94641      5.03808     15.32082         0.066033     -0.008299     -0.087932
      4.97848      9.32134     18.43575        -0.127487      0.148798     -0.019773
      5.02338      0.66800      7.29836         0.301415     -0.339876      1.247597
      5.81417      2.52647      8.80805        -0.087936     -0.078406      0.125165
      2.52297      3.94391      8.95364        -0.041529     -0.033143      0.285662
      3.42149      0.88039      9.08116         0.308176      0.008557     -0.048798
      7.05417      0.11861      8.62418        -0.505819      0.134252      0.121753
      2.30139      8.17367      9.08676         0.112086      0.661112     -0.093264
     -0.36226      7.39212     10.00413        -0.042169      0.076608      0.268639
      0.38241      4.70002     10.46936         0.009366      0.005128      0.088060
      1.01955      2.15171     10.54275         0.014472     -0.034417      0.087254
      3.19397      5.37109     11.12266        -0.225484     -0.212396      0.019566
      3.72824      2.83409     11.15094         0.327841     -0.017439     -0.066811
     -2.29068      8.68247     11.30181        -0.198439      0.104504     -0.116687
      2.94799      0.02776     11.84079        -0.016169     -0.025550     -0.046121
      6.00366      6.12667     11.97569        -0.006104      0.098930      0.232784
      6.25306      2.89173     12.08017        -0.083551      0.088168     -0.011358
      5.77702      0.23992     12.48131         0.003708     -0.049686     -0.056653
      0.90340      6.79726     12.49429         0.006079      0.045298      0.001409
      1.70197      3.55183     12.74155        -0.218269      0.009616      0.086954
     -1.18489      8.25306     13.68819        -0.039496     -0.043780      0.343052
      4.88452      4.70187     14.62034        -0.075766     -0.026468     -0.015002
      3.10534      6.91977     14.14923         0.058648      0.086201      0.246999
     -0.74383      4.66798     14.65446         0.053180     -0.032279     -0.025348
      6.21689      1.92768     14.71436         0.038602      0.011967      0.078961
      1.65081      8.99851     14.73424         0.163539     -0.268077      0.250778
      1.69843      1.37274     15.05820         0.007975     -0.015654      0.026294
      5.98301      6.34857     15.49873        -0.015142      0.058824      0.025181
      2.05191      3.67052     15.60363        -0.000118      0.038387     -0.019625
      4.11687      8.87447     15.69119         0.040724     -0.206439     -0.265903
      1.11404      6.79083     15.79401         0.135836     -0.031504     -0.058049
      5.92670      4.43745     16.49904        -0.017410     -0.032603      0.022317
      3.76393      2.03377     16.02000        -0.049240     -0.009501      0.063295
      0.44657      2.39333     16.86978         0.047120      0.002872     -0.068152
      3.54835      6.56184     16.64311         0.038587     -0.045568      0.130167
      2.16651      8.67236     17.20967        -0.049591     -0.281274     -0.170195
      2.13098      0.71656     17.27188         0.026489      0.023806     -0.053893
      2.57265      2.99140     17.88092         0.027538      0.049784     -0.028328
      1.36956      0.18450      9.30399        -0.006189     -0.014338     -0.028271
      3.13829      7.48113     11.92042        -0.117051     -0.120206     -0.147880
      1.52375      5.26093     14.16403        -0.020927     -0.083508     -0.116410
     -0.36697      8.52165     15.69734        -0.078190      0.027145     -0.041399
      2.10979      2.27192     16.50457        -0.029030     -0.120347      0.027642
      2.66098      7.73260     15.71078        -0.141364      0.256111     -0.093895
      5.25255      0.56826      9.02043         0.113106     -0.415339     -1.044627
      2.06476      3.78538     10.80264         0.028623     -0.006276     -0.317761
     -0.68754      7.73488     11.88124        -0.006663      0.010460     -0.239749
      5.72345      4.28351     10.33152         0.066299     -0.086153     -0.193214
     -0.01417      1.32517     12.91683         0.352025      0.242377     -0.018451
      4.21381      1.61894     13.47641        -0.245531      0.256175     -0.475866
      6.04936      1.36898     17.01661         0.043883      0.343902      0.209882
 -----------------------------------------------------------------------------------
    total drift:                               -0.000527     -0.020309      0.099329
```

For H₂O alone:

```
  FREE ENERGIE OF THE ION-ELECTRON SYSTEM (eV)
  ---------------------------------------------------
  free  energy   TOTEN  =       -15.06444121 eV

  energy  without entropy=      -15.06444121  energy(sigma->0) =      -15.06444121
```

So E = −621.3853 − (−605.4893) − (−15.0644) = −0.832 eV, against PET-MAD's −0.872. The largest force on the molecule's atoms is 0.20 eV/Å.

With CO₂:

```
       N       E                     dE             d eps       ncg     rms          rms(c)
DAV:   1    -0.631319271164E+03   -0.63132E+03   -0.90943E+00  6392   0.199E+01    0.690E+00
DAV:   2    -0.631208598330E+03    0.11067E+00   -0.11613E+00  7592   0.105E+01    0.303E+00
DAV:   3    -0.631175762176E+03    0.32836E-01   -0.16041E-01  7960   0.278E+00    0.232E+00
DAV:   4    -0.631157978861E+03    0.17783E-01   -0.80085E-02  7600   0.142E+00    0.133E+00
DAV:   5    -0.631158531950E+03   -0.55309E-03   -0.24611E-02  7720   0.798E-01    0.685E-01
DAV:   6    -0.631156713458E+03    0.18185E-02   -0.65811E-03  7720   0.568E-01    0.253E-01
DAV:   7    -0.631156284242E+03    0.42922E-03   -0.19221E-03  7632   0.289E-01    0.147E-01
DAV:   8    -0.631156072958E+03    0.21128E-03   -0.18010E-04  4520   0.133E-01    0.987E-02
DAV:   9    -0.631155840501E+03    0.23246E-03   -0.28187E-04  5096   0.147E-01    0.555E-02
DAV:  10    -0.631155838981E+03    0.15201E-05   -0.20471E-04  4264   0.989E-02
   1 F= -.63115584E+03 E0= -.63115584E+03  d E =-.290852E-22  mag=     3.0000

  FREE ENERGIE OF THE ION-ELECTRON SYSTEM (eV)
  ---------------------------------------------------
  free  energy   TOTEN  =      -631.15583898 eV

  energy  without entropy=     -631.15583898  energy(sigma->0) =     -631.15583898

 dipolmoment           0.000000      0.000000     -0.481569 electrons x Angstroem

 POSITION                                       TOTAL-FORCE (eV/Angst)
 -----------------------------------------------------------------------------------
      5.91244      4.98173     15.20444         0.043961     -0.048781     -0.095229
     -2.16717      8.22208     18.30967        -0.070692     -0.053244      0.003269
      4.86310      8.92371     18.84083        -0.150245      0.201393      0.041076
     -1.42320      7.50807     17.78356         0.202480     -0.138914     -0.104172
      5.02338      0.66800      7.29836         0.303436     -0.339041      1.258902
      5.81417      2.52647      8.80805        -0.087389     -0.077831      0.129138
      2.52297      3.94391      8.95364        -0.037419     -0.032773      0.277629
      3.42149      0.88039      9.08116         0.313725      0.009515     -0.046038
      7.05417      0.11861      8.62418        -0.509445      0.136625      0.125859
      2.30139      8.17367      9.08676         0.113778      0.668680     -0.092271
     -0.36226      7.39212     10.00413        -0.040781      0.074203      0.248918
      0.38241      4.70002     10.46936         0.004601      0.004477      0.090985
      1.01955      2.15171     10.54275        -0.002521     -0.056087      0.109517
      3.19397      5.37109     11.12266        -0.225734     -0.218223      0.013773
      3.72824      2.83409     11.15094         0.330209     -0.022566     -0.062224
     -2.29068      8.68247     11.30181        -0.211338      0.138895     -0.103502
      2.94799      0.02776     11.84079        -0.015228     -0.008869     -0.045448
      6.00366      6.12667     11.97569        -0.012051      0.087534      0.236187
      6.25306      2.89173     12.08017        -0.064149      0.064320      0.018518
      5.77702      0.23992     12.48131         0.044539     -0.050404     -0.050302
      0.90340      6.79726     12.49429        -0.004503      0.052482     -0.013477
      1.70197      3.55183     12.74155        -0.227848      0.000834      0.050005
     -1.18489      8.25306     13.68819        -0.006488      0.017880      0.360119
      4.86469      4.54551     14.52890        -0.041227      0.003839     -0.031095
      3.10534      6.91977     14.14923         0.059692      0.078545      0.242183
     -0.75706      4.60648     14.56885         0.003529     -0.018210      0.002441
      6.21319      1.91929     14.73837         0.035164      0.024909      0.124509
      1.65081      8.99851     14.73424         0.166464     -0.226281      0.283850
      1.79027      1.38034     15.00784        -0.007349     -0.015241      0.048053
      5.88852      6.29225     15.28046        -0.005863      0.044142     -0.009149
      2.09792      3.66522     15.54956         0.003320      0.022702      0.020485
      4.11687      8.87447     15.69119         0.178548     -0.058439     -0.085034
      1.11404      6.79083     15.79401         0.204700     -0.038976     -0.087143
      5.91238      4.45735     16.42168        -0.010309     -0.030782      0.022630
      3.83576      2.06907     16.04381        -0.044807      0.020448      0.084003
      0.43341      2.40280     16.76364         0.064317     -0.031149     -0.055156
      3.54835      6.56184     16.64311         0.008481     -0.016674      0.062833
      2.16651      8.67236     17.20967        -0.039058     -0.160402     -0.217334
      2.15024      0.77617     17.23853        -0.026192     -0.023283     -0.001200
      2.53969      3.05674     17.84252         0.012790      0.019077     -0.006492
      1.36956      0.18450      9.30399        -0.003505     -0.017624     -0.034585
      3.13829      7.48113     11.92042        -0.119583     -0.129610     -0.141818
      1.49957      5.26591     14.16234         0.023073     -0.060093     -0.134710
     -0.38320      8.48893     15.75121        -0.087063      0.042362     -0.044010
      2.11430      2.28464     16.48335         0.001681     -0.091494     -0.080554
      2.66098      7.73260     15.71078        -0.258788      0.011938     -0.011972
      5.25255      0.56826      9.02043         0.107232     -0.421187     -1.059876
      2.06476      3.78538     10.80264         0.035649      0.014404     -0.292387
     -0.68754      7.73488     11.88124         0.003927      0.012694     -0.164389
      5.72345      4.28351     10.33152         0.062316     -0.079780     -0.204016
     -0.01417      1.32517     12.91683         0.440849      0.203052     -0.094179
      4.21381      1.61894     13.47641        -0.444210      0.219118     -0.554038
      5.99982      1.39798     16.96270        -0.014675      0.291891      0.066919
 -----------------------------------------------------------------------------------
    total drift:                                0.000689     -0.031611      0.223905
```

For CO₂ alone:

```
  FREE ENERGIE OF THE ION-ELECTRON SYSTEM (eV)
  ---------------------------------------------------
  free  energy   TOTEN  =       -25.19075556 eV

  energy  without entropy=      -25.19075556  energy(sigma->0) =      -25.19075556
```

So E = −631.1558 − (−605.4893) − (−25.1908) = −0.476 eV, against PET-MAD's −0.614. The largest force on the molecule's atoms is 0.27 eV/Å.

### Result

| Molecule | PET-MAD (eV) | DFT at that geometry, where checked (eV) | Closest contacts (Å) |
| --- | --- | --- | --- |
| NH₃ | −1.01 | −0.91 | H–F 1.90, N–Pb 2.58 |
| H₂O | −0.87 | −0.83 | H–F 1.75, O–Pb 2.54 |
| CO₂ | −0.61 | −0.48 | O–Na 2.48, C–F 2.78 |
| CO | −0.35 |  | C–Na 2.70, O–F 3.28 |
| H₂O, split | 0.70 or lower |  | H–F 1.16, O–Pb 2.37 |

DFT differs from PET-MAD by +0.10, +0.04 and +0.14 eV. The largest in size, 0.14 eV, is taken as PET-MAD's error bar for the molecules that were checked.

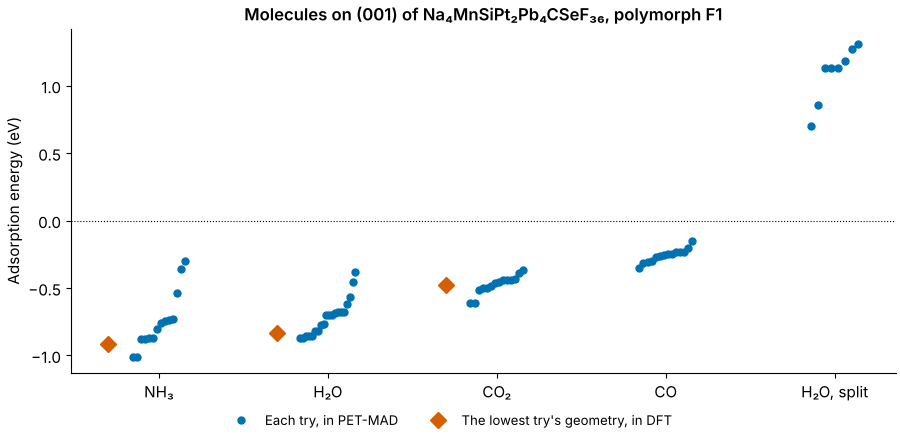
The adsorption energy at the end of each try that counts. Below zero the molecule is bound.

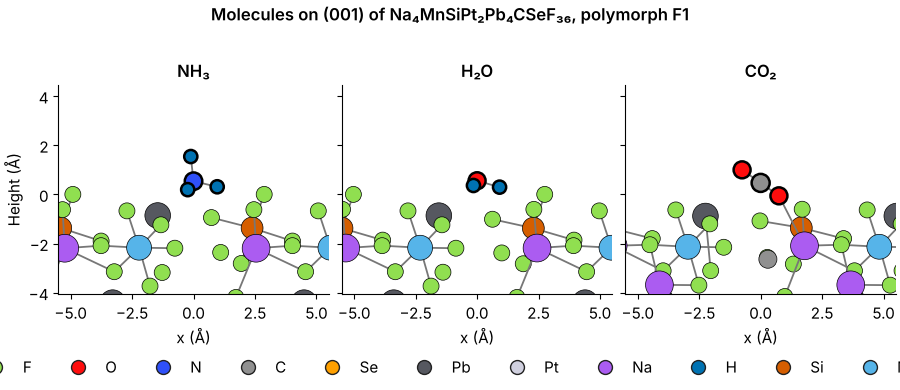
The geometries of the most strongly bound molecules in PET-MAD, seen along y, with a slice of the slab 7.2 Å deep. The molecule's atoms have heavy outlines and are drawn in front, and heights are from the face's outermost atom, which can lie outside the slice.

### Limits

These are static energies at 0 K for one molecule in each cell, with no zero-point energy or entropy. No barrier to splitting was calculated, and a search from random starts can miss the lowest site. Molecules with a spin, such as O₂, were left out, as PET-MAD has none. CO₂ was only started straight, and its lowest try stayed nearly so. Bent and bonded to the face, it might bind far more strongly. The lowest try of H₂O, split hadn't finished relaxing, so its energy is an upper bound in PET-MAD. Spin–orbit coupling is left out, though it is strong in Pt and Pb.

In DFT the net moment is held at the crystal's, 3 μB for 50 atoms, as an earlier run of this polymorph had fallen into a higher spin state. So a face or molecule can't change it here, though a real one might.
